# Simulated properties of Na2Li3In2Cu3Ag2Sn4S2O12, polymorph F1 (part 2 of 3)

The nominal charges in Na2Li3In2Cu3Ag2Sn4S2O12 are Na +1, Li +1, In +1, Cu +1, Ag +1, Sn +4, S -2 and O -2. A structure search gave the polymorphs and their orderings their names. “The learned potential” is the interatomic potential of that search. PET-MAD and PET-OMat are open learned potentials, and are named wherever they're used. Our DFT code, like VASP, is a plane-wave DFT code. These logs supplement a report on the compound, whose other calculations supply the inputs that aren't derived here.

## Core-level photoemission of Na2Li3In2Cu3Ag2Sn4S2O12, polymorph F1

A core electron's binding energy is the cost of taking it out, and has two parts. The first is the depth of its level in the ground state, which follows the electrostatic potential at the atom. The second is the energy that the other electrons gain as they screen the hole. The second's change between crystals can outweigh the first's, so both are calculated. What the hole adds to the depth is E(hole) − E(ground) + the level in that supercell + the images' correction, or in a metal less the Fermi level in place of that correction. Softer PAW files move the zero of all levels, so a supercell's level differs from that in the crystal's own cell.

The depths come from the crystal's own cell, in r²SCAN at a cutoff of 500 eV, on the structure that r²SCAN+rVV10 relaxed. They are repeated in LAK, a meta-GGA of another design, for an error bar. A level includes exchange and correlation, and feels the potential over its own shell, so its shifts differ from shell to shell, and from those of the electrostatic potential at the core. The holes are made one at a time in supercells, in the same functional at 450 eV with the atoms held, and with softer PAW files for the atoms that only screen. They are made on sites that are picked to differ in depth and in neighbours, and each other site takes the screening of the one that is most like it in both.

Every energy with a hole holds a constant of that atom's PAW file, so the sums below aren't binding energies, and only their differences between crystals or sites have meaning. Each crystal's energies are counted from its own valence top, or from its Fermi level if it has no gap. A spectrometer counts from the Fermi level, whose place in a gap depends on the sample, so a measurement would shift all of one insulator's lines together, and their spacings are the safer test. Spin–orbit partners, multiplets and satellites aren't calculated.

Ordering of polymorph F1: F1-1, P1, 30 atoms, standing for orderings with 100% of the polymorph's weight at 300 K. Taken as metals: Cu, Ag.

For reference, Na3LiSn2O6, Li2SnO3, SnO2, InCuS2, In2O3, Cu and Ag are relaxed in the same way and put through the same calculation. They made up the lowest mixture of competing phases at 0 K in the learned potential of the structure search. DFT may favour another mixture, so a sample that split could hold other phases, with other spectra.

### Na2Li3In2Cu3Ag2Sn4S2O12, polymorph F1, ordering F1-1

Within 0.02 Å its space group is P1, and its cell of 30 atoms has these vectors in Å, which fix x, y and z: a₁ = (5.3657, -0.0098, -0.0038); a₂ = (-0.2631, 8.9763, -0.0197); a₃ = (-0.0319, -3.2883, 8.7853). Each atom's number in VASP's tables for this cell (a supercell has its own), its site and its fractional coordinates are:

(This output is printed above, under “Field gradients at the nuclei of Na2Li3In2Cu3Ag2Sn4S2O12, polymorph F1”.)

(This table is printed above, under “Field gradients at the nuclei of Na2Li3In2Cu3Ag2Sn4S2O12, polymorph F1”.)

The ground state in r²SCAN, on a 5×3×3 mesh, where the highest filled level is at 4.4841 and the lowest empty one at 5.2397 eV. Its core levels, by atom, are:

```
       N       E                     dE             d eps       ncg     rms          rms(c)
DAV:  14    -0.359202677361E+03    0.26537E-05   -0.30800E-05  7120   0.700E-02
   1 F= -.35920268E+03 E0= -.35920268E+03  d E =-.842899E-30

the core state eigenenergies are
   1-  1s    -44.1386
   2-  1s    -43.9845
   3-  1s    -44.0032
   4-  1s   -514.8760
   5-  1s   -515.0630
   6-  1s   -514.8136
   7-  1s   -514.8319
   8-  1s   -514.4661
   9-  1s   -514.2200
  10-  1s   -514.1822
  11-  1s   -514.1460
  12-  1s   -514.1063
  13-  1s   -515.2234
  14-  1s   -514.9959
  15-  1s   -514.7839
  16-  1s  -1043.2363  2s    -52.3981
  17-  1s  -1043.0708  2s    -52.2257
  18-  1s  -2426.5307  2s   -210.6268  2p   -155.2392
  19-  1s  -2426.0613  2s   -210.0974  2p   -154.7141
  20-  1s  -8904.8451  2s  -1075.2449  2p   -930.8969  3s   -115.3113  3p    -71.9335
  21-  1s  -8904.7671  2s  -1075.1553  2p   -930.8088  3s   -115.2116  3p    -71.8349
  22-  1s  -8904.5626  2s  -1074.9500  2p   -930.6029  3s   -115.0266  3p    -71.6494
  23-  1s -25427.5182  2s  -3760.9977  2p  -3378.6652  3s   -693.7248  3p   -566.8932
       3d   -366.8352
  24-  1s -25427.7240  2s  -3761.2193  2p  -3378.8875  3s   -693.9244  3p   -567.0930
       3d   -367.0378
  25-  1s -27854.8283  2s  -4188.1474  2p  -3764.3094  3s   -798.6590  3p   -658.6338
       3d   -441.2766  4s   -118.3241  4p    -76.1139
  26-  1s -27855.0449  2s  -4188.3327  2p  -3764.4924  3s   -798.9082  3p   -658.8825
       3d   -441.5169  4s   -118.7116  4p    -76.5196
  27-  1s -29116.6215  2s  -4413.2396  2p  -3967.0467  3s   -855.5416  3p   -708.5166
       3d   -482.2340  4s   -132.9745  4p    -88.0767
  28-  1s -29116.6025  2s  -4413.2141  2p  -3967.0221  3s   -855.5068  3p   -708.4818
       3d   -482.2000  4s   -132.9223  4p    -88.0220
  29-  1s -29116.4500  2s  -4413.0689  2p  -3966.8758  3s   -855.3728  3p   -708.3477
       3d   -482.0650  4s   -132.8093  4p    -87.9120
  30-  1s -29116.6340  2s  -4413.2470  2p  -3967.0549  3s   -855.5386  3p   -708.5136
       3d   -482.2320  4s   -132.9521  4p    -88.0516
```

The ground state in LAK, on a 5×3×3 mesh, where the highest filled level is at 4.8110 and the lowest empty one at 5.6197 eV. Its core levels, by atom, are:

```
       N       E                     dE             d eps       ncg     rms          rms(c)
DAV:  15     0.150173345619E+03   -0.34677E-05   -0.51073E-06  5440   0.487E-02
   1 F= 0.15017335E+03 E0= 0.15017335E+03  d E =-.803138E-31

the core state eigenenergies are
   1-  1s    -43.8875
   2-  1s    -43.7120
   3-  1s    -43.6787
   4-  1s   -515.2782
   5-  1s   -515.4850
   6-  1s   -515.2237
   7-  1s   -515.2498
   8-  1s   -514.8739
   9-  1s   -514.6577
  10-  1s   -514.6391
  11-  1s   -514.5940
  12-  1s   -514.5566
  13-  1s   -515.6260
  14-  1s   -515.4355
  15-  1s   -515.1975
  16-  1s  -1044.8106  2s    -53.9557
  17-  1s  -1044.5863  2s    -53.7366
  18-  1s  -2430.5085  2s   -212.9120  2p   -157.2951
  19-  1s  -2430.0462  2s   -212.3901  2p   -156.7773
  20-  1s  -8915.7486  2s  -1080.1310  2p   -936.4966  3s   -117.6179  3p    -73.8708
  21-  1s  -8915.6754  2s  -1080.0471  2p   -936.4141  3s   -117.5097  3p    -73.7621
  22-  1s  -8915.4491  2s  -1079.8210  2p   -936.1869  3s   -117.3126  3p    -73.5652
  23-  1s -25448.6128  2s  -3772.4649  2p  -3391.1874  3s   -698.2067  3p   -571.3887
       3d   -371.5827
  24-  1s -25448.8368  2s  -3772.7081  2p  -3391.4318  3s   -698.4265  3p   -571.6086
       3d   -371.8051
  25-  1s -27876.4332  2s  -4199.8992  2p  -3777.1465  3s   -803.1367  3p   -663.1805
       3d   -446.2184  4s   -120.1176  4p    -77.8120
  26-  1s -27876.6967  2s  -4200.1245  2p  -3777.3693  3s   -803.4143  3p   -663.4578
       3d   -446.4898  4s   -120.5134  4p    -78.2156
  27-  1s -29138.5120  2s  -4425.2689  2p  -3980.1078  3s   -860.0821  3p   -713.1435
       3d   -487.3503  4s   -134.9137  4p    -89.9043
  28-  1s -29138.4975  2s  -4425.2472  2p  -3980.0871  3s   -860.0496  3p   -713.1111
       3d   -487.3187  4s   -134.8604  4p    -89.8483
  29-  1s -29138.3545  2s  -4425.1122  2p  -3979.9510  3s   -859.9274  3p   -712.9888
       3d   -487.1953  4s   -134.7627  4p    -89.7537
  30-  1s -29138.5373  2s  -4425.2885  2p  -3980.1284  3s   -860.0909  3p   -713.1523
       3d   -487.3600  4s   -134.9010  4p    -89.8888
```

A level's depth is the highest filled level less its own energy:

| Site | Shell | Depth in r²SCAN (eV) | Depth in LAK (eV) |
| --- | --- | --- | --- |
| Li1 | 1s | 48.623 | 48.699 |
| Li2 | 1s | 48.469 | 48.523 |
| Li3 | 1s | 48.487 | 48.490 |
| O1 | 1s | 519.360 | 520.089 |
| O2 | 1s | 519.547 | 520.296 |
| O3 | 1s | 519.298 | 520.035 |
| O4 | 1s | 519.316 | 520.061 |
| O5 | 1s | 518.950 | 519.685 |
| O6 | 1s | 518.704 | 519.469 |
| O7 | 1s | 518.666 | 519.450 |
| O8 | 1s | 518.630 | 519.405 |
| O9 | 1s | 518.590 | 519.368 |
| O10 | 1s | 519.707 | 520.437 |
| O11 | 1s | 519.480 | 520.247 |
| O12 | 1s | 519.268 | 520.009 |
| Na1 | 1s | 1047.720 | 1049.622 |
| Na2 | 1s | 1047.555 | 1049.397 |
| S1 | 2p | 159.723 | 162.106 |
| S2 | 2p | 159.198 | 161.588 |
| Cu1 | 2p | 935.381 | 941.308 |
| Cu2 | 2p | 935.293 | 941.225 |
| Cu3 | 2p | 935.087 | 940.998 |
| Ag1 | 3d | 371.319 | 376.394 |
| Ag2 | 3d | 371.522 | 376.616 |
| In1 | 3d | 445.761 | 451.029 |
| In2 | 3d | 446.001 | 451.301 |
| Sn1 | 3d | 486.718 | 492.161 |
| Sn2 | 3d | 486.684 | 492.130 |
| Sn3 | 3d | 486.549 | 492.006 |
| Sn4 | 3d | 486.716 | 492.171 |

Its holes are made in a supercell of 60 atoms, in which a hole's images lie at least 10.3 Å away. The electron leaves the cell, whose charge a uniform background cancels.

The charge's images are screened by the electrons' permittivity, which r²SCAN gives, for independent particles and at zero frequency, as:

```
  frequency dependent      REAL DIELECTRIC FUNCTION (independent particle, no local field effects) density-density
     E(ev)        X           Y           Z
  ------------------------------------------------
    0.000000    9.020532    5.256082    6.095355
```

Only the diagonal is shown and used.

With it, Ewald's sum for a point charge in this supercell gives 0.331 eV, which the images have taken off the hole's energy and is added back.

A hole in Li1's 1s shell, on a 3×3×3 mesh. The settings with the hole are below, and then the last cycles without it and with it.

```
ENCUT = 450
LREAL = Auto
NBANDS = 175
ISMEAR = 0
SIGMA = 0.03
METAGGA = R2SCAN
ICORELEVEL = 2
CLNT = 1
CLN = 1
CLL = 0
CLZ = 1
NELECT = 332.0

       N       E                     dE             d eps       ncg     rms          rms(c)
DAV:   9    -0.727540955010E+03   -0.43260E-04   -0.85843E-04  6024   0.290E-01    0.369E-02
DAV:  10    -0.727540957449E+03   -0.24392E-05   -0.17617E-04  3384   0.141E-01
   1 F= -.72754096E+03 E0= -.72754096E+03  d E =-.189594E-17
the core state eigenenergies are
   1-  1s    -44.0339

       N       E                     dE             d eps       ncg     rms          rms(c)
DAV:  20    -0.724259305072E+03    0.11122E-03   -0.97997E-04  4592   0.780E-02    0.250E-02
DAV:  21    -0.724259298744E+03    0.63275E-05   -0.16098E-04  3656   0.380E-02
   1 F= -.72425930E+03 E0= -.72425930E+03  d E =-.498746E-18
```

VASP's list of core levels for the supercell without the hole has it at -44.0339 eV. So the hole adds (-724.259) − (-727.541) + (-44.034) + 0.331 = -40.422 eV to the level's depth.

A hole in Li2's 1s shell, on a 3×3×3 mesh. The settings with the hole are below, and then the last cycles without it and with it.

```
ENCUT = 450
LREAL = Auto
NBANDS = 175
ISMEAR = 0
SIGMA = 0.03
METAGGA = R2SCAN
ICORELEVEL = 2
CLNT = 1
CLN = 1
CLL = 0
CLZ = 1
NELECT = 332.0

       N       E                     dE             d eps       ncg     rms          rms(c)
DAV:   9    -0.727543712041E+03   -0.48737E-04   -0.91725E-04  6376   0.281E-01    0.380E-02
DAV:  10    -0.727543711797E+03    0.24381E-06   -0.16409E-04  3336   0.140E-01
   1 F= -.72754371E+03 E0= -.72754371E+03  d E =-.192238E-17
the core state eigenenergies are
   1-  1s    -43.8828

       N       E                     dE             d eps       ncg     rms          rms(c)
DAV:  27    -0.724418242861E+03    0.57830E-04   -0.10186E-03  4840   0.776E-02    0.654E-03
DAV:  28    -0.724418235666E+03    0.71956E-05   -0.16267E-05  2832   0.163E-02
   1 F= -.72441824E+03 E0= -.72441824E+03  d E =-.964983E-11
```

VASP's list of core levels for the supercell without the hole has it at -43.8828 eV. So the hole adds (-724.418) − (-727.544) + (-43.883) + 0.331 = -40.427 eV to the level's depth.

A hole in Li3's 1s shell, on a 3×3×3 mesh. The settings with the hole are below, and then the last cycles without it and with it.

```
ENCUT = 450
LREAL = Auto
NBANDS = 175
ISMEAR = 0
SIGMA = 0.03
METAGGA = R2SCAN
ICORELEVEL = 2
CLNT = 1
CLN = 1
CLL = 0
CLZ = 1
NELECT = 332.0

       N       E                     dE             d eps       ncg     rms          rms(c)
DAV:   9    -0.727541555496E+03   -0.35781E-04   -0.78149E-04  5736   0.293E-01    0.353E-02
DAV:  10    -0.727541561720E+03   -0.62249E-05   -0.19074E-04  3424   0.138E-01
   1 F= -.72754156E+03 E0= -.72754156E+03  d E =-.218873E-17
the core state eigenenergies are
   1-  1s    -43.8935

       N       E                     dE             d eps       ncg     rms          rms(c)
DAV:  17    -0.724219711558E+03    0.22490E-03   -0.53524E-03  5112   0.185E-01    0.185E-02
DAV:  18    -0.724219694205E+03    0.17353E-04   -0.46441E-04  4216   0.614E-02
   1 F= -.72421969E+03 E0= -.72421969E+03  d E =-.365294E-11
```

VASP's list of core levels for the supercell without the hole has it at -43.8935 eV. So the hole adds (-724.220) − (-727.542) + (-43.894) + 0.331 = -40.241 eV to the level's depth.

A hole in O2's 1s shell, on a 3×3×3 mesh. The settings with the hole are below, and then the last cycles without it and with it.

```
ENCUT = 450
LREAL = Auto
NBANDS = 175
ISMEAR = 0
SIGMA = 0.03
METAGGA = R2SCAN
ICORELEVEL = 2
CLNT = 2
CLN = 1
CLL = 0
CLZ = 1
NELECT = 332.0

       N       E                     dE             d eps       ncg     rms          rms(c)
DAV:  10    -0.727552145713E+03   -0.70424E-05   -0.85165E-04  6016   0.314E-01    0.411E-02
DAV:  11    -0.727552141784E+03    0.39282E-05   -0.16289E-04  3344   0.111E-01
   1 F= -.72755214E+03 E0= -.72755214E+03  d E =-.103181E-17
the core state eigenenergies are
   7-  1s   -515.0180

       N       E                     dE             d eps       ncg     rms          rms(c)
DAV:  14    -0.858296110072E+03   -0.11642E-03   -0.19351E-03  7104   0.155E-01    0.697E-02
DAV:  15    -0.858296079825E+03    0.30247E-04   -0.25171E-04  3840   0.995E-02
   1 F= -.85829608E+03 E0= -.85829608E+03  d E =-.108543E-12
```

VASP's list of core levels for the supercell without the hole has it at -515.0180 eV. So the hole adds (-858.296) − (-727.552) + (-515.018) + 0.331 = -645.431 eV to the level's depth.

A hole in O4's 1s shell, on a 3×3×3 mesh. The settings with the hole are below, and then the last cycles without it and with it.

```
ENCUT = 450
LREAL = Auto
NBANDS = 175
ISMEAR = 0
SIGMA = 0.03
METAGGA = R2SCAN
ICORELEVEL = 2
CLNT = 2
CLN = 1
CLL = 0
CLZ = 1
NELECT = 332.0

       N       E                     dE             d eps       ncg     rms          rms(c)
DAV:   9    -0.727551320757E+03    0.71668E-04   -0.22617E-03  8080   0.419E-01    0.550E-02
DAV:  10    -0.727551311090E+03    0.96665E-05   -0.37233E-04  4184   0.228E-01
   1 F= -.72755131E+03 E0= -.72755131E+03  d E =-.141910E-17
the core state eigenenergies are
   7-  1s   -514.7944

       N       E                     dE             d eps       ncg     rms          rms(c)
DAV:  14    -0.858399141965E+03    0.29827E-04   -0.14195E-03  6784   0.142E-01    0.469E-02
DAV:  15    -0.858399148626E+03   -0.66612E-05   -0.17851E-04  3544   0.839E-02
   1 F= -.85839915E+03 E0= -.85839915E+03  d E =-.305822E-26
```

VASP's list of core levels for the supercell without the hole has it at -514.7944 eV. So the hole adds (-858.399) − (-727.551) + (-514.794) + 0.331 = -645.312 eV to the level's depth.

A hole in O5's 1s shell, on a 3×3×3 mesh. The settings with the hole are below, and then the last cycles without it and with it.

```
ENCUT = 450
LREAL = Auto
NBANDS = 175
ISMEAR = 0
SIGMA = 0.03
METAGGA = R2SCAN
ICORELEVEL = 2
CLNT = 2
CLN = 1
CLL = 0
CLZ = 1
NELECT = 332.0

       N       E                     dE             d eps       ncg     rms          rms(c)
DAV:   9    -0.727552086374E+03    0.42034E-04   -0.20156E-03  7624   0.415E-01    0.519E-02
DAV:  10    -0.727552079104E+03    0.72694E-05   -0.30524E-04  4112   0.203E-01
   1 F= -.72755208E+03 E0= -.72755208E+03  d E =-.758216E-18
the core state eigenenergies are
   7-  1s   -514.4526

       N       E                     dE             d eps       ncg     rms          rms(c)
DAV:  14    -0.858790993871E+03    0.75881E-04   -0.11275E-03  6584   0.146E-01    0.321E-02
DAV:  15    -0.858791005847E+03   -0.11976E-04   -0.20567E-04  3680   0.733E-02
   1 F= -.85879101E+03 E0= -.85879101E+03  d E =-.443292E-13
```

VASP's list of core levels for the supercell without the hole has it at -514.4526 eV. So the hole adds (-858.791) − (-727.552) + (-514.453) + 0.331 = -645.361 eV to the level's depth.

A hole in O9's 1s shell, on a 3×3×3 mesh. The settings with the hole are below, and then the last cycles without it and with it.

```
ENCUT = 450
LREAL = Auto
NBANDS = 175
ISMEAR = 0
SIGMA = 0.03
METAGGA = R2SCAN
ICORELEVEL = 2
CLNT = 2
CLN = 1
CLL = 0
CLZ = 1
NELECT = 332.0

       N       E                     dE             d eps       ncg     rms          rms(c)
DAV:   9    -0.727555838760E+03   -0.39995E-04   -0.99794E-04  6888   0.278E-01    0.391E-02
DAV:  10    -0.727555839350E+03   -0.59052E-06   -0.16619E-04  3496   0.138E-01
   1 F= -.72755584E+03 E0= -.72755584E+03  d E =-.105906E-17
the core state eigenenergies are
   7-  1s   -514.0699

       N       E                     dE             d eps       ncg     rms          rms(c)
DAV:  14    -0.858994505666E+03   -0.67760E-04   -0.14318E-03  6864   0.145E-01    0.574E-02
DAV:  15    -0.858994456765E+03    0.48901E-04   -0.18943E-04  3632   0.712E-02
   1 F= -.85899446E+03 E0= -.85899446E+03  d E =-.110876E-13
```

VASP's list of core levels for the supercell without the hole has it at -514.0699 eV. So the hole adds (-858.994) − (-727.556) + (-514.070) + 0.331 = -645.178 eV to the level's depth.

A hole in O10's 1s shell, on a 3×3×3 mesh. The settings with the hole are below, and then the last cycles without it and with it.

```
ENCUT = 450
LREAL = Auto
NBANDS = 175
ISMEAR = 0
SIGMA = 0.03
METAGGA = R2SCAN
ICORELEVEL = 2
CLNT = 2
CLN = 1
CLL = 0
CLZ = 1
NELECT = 332.0

       N       E                     dE             d eps       ncg     rms          rms(c)
DAV:  10    -0.727549287127E+03   -0.65400E-05   -0.75287E-04  5848   0.299E-01    0.398E-02
DAV:  11    -0.727549280741E+03    0.63862E-05   -0.15116E-04  3200   0.101E-01
   1 F= -.72754928E+03 E0= -.72754928E+03  d E =-.308289E-17
the core state eigenenergies are
   7-  1s   -515.1949

       N       E                     dE             d eps       ncg     rms          rms(c)
DAV:  14    -0.858238717872E+03   -0.62054E-04   -0.11711E-03  6688   0.112E-01    0.627E-02
DAV:  15    -0.858238679638E+03    0.38234E-04   -0.13595E-04  3064   0.826E-02
   1 F= -.85823868E+03 E0= -.85823868E+03  d E =-.277722E-21
```

VASP's list of core levels for the supercell without the hole has it at -515.1949 eV. So the hole adds (-858.239) − (-727.549) + (-515.195) + 0.331 = -645.554 eV to the level's depth.

A hole in O11's 1s shell, on a 3×3×3 mesh. The settings with the hole are below, and then the last cycles without it and with it.

```
ENCUT = 450
LREAL = Auto
NBANDS = 175
ISMEAR = 0
SIGMA = 0.03
METAGGA = R2SCAN
ICORELEVEL = 2
CLNT = 2
CLN = 1
CLL = 0
CLZ = 1
NELECT = 332.0

       N       E                     dE             d eps       ncg     rms          rms(c)
DAV:   9    -0.727555059153E+03    0.20056E-04   -0.19485E-03  7408   0.410E-01    0.525E-02
DAV:  10    -0.727555048893E+03    0.10260E-04   -0.33245E-04  4184   0.236E-01
   1 F= -.72755505E+03 E0= -.72755505E+03  d E =-.787737E-18
the core state eigenenergies are
   7-  1s   -514.9651

       N       E                     dE             d eps       ncg     rms          rms(c)
DAV:  14    -0.858361451553E+03   -0.61663E-04   -0.14697E-03  7072   0.137E-01    0.583E-02
DAV:  15    -0.858361456733E+03   -0.51799E-05   -0.16018E-04  3640   0.740E-02
   1 F= -.85836146E+03 E0= -.85836146E+03  d E =-.121923E-23
```

VASP's list of core levels for the supercell without the hole has it at -514.9651 eV. So the hole adds (-858.361) − (-727.555) + (-514.965) + 0.331 = -645.441 eV to the level's depth.

A hole in O12's 1s shell, on a 3×3×3 mesh. The settings with the hole are below, and then the last cycles without it and with it.

```
ENCUT = 450
LREAL = Auto
NBANDS = 175
ISMEAR = 0
SIGMA = 0.03
METAGGA = R2SCAN
ICORELEVEL = 2
CLNT = 2
CLN = 1
CLL = 0
CLZ = 1
NELECT = 332.0

       N       E                     dE             d eps       ncg     rms          rms(c)
DAV:   9    -0.727549509381E+03   -0.11990E-04   -0.18296E-03  7336   0.407E-01    0.519E-02
DAV:  10    -0.727549497177E+03    0.12204E-04   -0.27225E-04  4088   0.220E-01
   1 F= -.72754950E+03 E0= -.72754950E+03  d E =-.113307E-19
the core state eigenenergies are
   7-  1s   -514.7630

       N       E                     dE             d eps       ncg     rms          rms(c)
DAV:  13    -0.858585419122E+03   -0.23554E-04   -0.66737E-04  6392   0.196E-01    0.671E-02
DAV:  14    -0.858585408895E+03    0.10227E-04   -0.26855E-04  4384   0.122E-01
   1 F= -.85858541E+03 E0= -.85858541E+03  d E =-.138618E-22
```

VASP's list of core levels for the supercell without the hole has it at -514.7630 eV. So the hole adds (-858.585) − (-727.549) + (-514.763) + 0.331 = -645.468 eV to the level's depth.

A hole in Na1's 1s shell, on a 3×3×3 mesh. The settings with the hole are below, and then the last cycles without it and with it.

```
ENCUT = 450
LREAL = Auto
NBANDS = 178
ISMEAR = 0
SIGMA = 0.03
NELECT = 338.0
METAGGA = R2SCAN
ICORELEVEL = 2
CLNT = 3
CLN = 1
CLL = 0
CLZ = 1

       N       E                     dE             d eps       ncg     rms          rms(c)
DAV:  10    -0.727517255260E+03    0.19336E-04   -0.61762E-04  5072   0.278E-01    0.370E-02
DAV:  11    -0.727517237792E+03    0.17468E-04   -0.14180E-04  3104   0.105E-01
   1 F= -.72751724E+03 E0= -.72751724E+03  d E =-.371235E-14
the core state eigenenergies are
  31-  1s  -1043.1210  2s    -52.2776

       N       E                     dE             d eps       ncg     rms          rms(c)
DAV:  16    -0.913485923332E+03    0.46657E-03   -0.48004E-04  5768   0.678E-02    0.145E-02
DAV:  17    -0.913485877115E+03    0.46216E-04   -0.47940E-05  2984   0.316E-02
   1 F= -.91348588E+03 E0= -.91348588E+03  d E =-.157950E-11
```

VASP's list of core levels for the supercell without the hole has it at -1043.1210 eV. So the hole adds (-913.486) − (-727.517) + (-1043.121) + 0.331 = -1228.759 eV to the level's depth.

A hole in Na2's 1s shell, on a 3×3×3 mesh. The settings with the hole are below, and then the last cycles without it and with it.

```
ENCUT = 450
LREAL = Auto
NBANDS = 178
ISMEAR = 0
SIGMA = 0.03
NELECT = 338.0
METAGGA = R2SCAN
ICORELEVEL = 2
CLNT = 3
CLN = 1
CLL = 0
CLZ = 1

       N       E                     dE             d eps       ncg     rms          rms(c)
DAV:   9    -0.727523317819E+03    0.66371E-04   -0.26789E-03  7888   0.295E-01    0.583E-02
DAV:  10    -0.727523292872E+03    0.24947E-04   -0.47616E-04  4600   0.249E-01
   1 F= -.72752329E+03 E0= -.72752329E+03  d E =-.525149E-20
the core state eigenenergies are
  31-  1s  -1042.9481  2s    -52.0991

       N       E                     dE             d eps       ncg     rms          rms(c)
DAV:  14    -0.913532084721E+03    0.23834E-02   -0.63612E-03  7248   0.192E-01    0.451E-02
DAV:  15    -0.913532120361E+03   -0.35640E-04   -0.39746E-04  5376   0.899E-02
   1 F= -.91353212E+03 E0= -.91353212E+03  d E =-.236297E-11
```

VASP's list of core levels for the supercell without the hole has it at -1042.9481 eV. So the hole adds (-913.532) − (-727.523) + (-1042.948) + 0.331 = -1228.626 eV to the level's depth.

A hole in S1's 2p shell, on a 3×3×3 mesh. The settings with the hole are below, and then the last cycles without it and with it.

```
ENCUT = 450
LREAL = Auto
NBANDS = 175
ISMEAR = 0
SIGMA = 0.03
METAGGA = R2SCAN
ICORELEVEL = 2
CLNT = 4
CLN = 2
CLL = 1
CLZ = 1
NELECT = 332.0

       N       E                     dE             d eps       ncg     rms          rms(c)
DAV:   9    -0.727556082229E+03   -0.41473E-04   -0.86358E-04  6112   0.279E-01    0.361E-02
DAV:  10    -0.727556084955E+03   -0.27263E-05   -0.17933E-04  3416   0.136E-01
   1 F= -.72755608E+03 E0= -.72755608E+03  d E =-.243092E-17
the core state eigenenergies are
  35-  1s  -2426.3839  2s   -210.4921  2p   -155.1034

       N       E                     dE             d eps       ncg     rms          rms(c)
DAV:  15    -0.791587397258E+03    0.85384E-05   -0.90859E-04  6632   0.106E-01    0.425E-02
DAV:  16    -0.791587392155E+03    0.51030E-05   -0.81500E-05  3048   0.653E-02
   1 F= -.79158739E+03 E0= -.79158739E+03  d E =-.977875E-22
```

VASP's list of core levels for the supercell without the hole has it at -155.1034 eV. So the hole adds (-791.587) − (-727.556) + (-155.103) + 0.331 = -218.804 eV to the level's depth.

A hole in S2's 2p shell, on a 3×3×3 mesh. The settings with the hole are below, and then the last cycles without it and with it.

```
ENCUT = 450
LREAL = Auto
NBANDS = 175
ISMEAR = 0
SIGMA = 0.03
METAGGA = R2SCAN
ICORELEVEL = 2
CLNT = 4
CLN = 2
CLL = 1
CLZ = 1
NELECT = 332.0

       N       E                     dE             d eps       ncg     rms          rms(c)
DAV:   9    -0.727550153026E+03   -0.51863E-04   -0.10225E-03  6928   0.270E-01    0.392E-02
DAV:  10    -0.727550148840E+03    0.41857E-05   -0.15652E-04  3376   0.139E-01
   1 F= -.72755015E+03 E0= -.72755015E+03  d E =-.222356E-17
the core state eigenenergies are
  35-  1s  -2425.9221  2s   -209.9603  2p   -154.5766

       N       E                     dE             d eps       ncg     rms          rms(c)
DAV:  15    -0.792073105422E+03    0.44014E-04   -0.13629E-03  7032   0.126E-01    0.515E-02
DAV:  16    -0.792073123861E+03   -0.18439E-04   -0.18208E-04  3696   0.905E-02
   1 F= -.79207312E+03 E0= -.79207312E+03  d E =-.128597E-17
```

VASP's list of core levels for the supercell without the hole has it at -154.5766 eV. So the hole adds (-792.073) − (-727.550) + (-154.577) + 0.331 = -218.769 eV to the level's depth.

A hole in Cu1's 2p shell, on a 3×3×3 mesh. The settings with the hole are below, and then the last cycles without it and with it.

```
ENCUT = 450
LREAL = Auto
NBANDS = 175
ISMEAR = 0
SIGMA = 0.03
METAGGA = R2SCAN
ICORELEVEL = 2
CLNT = 5
CLN = 2
CLL = 1
CLZ = 1
NELECT = 332.0

       N       E                     dE             d eps       ncg     rms          rms(c)
DAV:   9    -0.727588856880E+03   -0.75346E-04   -0.13636E-03  8208   0.201E-01    0.508E-02
DAV:  10    -0.727588862274E+03   -0.53934E-05   -0.18622E-04  3656   0.170E-01
   1 F= -.72758886E+03 E0= -.72758886E+03  d E =-.458584E-17
the core state eigenenergies are
  39-  1s  -8904.7677  2s  -1075.1665  2p   -930.8187  3s   -115.2278  3p    -71.8499

       N       E                     dE             d eps       ncg     rms          rms(c)
DAV:  24    -0.999095828040E+03    0.24136E-04   -0.27843E-03  7248   0.372E-01    0.179E-01
DAV:  25    -0.999095768515E+03    0.59526E-04   -0.20922E-04  3632   0.128E-01
   1 F= -.99909577E+03 E0= -.99909577E+03  d E =-.102720E-22
```

VASP's list of core levels for the supercell without the hole has it at -930.8187 eV. So the hole adds (-999.096) − (-727.589) + (-930.819) + 0.331 = -1201.995 eV to the level's depth.

A hole in Cu2's 2p shell, on a 3×3×3 mesh. The settings with the hole are below, and then the last cycles without it and with it.

```
ENCUT = 450
LREAL = Auto
NBANDS = 175
ISMEAR = 0
SIGMA = 0.03
METAGGA = R2SCAN
ICORELEVEL = 2
CLNT = 5
CLN = 2
CLL = 1
CLZ = 1
NELECT = 332.0

       N       E                     dE             d eps       ncg     rms          rms(c)
DAV:   9    -0.727589327152E+03   -0.78051E-04   -0.11394E-03  7864   0.247E-01    0.479E-02
DAV:  10    -0.727589327312E+03   -0.15991E-06   -0.19639E-04  3624   0.205E-01
   1 F= -.72758933E+03 E0= -.72758933E+03  d E =-.200530E-17
the core state eigenenergies are
  39-  1s  -8904.6756  2s  -1075.0636  2p   -930.7170  3s   -115.1222  3p    -71.7457

       N       E                     dE             d eps       ncg     rms          rms(c)
DAV:  15    -0.999100741164E+03    0.74413E-04   -0.56528E-04  6008   0.114E-01    0.522E-02
DAV:  16    -0.999100720197E+03    0.20967E-04   -0.90237E-05  2800   0.539E-02
   1 F= -.99910072E+03 E0= -.99910072E+03  d E =-.383697E-14
```

VASP's list of core levels for the supercell without the hole has it at -930.7170 eV. So the hole adds (-999.101) − (-727.589) + (-930.717) + 0.331 = -1201.898 eV to the level's depth.

A hole in Cu3's 2p shell, on a 3×3×3 mesh. The settings with the hole are below, and then the last cycles without it and with it.

```
ENCUT = 450
LREAL = Auto
NBANDS = 175
ISMEAR = 0
SIGMA = 0.03
METAGGA = R2SCAN
ICORELEVEL = 2
CLNT = 5
CLN = 2
CLL = 1
CLZ = 1
NELECT = 332.0

       N       E                     dE             d eps       ncg     rms          rms(c)
DAV:  12    -0.727589555405E+03   -0.15982E-04   -0.12852E-03  7824   0.199E-01    0.375E-02
DAV:  13    -0.727589545660E+03    0.97454E-05   -0.11294E-04  3088   0.752E-02
   1 F= -.72758955E+03 E0= -.72758955E+03  d E =-.981570E-19
the core state eigenenergies are
  39-  1s  -8904.4694  2s  -1074.8578  2p   -930.5106  3s   -114.9365  3p    -71.5593

       N       E                     dE             d eps       ncg     rms          rms(c)
DAV:  18    -0.999416702733E+03    0.79790E-03   -0.34286E-03  7640   0.242E-01    0.106E-01
DAV:  19    -0.999416658251E+03    0.44482E-04   -0.35491E-04  4408   0.890E-02
   1 F= -.99941666E+03 E0= -.99941666E+03  d E =-.367574E-11
```

VASP's list of core levels for the supercell without the hole has it at -930.5106 eV. So the hole adds (-999.417) − (-727.590) + (-930.511) + 0.331 = -1202.007 eV to the level's depth.

A hole in Ag1's 3d shell, on a 3×3×3 mesh. The settings with the hole are below, and then the last cycles without it and with it.

```
ENCUT = 450
LREAL = Auto
NBANDS = 179
ISMEAR = 0
SIGMA = 0.03
NELECT = 340.0
METAGGA = R2SCAN
ICORELEVEL = 2
CLNT = 6
CLN = 3
CLL = 2
CLZ = 1

       N       E                     dE             d eps       ncg     rms          rms(c)
DAV:   9    -0.725438404024E+03   -0.92608E-05   -0.21271E-03  8120   0.325E-01    0.535E-02
DAV:  10    -0.725438428175E+03   -0.24151E-04   -0.34804E-04  4352   0.176E-01
   1 F= -.72543843E+03 E0= -.72543843E+03  d E =-.327484E-14
the core state eigenenergies are
  45-  1s -25427.2659  2s  -3760.7780  2p  -3378.4406  3s   -693.5625  3p   -566.7308
       3d   -366.6684

       N       E                     dE             d eps       ncg     rms          rms(c)
DAV:  17    -0.115325286186E+04   -0.89714E-05   -0.82279E-04  6192   0.933E-02    0.253E-02
DAV:  18    -0.115325286944E+04   -0.75849E-05   -0.99002E-05  3304   0.468E-02
   1 F= -.11532529E+04 E0= -.11532529E+04  d E =-.215121E-20
```

VASP's list of core levels for the supercell without the hole has it at -366.6684 eV. So the hole adds (-1153.253) − (-725.438) + (-366.668) + 0.331 = -794.152 eV to the level's depth.

A hole in Ag2's 3d shell, on a 3×3×3 mesh. The settings with the hole are below, and then the last cycles without it and with it.

```
ENCUT = 450
LREAL = Auto
NBANDS = 179
ISMEAR = 0
SIGMA = 0.03
NELECT = 340.0
METAGGA = R2SCAN
ICORELEVEL = 2
CLNT = 6
CLN = 3
CLL = 2
CLZ = 1

       N       E                     dE             d eps       ncg     rms          rms(c)
DAV:   9    -0.725436045266E+03   -0.84056E-04   -0.12277E-03  4448   0.239E-01    0.430E-02
DAV:  10    -0.725436070743E+03   -0.25478E-04   -0.32560E-04  3880   0.203E-01
   1 F= -.72543607E+03 E0= -.72543607E+03  d E =-.362563E-65
the core state eigenenergies are
  45-  1s -25427.4733  2s  -3761.0009  2p  -3378.6642  3s   -693.7629  3p   -566.9314
       3d   -366.8719

       N       E                     dE             d eps       ncg     rms          rms(c)
DAV:  12    -0.115303725300E+04   -0.52954E-04   -0.37092E-03  7392   0.267E-01    0.124E-01
DAV:  13    -0.115303720410E+04    0.48899E-04   -0.47317E-04  5344   0.275E-01
   1 F= -.11530372E+04 E0= -.11530372E+04  d E =-.164291E-17
```

VASP's list of core levels for the supercell without the hole has it at -366.8719 eV. So the hole adds (-1153.037) − (-725.436) + (-366.872) + 0.331 = -794.142 eV to the level's depth.

A hole in In1's 3d shell, on a 3×3×3 mesh. The settings with the hole are below, and then the last cycles without it and with it.

```
ENCUT = 450
LREAL = Auto
NBANDS = 180
ISMEAR = 0
SIGMA = 0.03
NELECT = 342.0
METAGGA = R2SCAN
ICORELEVEL = 2
CLNT = 7
CLN = 3
CLL = 2
CLZ = 1

       N       E                     dE             d eps       ncg     rms          rms(c)
DAV:  10    -0.727560093566E+03   -0.52014E-05   -0.91209E-04  7480   0.255E-01    0.414E-02
DAV:  11    -0.727560104076E+03   -0.10510E-04   -0.13293E-04  3372   0.133E-01
   1 F= -.72756010E+03 E0= -.72756010E+03  d E =-.222238E-20
the core state eigenenergies are
  49-  1s -27854.6723  2s  -4187.9942  2p  -3764.1556  3s   -798.5152  3p   -658.4900
       3d   -441.1319  4s   -118.1940  4p    -75.9849

       N       E                     dE             d eps       ncg     rms          rms(c)
DAV:  15    -0.950854852858E+03   -0.23386E-04   -0.11730E-03  8096   0.173E-01    0.586E-02
DAV:  16    -0.950854864320E+03   -0.11462E-04   -0.12614E-04  3264   0.140E-01
   1 F= -.95085486E+03 E0= -.95085486E+03  d E =-.147789E-24
```

VASP's list of core levels for the supercell without the hole has it at -441.1319 eV. So the hole adds (-950.855) − (-727.560) + (-441.132) + 0.331 = -664.096 eV to the level's depth.

A hole in In2's 3d shell, on a 3×3×3 mesh. The settings with the hole are below, and then the last cycles without it and with it.

```
ENCUT = 450
LREAL = Auto
NBANDS = 180
ISMEAR = 0
SIGMA = 0.03
NELECT = 342.0
METAGGA = R2SCAN
ICORELEVEL = 2
CLNT = 7
CLN = 3
CLL = 2
CLZ = 1

       N       E                     dE             d eps       ncg     rms          rms(c)
DAV:  10    -0.727698768216E+03   -0.49779E-04   -0.15702E-03  9552   0.263E-01    0.608E-02
DAV:  11    -0.727698753502E+03    0.14714E-04   -0.18483E-04  3532   0.184E-01
   1 F= -.72769875E+03 E0= -.72769875E+03  d E =-.242499E-12
the core state eigenenergies are
  49-  1s -27854.8819  2s  -4188.1726  2p  -3764.3317  3s   -798.7582  3p   -658.7325
       3d   -441.3659  4s   -118.5760  4p    -76.3850

       N       E                     dE             d eps       ncg     rms          rms(c)
DAV:  15    -0.950190102224E+03   -0.20386E-04   -0.64851E-04  5540   0.965E-02    0.426E-02
DAV:  16    -0.950190128207E+03   -0.25983E-04   -0.96838E-05  3112   0.117E-01
   1 F= -.95019013E+03 E0= -.95019012E+03  d E =-.879164E-05
```

VASP's list of core levels for the supercell without the hole has it at -441.3659 eV. So the hole adds (-950.190) − (-727.699) + (-441.366) + 0.331 = -663.527 eV to the level's depth.

A hole in Sn1's 3d shell, on a 3×3×3 mesh. The settings with the hole are below, and then the last cycles without it and with it.

```
ENCUT = 450
LREAL = Auto
NBANDS = 180
ISMEAR = 0
SIGMA = 0.03
NELECT = 342.0
METAGGA = R2SCAN
ICORELEVEL = 2
CLNT = 8
CLN = 3
CLL = 2
CLZ = 1

       N       E                     dE             d eps       ncg     rms          rms(c)
DAV:   9    -0.727427802284E+03    0.61078E-06   -0.24895E-03  9456   0.418E-01    0.610E-02
DAV:  10    -0.727427790369E+03    0.11916E-04   -0.41156E-04  4536   0.243E-01
   1 F= -.72742779E+03 E0= -.72742779E+03  d E =-.143749E-11
the core state eigenenergies are
  53-  1s -29116.4745  2s  -4413.0933  2p  -3966.9003  3s   -855.3964  3p   -708.3714
       3d   -482.0887  4s   -132.8309  4p    -87.9332

       N       E                     dE             d eps       ncg     rms          rms(c)
DAV:  16    -0.979074020373E+03    0.74658E-04   -0.10931E-03  7972   0.226E-01    0.556E-02
DAV:  17    -0.979074039115E+03   -0.18742E-04   -0.46625E-04  4744   0.845E-02
   1 F= -.97907404E+03 E0= -.97907404E+03  d E =-.337624E-16
```

VASP's list of core levels for the supercell without the hole has it at -482.0887 eV. So the hole adds (-979.074) − (-727.428) + (-482.089) + 0.331 = -733.404 eV to the level's depth.

A hole in Sn2's 3d shell, on a 3×3×3 mesh. The settings with the hole are below, and then the last cycles without it and with it.

```
ENCUT = 450
LREAL = Auto
NBANDS = 180
ISMEAR = 0
SIGMA = 0.03
NELECT = 342.0
METAGGA = R2SCAN
ICORELEVEL = 2
CLNT = 8
CLN = 3
CLL = 2
CLZ = 1

       N       E                     dE             d eps       ncg     rms          rms(c)
DAV:   9    -0.727431623454E+03    0.38141E-05   -0.23041E-03  9552   0.392E-01    0.611E-02
DAV:  10    -0.727431611916E+03    0.11538E-04   -0.36792E-04  4496   0.230E-01
   1 F= -.72743161E+03 E0= -.72743161E+03  d E =-.129178E-13
the core state eigenenergies are
  53-  1s -29116.4535  2s  -4413.0658  2p  -3966.8736  3s   -855.3596  3p   -708.3345
       3d   -482.0527  4s   -132.7767  4p    -87.8765

       N       E                     dE             d eps       ncg     rms          rms(c)
DAV:  14    -0.979115055342E+03    0.13986E-03   -0.27907E-03  8492   0.194E-01    0.485E-02
DAV:  15    -0.979115045825E+03    0.95174E-05   -0.33905E-04  4688   0.114E-01
   1 F= -.97911505E+03 E0= -.97911505E+03  d E =-.104353E-21
```

VASP's list of core levels for the supercell without the hole has it at -482.0527 eV. So the hole adds (-979.115) − (-727.432) + (-482.053) + 0.331 = -733.406 eV to the level's depth.

A hole in Sn3's 3d shell, on a 3×3×3 mesh. The settings with the hole are below, and then the last cycles without it and with it.

```
ENCUT = 450
LREAL = Auto
NBANDS = 180
ISMEAR = 0
SIGMA = 0.03
NELECT = 342.0
METAGGA = R2SCAN
ICORELEVEL = 2
CLNT = 8
CLN = 3
CLL = 2
CLZ = 1

       N       E                     dE             d eps       ncg     rms          rms(c)
DAV:   9    -0.727429766475E+03    0.23729E-04   -0.24631E-03  9556   0.392E-01    0.651E-02
DAV:  10    -0.727429740135E+03    0.26340E-04   -0.44712E-04  4656   0.253E-01
   1 F= -.72742974E+03 E0= -.72742974E+03  d E =-.129312E-18
the core state eigenenergies are
  53-  1s -29116.3051  2s  -4412.9247  2p  -3966.7315  3s   -855.2297  3p   -708.2047
       3d   -481.9218  4s   -132.6678  4p    -87.7706

       N       E                     dE             d eps       ncg     rms          rms(c)
DAV:  14    -0.979217148504E+03   -0.95010E-04   -0.52972E-03  9412   0.429E-01    0.669E-02
DAV:  15    -0.979217162008E+03   -0.13503E-04   -0.54789E-04  5560   0.148E-01
   1 F= -.97921716E+03 E0= -.97921716E+03  d E =-.319188E-17
```

VASP's list of core levels for the supercell without the hole has it at -481.9218 eV. So the hole adds (-979.217) − (-727.430) + (-481.922) + 0.331 = -733.379 eV to the level's depth.

| Site | Depth (eV) | Hole taken from | What it adds (eV) | Sum (eV) |
| --- | --- | --- | --- | --- |
| Li1 | 48.623 | Li1 | -40.422 | 8.201 |
| Li2 | 48.469 | Li2 | -40.427 | 8.042 |
| Li3 | 48.487 | Li3 | -40.241 | 8.246 |
| O1 | 519.360 | O12 | -645.468 | -126.108 |
| O2 | 519.547 | O2 | -645.431 | -125.884 |
| O3 | 519.298 | O12 | -645.468 | -126.171 |
| O4 | 519.316 | O4 | -645.312 | -125.996 |
| O5 | 518.950 | O5 | -645.361 | -126.411 |
| O6 | 518.704 | O9 | -645.178 | -126.474 |
| O7 | 518.666 | O9 | -645.178 | -126.512 |
| O8 | 518.630 | O9 | -645.178 | -126.548 |
| O9 | 518.590 | O9 | -645.178 | -126.588 |
| O10 | 519.707 | O10 | -645.554 | -125.846 |
| O11 | 519.480 | O11 | -645.441 | -125.961 |
| O12 | 519.268 | O12 | -645.468 | -126.200 |
| Na1 | 1047.720 | Na1 | -1228.759 | -181.039 |
| Na2 | 1047.555 | Na2 | -1228.626 | -181.071 |
| S1 | 159.723 | S1 | -218.804 | -59.081 |
| S2 | 159.198 | S2 | -218.769 | -59.571 |
| Cu1 | 935.381 | Cu1 | -1201.995 | -266.614 |
| Cu2 | 935.293 | Cu2 | -1201.898 | -266.605 |
| Cu3 | 935.087 | Cu3 | -1202.007 | -266.920 |
| Ag1 | 371.319 | Ag1 | -794.152 | -422.833 |
| Ag2 | 371.522 | Ag2 | -794.142 | -422.621 |
| In1 | 445.761 | In1 | -664.096 | -218.335 |
| In2 | 446.001 | In2 | -663.527 | -217.526 |
| Sn1 | 486.718 | Sn1 | -733.404 | -246.686 |
| Sn2 | 486.684 | Sn2 | -733.406 | -246.721 |
| Sn3 | 486.549 | Sn3 | -733.379 | -246.830 |
| Sn4 | 486.716 | Sn2 | -733.406 | -246.689 |

### Na3LiSn2O6, a competing phase

Within 0.02 Å its space group is C2/m, and its cell of 12 atoms has these vectors in Å, which fix x, y and z: a₁ = (2.7044, -4.6823, 0.0013); a₂ = (2.7044, 4.6823, 0.0013); a₃ = (-1.7998, 0.0000, 5.3582). Each atom's number in VASP's tables for this cell (a supercell has its own), its site and its fractional coordinates are:

(This output is printed above, under “Field gradients at the nuclei of Na2Li3In2Cu3Ag2Sn4S2O12, polymorph F1”.)

(This table is printed above, under “Field gradients at the nuclei of Na2Li3In2Cu3Ag2Sn4S2O12, polymorph F1”.)

The ground state in r²SCAN, on a 5×5×5 mesh, where the highest filled level is at 2.2150 and the lowest empty one at 5.9298 eV. Its core levels, by atom, are:

```
       N       E                     dE             d eps       ncg     rms          rms(c)
DAV:  16    -0.122339382272E+03    0.16931E-06   -0.77567E-07  2812   0.294E-02
   1 F= -.12233938E+03 E0= -.12233938E+03  d E =-.250979E-27

the core state eigenenergies are
   1-  1s    -43.9990
   2-  1s   -514.0124
   3-  1s   -514.0348
   4-  1s   -514.0124
   5-  1s   -514.0124
   6-  1s   -514.0348
   7-  1s   -514.0124
   8-  1s  -1042.1639  2s    -51.4206
   9-  1s  -1042.1639  2s    -51.4206
  10-  1s  -1042.1442  2s    -51.4072
  11-  1s -29116.2107  2s  -4412.8277  2p  -3966.6351  3s   -855.1252  3p   -708.1002
       3d   -481.8181  4s   -132.5492  4p    -87.6500
  12-  1s -29116.2107  2s  -4412.8277  2p  -3966.6351  3s   -855.1252  3p   -708.1002
       3d   -481.8181  4s   -132.5492  4p    -87.6500
```

The ground state in LAK, on a 5×5×5 mesh, where the highest filled level is at 2.3459 and the lowest empty one at 6.2360 eV. Its core levels, by atom, are:

```
       N       E                     dE             d eps       ncg     rms          rms(c)
DAV:  21    -0.112006056020E+01    0.19542E-05   -0.40643E-07  2808   0.168E-02
   1 F= -.11200606E+01 E0= -.11200606E+01  d E =-.374490E-22

the core state eigenenergies are
   1-  1s    -43.8225
   2-  1s   -514.5021
   3-  1s   -514.5243
   4-  1s   -514.5021
   5-  1s   -514.5021
   6-  1s   -514.5243
   7-  1s   -514.5021
   8-  1s  -1043.7739  2s    -52.9857
   9-  1s  -1043.7739  2s    -52.9857
  10-  1s  -1043.7565  2s    -52.9738
  11-  1s -29138.1520  2s  -4424.9075  2p  -3979.7468  3s   -859.7163  3p   -712.7777
       3d   -486.9848  4s   -134.5386  4p    -89.5280
  12-  1s -29138.1520  2s  -4424.9075  2p  -3979.7468  3s   -859.7163  3p   -712.7777
       3d   -486.9848  4s   -134.5386  4p    -89.5280
```

A level's depth is the highest filled level less its own energy:

| Site | Shell | Depth in r²SCAN (eV) | Depth in LAK (eV) |
| --- | --- | --- | --- |
| Li1 | 1s | 46.214 | 46.168 |
| O1 | 1s | 516.227 | 516.848 |
| O2 | 1s | 516.250 | 516.870 |
| Na1 | 1s | 1044.379 | 1046.120 |
| Na2 | 1s | 1044.359 | 1046.102 |
| Sn1 | 3d | 484.033 | 489.331 |

Its holes are made in a supercell of 48 atoms, in which a hole's images lie at least 8.4 Å away. The electron leaves the cell, whose charge a uniform background cancels.

The charge's images are screened by the electrons' permittivity, which r²SCAN gives, for independent particles and at zero frequency, as:

```
  frequency dependent      REAL DIELECTRIC FUNCTION (independent particle, no local field effects) density-density
     E(ev)        X           Y           Z          XY          YZ          ZX
  --------------------------------------------------------------------------------------------------------------
    0.000000    3.260865    3.252153    3.042266   -0.000000   -0.000000   -0.001204
```

With it, Ewald's sum for a point charge in this supercell gives 0.797 eV, which the images have taken off the hole's energy and is added back.

A hole in Li1's 1s shell, on a 3×3×2 mesh. The settings with the hole are below, and then the last cycles without it and with it.

```
ENCUT = 450
LREAL = Auto
NBANDS = 104
ISMEAR = 0
SIGMA = 0.03
METAGGA = R2SCAN
ICORELEVEL = 2
CLNT = 1
CLN = 1
CLL = 0
CLZ = 1
NELECT = 192.0

       N       E                     dE             d eps       ncg     rms          rms(c)
DAV:   6    -0.491523533613E+03    0.16620E-03   -0.25553E-03  2552   0.129E-01    0.549E-02
DAV:   7    -0.491523506355E+03    0.27258E-04   -0.36446E-04  2120   0.658E-02
   1 F= -.49152351E+03 E0= -.49152351E+03  d E =-.376767E-22
the core state eigenenergies are
   1-  1s    -44.1489

       N       E                     dE             d eps       ncg     rms          rms(c)
DAV:  13    -0.487962294631E+03    0.31220E-03   -0.78599E-04  2192   0.113E-01    0.418E-02
DAV:  14    -0.487962260598E+03    0.34032E-04   -0.32524E-04  2120   0.641E-02
   1 F= -.48796226E+03 E0= -.48796226E+03  d E =-.523423E-13
```

VASP's list of core levels for the supercell without the hole has it at -44.1489 eV. So the hole adds (-487.962) − (-491.524) + (-44.149) + 0.797 = -39.791 eV to the level's depth.

A hole in O1's 1s shell, on a 3×3×2 mesh. The settings with the hole are below, and then the last cycles without it and with it.

```
ENCUT = 450
LREAL = Auto
NBANDS = 104
ISMEAR = 0
SIGMA = 0.03
METAGGA = R2SCAN
ICORELEVEL = 2
CLNT = 2
CLN = 1
CLL = 0
CLZ = 1
NELECT = 192.0

       N       E                     dE             d eps       ncg     rms          rms(c)
DAV:   7    -0.491528832566E+03    0.12863E-03   -0.68219E-04  2728   0.208E-01    0.374E-02
DAV:   8    -0.491528853430E+03   -0.20864E-04   -0.21888E-04  1784   0.679E-02
   1 F= -.49152885E+03 E0= -.49152885E+03  d E =-.353889E-15
the core state eigenenergies are
   5-  1s   -514.2430

       N       E                     dE             d eps       ncg     rms          rms(c)
DAV:  13    -0.622833105805E+03    0.17598E-03   -0.85240E-04  2312   0.154E-01    0.283E-02
DAV:  14    -0.622833134720E+03   -0.28916E-04   -0.11250E-04  1504   0.444E-02
   1 F= -.62283313E+03 E0= -.62283313E+03  d E =-.208462E-23
```

VASP's list of core levels for the supercell without the hole has it at -514.2430 eV. So the hole adds (-622.833) − (-491.529) + (-514.243) + 0.797 = -644.750 eV to the level's depth.

A hole in Na2's 1s shell, on a 3×3×2 mesh. The settings with the hole are below, and then the last cycles without it and with it.

```
ENCUT = 450
LREAL = Auto
NBANDS = 107
ISMEAR = 0
SIGMA = 0.03
NELECT = 198.0
METAGGA = R2SCAN
ICORELEVEL = 2
CLNT = 3
CLN = 1
CLL = 0
CLZ = 1

       N       E                     dE             d eps       ncg     rms          rms(c)
DAV:   7    -0.491435929235E+03    0.77158E-04   -0.37809E-04  2176   0.672E-02    0.183E-02
DAV:   8    -0.491435933701E+03   -0.44661E-05   -0.26858E-05  1400   0.208E-02
   1 F= -.49143593E+03 E0= -.49143593E+03  d E =-.196924E-13
the core state eigenenergies are
  29-  1s  -1042.2444  2s    -51.5024

       N       E                     dE             d eps       ncg     rms          rms(c)
DAV:  17    -0.678226831116E+03   -0.17379E-03   -0.98655E-05  1696   0.383E-02    0.774E-03
DAV:  18    -0.678226831432E+03   -0.31510E-06   -0.13416E-05  1368   0.156E-02
   1 F= -.67822683E+03 E0= -.67822683E+03  d E =-.884266E-44
```

VASP's list of core levels for the supercell without the hole has it at -1042.2444 eV. So the hole adds (-678.227) − (-491.436) + (-1042.244) + 0.797 = -1228.238 eV to the level's depth.

A hole in Sn1's 3d shell, on a 3×3×2 mesh. The settings with the hole are below, and then the last cycles without it and with it.

```
ENCUT = 450
LREAL = Auto
NBANDS = 109
ISMEAR = 0
SIGMA = 0.03
NELECT = 202.0
METAGGA = R2SCAN
ICORELEVEL = 2
CLNT = 4
CLN = 3
CLL = 2
CLZ = 1

       N       E                     dE             d eps       ncg     rms          rms(c)
DAV:   7    -0.491403292419E+03    0.49576E-04   -0.46552E-04  2630   0.166E-01    0.292E-02
DAV:   8    -0.491403295677E+03   -0.32580E-05   -0.91799E-05  1564   0.862E-02
   1 F= -.49140330E+03 E0= -.49140330E+03  d E =-.734255E-12
the core state eigenenergies are
  41-  1s -29116.2996  2s  -4412.9168  2p  -3966.7242  3s   -855.2152  3p   -708.1902
       3d   -481.9080  4s   -132.6402  4p    -87.7411

       N       E                     dE             d eps       ncg     rms          rms(c)
DAV:  14    -0.743240240318E+03    0.79459E-04   -0.26526E-04  2346   0.859E-02    0.113E-01
DAV:  15    -0.743240201809E+03    0.38508E-04   -0.90561E-05  1306   0.691E-02
   1 F= -.74324020E+03 E0= -.74324020E+03  d E =-.255856E-18
```

VASP's list of core levels for the supercell without the hole has it at -481.9080 eV. So the hole adds (-743.240) − (-491.403) + (-481.908) + 0.797 = -732.948 eV to the level's depth.

| Site | Depth (eV) | Hole taken from | What it adds (eV) | Sum (eV) |
| --- | --- | --- | --- | --- |
| Li1 | 46.214 | Li1 | -39.791 | 6.423 |
| O1 | 516.227 | O1 | -644.750 | -128.523 |
| O2 | 516.250 | O1 | -644.750 | -128.501 |
| Na1 | 1044.379 | Na2 | -1228.238 | -183.859 |
| Na2 | 1044.359 | Na2 | -1228.238 | -183.879 |
| Sn1 | 484.033 | Sn1 | -732.948 | -248.915 |

### Li2SnO3, a competing phase

Within 0.02 Å its space group is C2/c, and its cell of 12 atoms has these vectors in Å, which fix x, y and z: a₁ = (2.6434, -4.4439, 0.0066); a₂ = (2.6434, 4.4439, 0.0066); a₃ = (-1.9668, 0.0000, 4.8865). Each atom's number in VASP's tables for this cell (a supercell has its own), its site and its fractional coordinates are:

(This output is printed above, under “Field gradients at the nuclei of Na2Li3In2Cu3Ag2Sn4S2O12, polymorph F1”.)

(This table is printed above, under “Field gradients at the nuclei of Na2Li3In2Cu3Ag2Sn4S2O12, polymorph F1”.)

The ground state in r²SCAN, on a 6×6×5 mesh, where the highest filled level is at 2.0397 and the lowest empty one at 5.5781 eV. Its core levels, by atom, are:

```
       N       E                     dE             d eps       ncg     rms          rms(c)
DAV:   8    -0.119675074720E+03    0.21492E-05   -0.24726E-06  4412   0.629E-02
   1 F= -.11967507E+03 E0= -.11967507E+03  d E =-.230202E-17

the core state eigenenergies are
   1-  1s    -44.2431
   2-  1s    -44.2431
   3-  1s    -44.2391
   4-  1s    -44.2391
   5-  1s   -514.4320
   6-  1s   -514.4320
   7-  1s   -514.4413
   8-  1s   -514.4413
   9-  1s   -514.4413
  10-  1s   -514.4413
  11-  1s -29116.6797  2s  -4413.2945  2p  -3967.1015  3s   -855.6013  3p   -708.5763
       3d   -482.2930  4s   -133.0438  4p    -88.1470
  12-  1s -29116.6797  2s  -4413.2945  2p  -3967.1015  3s   -855.6013  3p   -708.5763
       3d   -482.2930  4s   -133.0438  4p    -88.1470
```

The ground state in LAK, on a 6×6×5 mesh, where the highest filled level is at 2.1995 and the lowest empty one at 6.0132 eV. Its core levels, by atom, are:

```
       N       E                     dE             d eps       ncg     rms          rms(c)
DAV:   7    -0.644539237974E+01    0.68101E-06   -0.22962E-05  5780   0.919E-02
   1 F= -.64453924E+01 E0= -.64453924E+01  d E =-.847353E-14

the core state eigenenergies are
   1-  1s    -44.0522
   2-  1s    -44.0522
   3-  1s    -44.0451
   4-  1s    -44.0451
   5-  1s   -514.8759
   6-  1s   -514.8759
   7-  1s   -514.8867
   8-  1s   -514.8867
   9-  1s   -514.8867
  10-  1s   -514.8867
  11-  1s -29138.5852  2s  -4425.3381  2p  -3980.1770  3s   -860.1544  3p   -713.2158
       3d   -487.4222  4s   -134.9939  4p    -89.9852
  12-  1s -29138.5852  2s  -4425.3381  2p  -3980.1770  3s   -860.1544  3p   -713.2158
       3d   -487.4222  4s   -134.9939  4p    -89.9852
```

A level's depth is the highest filled level less its own energy:

| Site | Shell | Depth in r²SCAN (eV) | Depth in LAK (eV) |
| --- | --- | --- | --- |
| Li1 | 1s | 46.283 | 46.252 |
| Li2 | 1s | 46.279 | 46.245 |
| O1 | 1s | 516.472 | 517.075 |
| O2 | 1s | 516.481 | 517.086 |
| Sn1 | 3d | 484.333 | 489.622 |

Its holes are made in a supercell of 60 atoms, in which a hole's images lie at least 8.7 Å away. The electron leaves the cell, whose charge a uniform background cancels.

The charge's images are screened by the electrons' permittivity, which r²SCAN gives, for independent particles and at zero frequency, as:

```
  frequency dependent      REAL DIELECTRIC FUNCTION (independent particle, no local field effects) density-density
     E(ev)        X           Y           Z          XY          YZ          ZX
  --------------------------------------------------------------------------------------------------------------
    0.000000    3.452686    3.440253    3.539823    0.000000    0.000000   -0.060812
```

With it, Ewald's sum for a point charge in this supercell gives 0.715 eV, which the images have taken off the hole's energy and is added back.

A hole in Li1's 1s shell, on a 2×3×3 mesh. The settings with the hole are below, and then the last cycles without it and with it.

```
ENCUT = 450
LREAL = Auto
NBANDS = 129
ISMEAR = 0
SIGMA = 0.03
METAGGA = R2SCAN
ICORELEVEL = 2
CLNT = 1
CLN = 1
CLL = 0
CLZ = 1
NELECT = 240.0

       N       E                     dE             d eps       ncg     rms          rms(c)
DAV:   7    -0.599828332984E+03    0.41530E-05   -0.81750E-04  2160   0.113E-01    0.377E-02
DAV:   8    -0.599828327371E+03    0.56128E-05   -0.25930E-04  1912   0.596E-02
   1 F= -.59982833E+03 E0= -.59982833E+03  d E =-.725552E-23
the core state eigenenergies are
   1-  1s    -43.6270

       N       E                     dE             d eps       ncg     rms          rms(c)
DAV:  18    -0.596851679272E+03    0.32450E-03   -0.20402E-03  2104   0.113E-01    0.587E-03
DAV:  19    -0.596851665008E+03    0.14264E-04   -0.19513E-04  1608   0.321E-02
   1 F= -.59685167E+03 E0= -.59685167E+03  d E =-.542136E-19
```

VASP's list of core levels for the supercell without the hole has it at -43.6270 eV. So the hole adds (-596.852) − (-599.828) + (-43.627) + 0.715 = -39.935 eV to the level's depth.

A hole in Li2's 1s shell, on a 2×3×3 mesh. The settings with the hole are below, and then the last cycles without it and with it.

```
ENCUT = 450
LREAL = Auto
NBANDS = 129
ISMEAR = 0
SIGMA = 0.03
METAGGA = R2SCAN
ICORELEVEL = 2
CLNT = 1
CLN = 1
CLL = 0
CLZ = 1
NELECT = 240.0

       N       E                     dE             d eps       ncg     rms          rms(c)
DAV:   7    -0.599828069435E+03    0.29008E-05   -0.79077E-04  2144   0.110E-01    0.371E-02
DAV:   8    -0.599828061846E+03    0.75888E-05   -0.24374E-04  1872   0.585E-02
   1 F= -.59982806E+03 E0= -.59982806E+03  d E =-.157540E-21
the core state eigenenergies are
   1-  1s    -43.6246

       N       E                     dE             d eps       ncg     rms          rms(c)
DAV:  15    -0.596861274334E+03   -0.35672E-03   -0.49338E-03  2152   0.187E-01    0.151E-02
DAV:  16    -0.596861304754E+03   -0.30420E-04   -0.24435E-04  1688   0.409E-02
   1 F= -.59686130E+03 E0= -.59686130E+03  d E =-.901026E-24
```

VASP's list of core levels for the supercell without the hole has it at -43.6246 eV. So the hole adds (-596.861) − (-599.828) + (-43.625) + 0.715 = -39.942 eV to the level's depth.

A hole in O1's 1s shell, on a 2×3×3 mesh. The settings with the hole are below, and then the last cycles without it and with it.

```
ENCUT = 450
LREAL = Auto
NBANDS = 129
ISMEAR = 0
SIGMA = 0.03
METAGGA = R2SCAN
ICORELEVEL = 2
CLNT = 2
CLN = 1
CLL = 0
CLZ = 1
NELECT = 240.0

       N       E                     dE             d eps       ncg     rms          rms(c)
DAV:   7    -0.599833693251E+03    0.21044E-03   -0.12904E-03  3568   0.216E-01    0.344E-02
DAV:   8    -0.599833730277E+03   -0.37026E-04   -0.21837E-04  2128   0.480E-02
   1 F= -.59983373E+03 E0= -.59983373E+03  d E =-.859861E-15
the core state eigenenergies are
  21-  1s   -513.8799

       N       E                     dE             d eps       ncg     rms          rms(c)
DAV:  12    -0.731302273830E+03    0.95261E-04   -0.10507E-03  2848   0.136E-01    0.579E-02
DAV:  13    -0.731302275946E+03   -0.21158E-05   -0.51139E-04  2784   0.831E-02
   1 F= -.73130228E+03 E0= -.73130228E+03  d E =-.465270E-28
```

VASP's list of core levels for the supercell without the hole has it at -513.8799 eV. So the hole adds (-731.302) − (-599.834) + (-513.880) + 0.715 = -644.633 eV to the level's depth.

A hole in Sn1's 3d shell, on a 2×3×3 mesh. The settings with the hole are below, and then the last cycles without it and with it.

```
ENCUT = 450
LREAL = Auto
NBANDS = 134
ISMEAR = 0
SIGMA = 0.03
NELECT = 250.0
METAGGA = R2SCAN
ICORELEVEL = 2
CLNT = 3
CLN = 3
CLL = 2
CLZ = 1

       N       E                     dE             d eps       ncg     rms          rms(c)
DAV:   7    -0.599715400637E+03    0.30943E-03   -0.22555E-03  3210   0.284E-01    0.503E-02
DAV:   8    -0.599715393802E+03    0.68358E-05   -0.28861E-04  2256   0.933E-02
   1 F= -.59971539E+03 E0= -.59971539E+03  d E =-.401836E-17
the core state eigenenergies are
  51-  1s -29116.0046  2s  -4412.6200  2p  -3966.4269  3s   -854.9278  3p   -707.9027
       3d   -481.6194  4s   -132.3717  4p    -87.4750

       N       E                     dE             d eps       ncg     rms          rms(c)
DAV:  11    -0.851828612274E+03    0.89733E-04   -0.29054E-03  3208   0.431E-01    0.112E-01
DAV:  12    -0.851828587033E+03    0.25241E-04   -0.58635E-04  2542   0.288E-01
   1 F= -.85182859E+03 E0= -.85182859E+03  d E =-.678512E-11
```

VASP's list of core levels for the supercell without the hole has it at -481.6194 eV. So the hole adds (-851.829) − (-599.715) + (-481.619) + 0.715 = -733.017 eV to the level's depth.

| Site | Depth (eV) | Hole taken from | What it adds (eV) | Sum (eV) |
| --- | --- | --- | --- | --- |
| Li1 | 46.283 | Li1 | -39.935 | 6.348 |
| Li2 | 46.279 | Li2 | -39.942 | 6.336 |
| O1 | 516.472 | O1 | -644.633 | -128.161 |
| O2 | 516.481 | O1 | -644.633 | -128.152 |
| Sn1 | 484.333 | Sn1 | -733.017 | -248.684 |

### SnO2, a competing phase

Within 0.02 Å its space group is P42/mnm, and its cell of 6 atoms has these vectors in Å, which fix x, y and z: a₁ = (0.0000, 0.0000, 3.2006); a₂ = (4.7473, 0.0000, 0.0000); a₃ = (0.0000, 4.7473, 0.0000). Each atom's number in VASP's tables for this cell (a supercell has its own), its site and its fractional coordinates are:

```
  1 O1    0.50000 0.69419 0.30580
  2 O1    0.50000 0.30580 0.69419
  3 O1    0.00000 0.80580 0.80580
  4 O1    0.00000 0.19419 0.19419
  5 Sn1   0.50000 0.00000 0.00000
  6 Sn1   0.00000 0.50000 0.50000
```

| Site | Atoms in the cell | Neighbours (within 1.2 times either atom's nearest, as they are or scaled by covalent radii, with no atom but hydrogen between; a cation among anions lists only those) |
| --- | --- | --- |
| O1 | 4 | 3 Sn at 2.05–2.06 Å |
| Sn1 | 2 | 6 O at 2.05–2.06 Å |

The ground state in r²SCAN, on a 7×5×5 mesh, where the highest filled level is at 4.4780 and the lowest empty one at 6.2812 eV. Its core levels, by atom, are:

```
       N       E                     dE             d eps       ncg     rms          rms(c)
DAV:   8    -0.847729735297E+02   -0.12550E-06   -0.64000E-06  2200   0.437E-02
   1 F= -.84772974E+02 E0= -.84772974E+02  d E =-.277222E-34

the core state eigenenergies are
   1-  1s   -512.6755
   2-  1s   -512.6755
   3-  1s   -512.6755
   4-  1s   -512.6755
   5-  1s -29114.7577  2s  -4411.3540  2p  -3965.1627  3s   -853.6451  3p   -706.6200
       3d   -480.3378  4s   -131.0581  4p    -86.1565
   6-  1s -29114.7577  2s  -4411.3540  2p  -3965.1627  3s   -853.6451  3p   -706.6200
       3d   -480.3378  4s   -131.0581  4p    -86.1565
```

The ground state in LAK, on a 7×5×5 mesh, where the highest filled level is at 4.6723 and the lowest empty one at 6.7359 eV. Its core levels, by atom, are:

```
       N       E                     dE             d eps       ncg     rms          rms(c)
DAV:  11     0.255728966566E+02   -0.28711E-07   -0.31108E-07  1336   0.142E-02
   1 F= 0.25572897E+02 E0= 0.25572897E+02  d E =-.430534E-15

the core state eigenenergies are
   1-  1s   -513.0755
   2-  1s   -513.0755
   3-  1s   -513.0755
   4-  1s   -513.0755
   5-  1s -29136.6320  2s  -4423.3648  2p  -3978.2056  3s   -858.1597  3p   -711.2211
       3d   -485.4291  4s   -132.9595  4p    -87.9448
   6-  1s -29136.6320  2s  -4423.3648  2p  -3978.2056  3s   -858.1597  3p   -711.2211
       3d   -485.4291  4s   -132.9595  4p    -87.9448
```

A level's depth is the highest filled level less its own energy:

| Site | Shell | Depth in r²SCAN (eV) | Depth in LAK (eV) |
| --- | --- | --- | --- |
| O1 | 1s | 517.154 | 517.748 |
| Sn1 | 3d | 484.816 | 490.101 |

Its holes are made in a supercell of 48 atoms, in which a hole's images lie at least 9.3 Å away. The electron leaves the cell, whose charge a uniform background cancels.

The charge's images are screened by the electrons' permittivity, which r²SCAN gives, for independent particles and at zero frequency, as:

```
  frequency dependent      REAL DIELECTRIC FUNCTION (independent particle, no local field effects) density-density
     E(ev)        X           Y           Z          XY          YZ          ZX
  --------------------------------------------------------------------------------------------------------------
    0.000000    3.744798    3.744798    4.075972   -0.000000    0.000000    0.000000
```

With it, Ewald's sum for a point charge in this supercell gives 0.648 eV, which the images have taken off the hole's energy and is added back.

A hole in O1's 1s shell, on a 3×3×3 mesh. The settings with the hole are below, and then the last cycles without it and with it.

```
ENCUT = 450
LREAL = Auto
NBANDS = 136
ISMEAR = 0
SIGMA = 0.03
METAGGA = R2SCAN
ICORELEVEL = 2
CLNT = 1
CLN = 1
CLL = 0
CLZ = 1
NELECT = 256.0

       N       E                     dE             d eps       ncg     rms          rms(c)
DAV:  11    -0.679902450367E+03    0.21249E-03   -0.13137E-03  3080   0.194E-01    0.108E-02
DAV:  12    -0.679902452783E+03   -0.24163E-05   -0.53820E-05  1400   0.286E-02
   1 F= -.67990245E+03 E0= -.67990245E+03  d E =-.173007E-11
the core state eigenenergies are
   1-  1s   -513.5954

       N       E                     dE             d eps       ncg     rms          rms(c)
DAV:  12    -0.811839360725E+03    0.80077E-04   -0.75419E-04  2192   0.108E-01    0.377E-02
DAV:  13    -0.811839379749E+03   -0.19024E-04   -0.17438E-04  1648   0.486E-02
   1 F= -.81183938E+03 E0= -.81183938E+03  d E =-.466606E-18
```

VASP's list of core levels for the supercell without the hole has it at -513.5954 eV. So the hole adds (-811.839) − (-679.902) + (-513.595) + 0.648 = -644.884 eV to the level's depth.

A hole in Sn1's 3d shell, on a 3×3×3 mesh. The settings with the hole are below, and then the last cycles without it and with it.

```
ENCUT = 450
LREAL = Auto
NBANDS = 141
ISMEAR = 0
SIGMA = 0.03
NELECT = 266.0
METAGGA = R2SCAN
ICORELEVEL = 2
CLNT = 2
CLN = 3
CLL = 2
CLZ = 1

       N       E                     dE             d eps       ncg     rms          rms(c)
DAV:   7    -0.679794692508E+03    0.93705E-03   -0.43972E-03  3628   0.328E-01    0.866E-02
DAV:   8    -0.679794701599E+03   -0.90912E-05   -0.25701E-04  2520   0.817E-02
   1 F= -.67979470E+03 E0= -.67979470E+03  d E =-.750879E-12
the core state eigenenergies are
  33-  1s -29115.5546  2s  -4412.1509  2p  -3965.9596  3s   -854.4423  3p   -707.4172
       3d   -481.1350  4s   -131.8557  4p    -86.9540

       N       E                     dE             d eps       ncg     rms          rms(c)
DAV:  14    -0.932374911853E+03    0.73269E-04   -0.24631E-04  2516   0.587E-02    0.880E-02
DAV:  15    -0.932374882720E+03    0.29132E-04   -0.37459E-05  1446   0.506E-02
   1 F= -.93237488E+03 E0= -.93237488E+03  d E =-.861486E-15
```

VASP's list of core levels for the supercell without the hole has it at -481.1350 eV. So the hole adds (-932.375) − (-679.795) + (-481.135) + 0.648 = -733.067 eV to the level's depth.

| Site | Depth (eV) | Hole taken from | What it adds (eV) | Sum (eV) |
| --- | --- | --- | --- | --- |
| O1 | 517.154 | O1 | -644.884 | -127.730 |
| Sn1 | 484.816 | Sn1 | -733.067 | -248.251 |

### InCuS2, a competing phase

Within 0.02 Å its space group is I-42d, and its cell of 8 atoms has these vectors in Å, which fix x, y and z: a₁ = (-5.4995, 0.0000, 0.0000); a₂ = (0.0000, 5.4995, 0.0000); a₃ = (2.7498, -2.7498, -5.5464). Each atom's number in VASP's tables for this cell (a supercell has its own), its site and its fractional coordinates are:

```
  1 S1    0.87500 0.34584 0.25000
  2 S1    0.65416 0.62500 0.75000
  3 S1    0.37500 0.90416 0.25000
  4 S1    0.09584 0.12500 0.75000
  5 Cu1   0.00000 0.00000 0.00000
  6 Cu1   0.75000 0.25000 0.50000
  7 In1   0.25000 0.75000 0.50000
  8 In1   0.50000 0.50000 0.00000
```

(This table is printed above, under “Field gradients at the nuclei of Na2Li3In2Cu3Ag2Sn4S2O12, polymorph F1”.)

The ground state in r²SCAN, on a 5×5×4 mesh, where the highest filled level is at 4.6974 and the lowest empty one at 5.0740 eV. Its core levels, by atom, are:

```
       N       E                     dE             d eps       ncg     rms          rms(c)
DAV:  11    -0.104045026087E+03   -0.11098E-05   -0.99300E-07  2400   0.315E-02
   1 F= -.10404503E+03 E0= -.10404503E+03  d E =-.345318E-19

the core state eigenenergies are
   1-  1s  -2426.6524  2s   -210.7155  2p   -155.3300
   2-  1s  -2426.6524  2s   -210.7155  2p   -155.3299
   3-  1s  -2426.6524  2s   -210.7155  2p   -155.3299
   4-  1s  -2426.6524  2s   -210.7155  2p   -155.3300
   5-  1s  -8904.1790  2s  -1074.5769  2p   -930.2279  3s   -114.7105  3p    -71.3398
   6-  1s  -8904.1790  2s  -1074.5769  2p   -930.2279  3s   -114.7105  3p    -71.3398
   7-  1s -27855.0862  2s  -4188.3977  2p  -3764.5590  3s   -798.9284  3p   -658.9030
       3d   -441.5434  4s   -118.6349  4p    -76.4306
   8-  1s -27855.0862  2s  -4188.3977  2p  -3764.5590  3s   -798.9284  3p   -658.9030
       3d   -441.5434  4s   -118.6349  4p    -76.4306
```

The ground state in LAK, on a 5×5×4 mesh, where the highest filled level is at 5.0000 and the lowest empty one at 5.6511 eV. Its core levels, by atom, are:

```
       N       E                     dE             d eps       ncg     rms          rms(c)
DAV:  13     0.664203568614E+02    0.43101E-06   -0.11363E-06  2352   0.249E-02
   1 F= 0.66420357E+02 E0= 0.66420357E+02  d E =-.310685E-22

the core state eigenenergies are
   1-  1s  -2430.5824  2s   -212.9694  2p   -157.3537
   2-  1s  -2430.5819  2s   -212.9690  2p   -157.3533
   3-  1s  -2430.5819  2s   -212.9690  2p   -157.3533
   4-  1s  -2430.5824  2s   -212.9694  2p   -157.3537
   5-  1s  -8914.9664  2s  -1079.3447  2p   -935.7089  3s   -116.8997  3p    -73.1582
   6-  1s  -8914.9664  2s  -1079.3447  2p   -935.7089  3s   -116.8997  3p    -73.1582
   7-  1s -27876.7156  2s  -4200.1666  2p  -3777.4133  3s   -803.4189  3p   -663.4627
       3d   -446.4988  4s   -120.4327  4p    -78.1280
   8-  1s -27876.7156  2s  -4200.1666  2p  -3777.4133  3s   -803.4189  3p   -663.4627
       3d   -446.4988  4s   -120.4327  4p    -78.1280
```

A level's depth is the highest filled level less its own energy:

| Site | Shell | Depth in r²SCAN (eV) | Depth in LAK (eV) |
| --- | --- | --- | --- |
| S1 | 2p | 160.027 | 162.353 |
| Cu1 | 2p | 934.925 | 940.709 |
| In1 | 3d | 446.241 | 451.499 |

Its holes are made in a supercell of 40 atoms, in which a hole's images lie at least 10.3 Å away. The electron leaves the cell, whose charge a uniform background cancels.

The charge's images are screened by the electrons' permittivity, which r²SCAN gives, for independent particles and at zero frequency, as:

```
  frequency dependent      REAL DIELECTRIC FUNCTION (independent particle, no local field effects) density-density
     E(ev)        X           Y           Z
  ------------------------------------------------
    0.000000   11.501643   11.501643   11.130544
```

Only the diagonal is shown and used.

With it, Ewald's sum for a point charge in this supercell gives 0.194 eV, which the images have taken off the hole's energy and is added back.

A hole in S1's 2p shell, on a 3×3×3 mesh. The settings with the hole are below, and then the last cycles without it and with it.

```
ENCUT = 450
LREAL = Auto
NBANDS = 138
ISMEAR = 0
SIGMA = 0.03
METAGGA = R2SCAN
ICORELEVEL = 2
CLNT = 1
CLN = 2
CLL = 1
CLZ = 1
NELECT = 260.0

       N       E                     dE             d eps       ncg     rms          rms(c)
DAV:  11    -0.519199051976E+03    0.49192E-04   -0.12776E-04  2768   0.132E-01    0.460E-02
DAV:  12    -0.519199036100E+03    0.15876E-04   -0.25920E-04  3872   0.113E-01
   1 F= -.51919904E+03 E0= -.51919904E+03  d E =-.120947E-10
the core state eigenenergies are
   1-  1s  -2426.6726  2s   -210.7519  2p   -155.3650

       N       E                     dE             d eps       ncg     rms          rms(c)
DAV:  13    -0.582892140008E+03   -0.18915E-04   -0.91874E-04  4840   0.189E-01    0.756E-02
DAV:  14    -0.582892125305E+03    0.14702E-04   -0.15599E-04  3232   0.890E-02
   1 F= -.58289213E+03 E0= -.58289213E+03  d E =-.154994E-11
```

VASP's list of core levels for the supercell without the hole has it at -155.3650 eV. So the hole adds (-582.892) − (-519.199) + (-155.365) + 0.194 = -218.864 eV to the level's depth.

A hole in Cu1's 2p shell, on a 3×3×3 mesh. The settings with the hole are below, and then the last cycles without it and with it.

```
ENCUT = 450
LREAL = Auto
NBANDS = 138
ISMEAR = 0
SIGMA = 0.03
METAGGA = R2SCAN
ICORELEVEL = 2
CLNT = 2
CLN = 2
CLL = 1
CLZ = 1
NELECT = 260.0

       N       E                     dE             d eps       ncg     rms          rms(c)
DAV:  10    -0.519230438018E+03    0.43869E-04   -0.29297E-04  1688   0.349E-01    0.200E-02
DAV:  11    -0.519230437488E+03    0.52940E-06   -0.11123E-04  1184   0.868E-02
   1 F= -.51923044E+03 E0= -.51923044E+03  d E =-.136898E-19
the core state eigenenergies are
  21-  1s  -8904.2857  2s  -1074.6836  2p   -930.3346  3s   -114.8186  3p    -71.4478

       N       E                     dE             d eps       ncg     rms          rms(c)
DAV:  18    -0.791040679924E+03    0.50669E-04   -0.12055E-03  2392   0.198E-01    0.148E-01
DAV:  19    -0.791040698208E+03   -0.18284E-04   -0.15792E-04  1320   0.873E-02
   1 F= -.79104070E+03 E0= -.79104070E+03  d E =-.198356E-13
```

VASP's list of core levels for the supercell without the hole has it at -930.3346 eV. So the hole adds (-791.041) − (-519.230) + (-930.335) + 0.194 = -1201.951 eV to the level's depth.

A hole in In1's 3d shell, on a 3×3×3 mesh. The settings with the hole are below, and then the last cycles without it and with it.

```
ENCUT = 450
LREAL = Auto
NBANDS = 143
ISMEAR = 0
SIGMA = 0.03
NELECT = 270.0
METAGGA = R2SCAN
ICORELEVEL = 2
CLNT = 3
CLN = 3
CLL = 2
CLZ = 1

       N       E                     dE             d eps       ncg     rms          rms(c)
DAV:   9    -0.519283202251E+03   -0.21567E-04   -0.99394E-04  2456   0.364E-01    0.557E-02
DAV:  10    -0.519283171259E+03    0.30992E-04   -0.22364E-04  1632   0.214E-01
   1 F= -.51928317E+03 E0= -.51928317E+03  d E =-.511250E-13
the core state eigenenergies are
  31-  1s -27855.1184  2s  -4188.4326  2p  -3764.5932  3s   -798.9726  3p   -658.9472
       3d   -441.5867  4s   -118.6923  4p    -76.4889

       N       E                     dE             d eps       ncg     rms          rms(c)
DAV:  13    -0.742030075946E+03    0.12202E-03   -0.37371E-03  3144   0.435E-01    0.352E-01
DAV:  14    -0.742030042616E+03    0.33330E-04   -0.12302E-04  1272   0.630E-02
   1 F= -.74203004E+03 E0= -.74203004E+03  d E =-.909321E-09
```

VASP's list of core levels for the supercell without the hole has it at -441.5867 eV. So the hole adds (-742.030) − (-519.283) + (-441.587) + 0.194 = -664.140 eV to the level's depth.

| Site | Depth (eV) | Hole taken from | What it adds (eV) | Sum (eV) |
| --- | --- | --- | --- | --- |
| S1 | 160.027 | S1 | -218.864 | -58.837 |
| Cu1 | 934.925 | Cu1 | -1201.951 | -267.026 |
| In1 | 446.241 | In1 | -664.140 | -217.899 |

### In2O3, a competing phase

Within 0.02 Å its space group is Ia-3, and its cell of 40 atoms has these vectors in Å, which fix x, y and z: a₁ = (-5.0665, 5.0665, 5.0665); a₂ = (5.0665, -5.0665, 5.0665); a₃ = (5.0665, 5.0665, -5.0665). Each atom's number in VASP's tables for this cell (a supercell has its own), its site and its fractional coordinates are:

(This output is printed above, under “Field gradients at the nuclei of Na2Li3In2Cu3Ag2Sn4S2O12, polymorph F1”.)

(This table is printed above, under “Field gradients at the nuclei of Na2Li3In2Cu3Ag2Sn4S2O12, polymorph F1”.)

The ground state in r²SCAN, on a 3×3×3 mesh, where the highest filled level is at 3.9257 and the lowest empty one at 5.6219 eV. Its core levels, by atom, are:

```
       N       E                     dE             d eps       ncg     rms          rms(c)
DAV:  36    -0.580055333384E+03    0.63335E-05   -0.19950E-05  1176   0.100E-01
   1 F= -.58005533E+03 E0= -.58005533E+03  d E =-.144395E-13

the core state eigenenergies are
   1-  1s   -512.9305
   2-  1s   -512.9305
   3-  1s   -512.9305
   4-  1s   -512.9305
   5-  1s   -512.9305
   6-  1s   -512.9305
   7-  1s   -512.9305
   8-  1s   -512.9305
   9-  1s   -512.9305
  10-  1s   -512.9305
  11-  1s   -512.9305
  12-  1s   -512.9305
  13-  1s   -512.9305
  14-  1s   -512.9305
  15-  1s   -512.9305
  16-  1s   -512.9305
  17-  1s   -512.9305
  18-  1s   -512.9305
  19-  1s   -512.9305
  20-  1s   -512.9305
  21-  1s   -512.9305
  22-  1s   -512.9305
  23-  1s   -512.9305
  24-  1s   -512.9305
  25-  1s -27852.4455  2s  -4185.7098  2p  -3761.8688  3s   -796.3161  3p   -656.2902
       3d   -438.9201  4s   -116.1894  4p    -74.0068
  26-  1s -27852.4455  2s  -4185.7098  2p  -3761.8688  3s   -796.3161  3p   -656.2902
       3d   -438.9201  4s   -116.1894  4p    -74.0068
  27-  1s -27852.3838  2s  -4185.6477  2p  -3761.8064  3s   -796.2604  3p   -656.2344
       3d   -438.8635  4s   -116.1470  4p    -73.9663
  28-  1s -27852.3838  2s  -4185.6477  2p  -3761.8064  3s   -796.2604  3p   -656.2344
       3d   -438.8635  4s   -116.1470  4p    -73.9663
  29-  1s -27852.4455  2s  -4185.7098  2p  -3761.8688  3s   -796.3161  3p   -656.2901
       3d   -438.9201  4s   -116.1894  4p    -74.0067
  30-  1s -27852.4455  2s  -4185.7098  2p  -3761.8688  3s   -796.3161  3p   -656.2901
       3d   -438.9201  4s   -116.1894  4p    -74.0067
  31-  1s -27852.4455  2s  -4185.7098  2p  -3761.8688  3s   -796.3161  3p   -656.2901
       3d   -438.9200  4s   -116.1894  4p    -74.0067
  32-  1s -27852.4455  2s  -4185.7098  2p  -3761.8688  3s   -796.3161  3p   -656.2901
       3d   -438.9200  4s   -116.1894  4p    -74.0067
  33-  1s -27852.4455  2s  -4185.7098  2p  -3761.8688  3s   -796.3161  3p   -656.2901
       3d   -438.9200  4s   -116.1894  4p    -74.0067
  34-  1s -27852.4455  2s  -4185.7098  2p  -3761.8688  3s   -796.3161  3p   -656.2902
       3d   -438.9201  4s   -116.1894  4p    -74.0068
  35-  1s -27852.3838  2s  -4185.6477  2p  -3761.8064  3s   -796.2604  3p   -656.2344
       3d   -438.8636  4s   -116.1471  4p    -73.9663
  36-  1s -27852.3838  2s  -4185.6477  2p  -3761.8064  3s   -796.2604  3p   -656.2344
       3d   -438.8635  4s   -116.1470  4p    -73.9663
  37-  1s -27852.4455  2s  -4185.7098  2p  -3761.8688  3s   -796.3161  3p   -656.2902
       3d   -438.9201  4s   -116.1894  4p    -74.0068
  38-  1s -27852.4455  2s  -4185.7098  2p  -3761.8688  3s   -796.3161  3p   -656.2901
       3d   -438.9200  4s   -116.1894  4p    -74.0067
  39-  1s -27852.4455  2s  -4185.7098  2p  -3761.8688  3s   -796.3161  3p   -656.2902
       3d   -438.9201  4s   -116.1894  4p    -74.0068
  40-  1s -27852.4455  2s  -4185.7098  2p  -3761.8688  3s   -796.3161  3p   -656.2902
       3d   -438.9201  4s   -116.1894  4p    -74.0068
```

The ground state in LAK, on a 3×3×3 mesh, where the highest filled level is at 4.1414 and the lowest empty one at 6.1019 eV. Its core levels, by atom, are:

```
       N       E                     dE             d eps       ncg     rms          rms(c)
DAV:  19     0.268972499349E+03    0.70683E-05   -0.22612E-06  1112   0.325E-02
   1 F= 0.26897250E+03 E0= 0.26897250E+03  d E =-.104381E-10

the core state eigenenergies are
   1-  1s   -513.2512
   2-  1s   -513.2512
   3-  1s   -513.2512
   4-  1s   -513.2512
   5-  1s   -513.2512
   6-  1s   -513.2512
   7-  1s   -513.2511
   8-  1s   -513.2512
   9-  1s   -513.2511
  10-  1s   -513.2511
  11-  1s   -513.2512
  12-  1s   -513.2512
  13-  1s   -513.2511
  14-  1s   -513.2512
  15-  1s   -513.2512
  16-  1s   -513.2511
  17-  1s   -513.2512
  18-  1s   -513.2511
  19-  1s   -513.2512
  20-  1s   -513.2512
  21-  1s   -513.2511
  22-  1s   -513.2512
  23-  1s   -513.2511
  24-  1s   -513.2512
  25-  1s -27874.0480  2s  -4197.4530  2p  -3774.6967  3s   -800.7670  3p   -660.8105
       3d   -443.8394  4s   -117.9304  4p    -75.6409
  26-  1s -27874.0480  2s  -4197.4530  2p  -3774.6967  3s   -800.7670  3p   -660.8105
       3d   -443.8394  4s   -117.9304  4p    -75.6409
  27-  1s -27873.9988  2s  -4197.4031  2p  -3774.6467  3s   -800.7206  3p   -660.7640
       3d   -443.7925  4s   -117.8926  4p    -75.6047
  28-  1s -27873.9988  2s  -4197.4031  2p  -3774.6467  3s   -800.7206  3p   -660.7640
       3d   -443.7925  4s   -117.8926  4p    -75.6047
  29-  1s -27874.0479  2s  -4197.4529  2p  -3774.6967  3s   -800.7670  3p   -660.8104
       3d   -443.8393  4s   -117.9304  4p    -75.6409
  30-  1s -27874.0479  2s  -4197.4529  2p  -3774.6967  3s   -800.7670  3p   -660.8104
       3d   -443.8393  4s   -117.9304  4p    -75.6409
  31-  1s -27874.0479  2s  -4197.4529  2p  -3774.6967  3s   -800.7670  3p   -660.8104
       3d   -443.8393  4s   -117.9304  4p    -75.6409
  32-  1s -27874.0479  2s  -4197.4529  2p  -3774.6967  3s   -800.7670  3p   -660.8104
       3d   -443.8393  4s   -117.9304  4p    -75.6409
  33-  1s -27874.0479  2s  -4197.4529  2p  -3774.6967  3s   -800.7670  3p   -660.8104
       3d   -443.8393  4s   -117.9304  4p    -75.6409
  34-  1s -27874.0480  2s  -4197.4530  2p  -3774.6968  3s   -800.7671  3p   -660.8105
       3d   -443.8394  4s   -117.9304  4p    -75.6409
  35-  1s -27873.9989  2s  -4197.4032  2p  -3774.6468  3s   -800.7207  3p   -660.7641
       3d   -443.7926  4s   -117.8927  4p    -75.6048
  36-  1s -27873.9989  2s  -4197.4031  2p  -3774.6467  3s   -800.7206  3p   -660.7640
       3d   -443.7925  4s   -117.8926  4p    -75.6047
  37-  1s -27874.0480  2s  -4197.4530  2p  -3774.6968  3s   -800.7671  3p   -660.8105
       3d   -443.8394  4s   -117.9304  4p    -75.6409
  38-  1s -27874.0479  2s  -4197.4529  2p  -3774.6967  3s   -800.7670  3p   -660.8104
       3d   -443.8393  4s   -117.9304  4p    -75.6409
  39-  1s -27874.0480  2s  -4197.4530  2p  -3774.6968  3s   -800.7671  3p   -660.8105
       3d   -443.8394  4s   -117.9304  4p    -75.6409
  40-  1s -27874.0480  2s  -4197.4530  2p  -3774.6968  3s   -800.7671  3p   -660.8105
       3d   -443.8394  4s   -117.9304  4p    -75.6409
```

A level's depth is the highest filled level less its own energy:

| Site | Shell | Depth in r²SCAN (eV) | Depth in LAK (eV) |
| --- | --- | --- | --- |
| O1 | 1s | 516.856 | 517.393 |
| In1 | 3d | 442.846 | 447.981 |
| In2 | 3d | 442.789 | 447.934 |

Its holes are made in a supercell of 40 atoms, in which a hole's images lie at least 8.8 Å away. The electron leaves the cell, whose charge a uniform background cancels.

The charge's images are screened by the electrons' permittivity, which r²SCAN gives, for independent particles and at zero frequency, as:

```
  frequency dependent      REAL DIELECTRIC FUNCTION (independent particle, no local field effects) density-density
     E(ev)        X           Y           Z          XY          YZ          ZX
  --------------------------------------------------------------------------------------------------------------
    0.000000    3.996825    3.996825    3.996825   -0.000000    0.000000    0.000000
```

With it, Ewald's sum for a point charge in this supercell gives 0.647 eV, which the images have taken off the hole's energy and is added back.

A hole in O1's 1s shell, on a 3×3×3 mesh. The settings with the hole are below, and then the last cycles without it and with it.

```
ENCUT = 450
LREAL = Auto
NBANDS = 104
ISMEAR = 0
SIGMA = 0.03
METAGGA = R2SCAN
ICORELEVEL = 2
CLNT = 1
CLN = 1
CLL = 0
CLZ = 1
NELECT = 192.0

       N       E                     dE             d eps       ncg     rms          rms(c)
DAV:   8    -0.579861690730E+03    0.33741E-04   -0.46635E-04  3776   0.816E-02    0.215E-02
DAV:   9    -0.579861694487E+03   -0.37569E-05   -0.16785E-05  1792   0.255E-02
   1 F= -.57986169E+03 E0= -.57986169E+03  d E =-.182233E-16
the core state eigenenergies are
   1-  1s   -513.7483

       N       E                     dE             d eps       ncg     rms          rms(c)
DAV:  12    -0.712011487010E+03    0.43717E-04   -0.72893E-04  3680   0.120E-01    0.541E-02
DAV:  13    -0.712011469490E+03    0.17520E-04   -0.10951E-04  2232   0.468E-02
   1 F= -.71201147E+03 E0= -.71201147E+03  d E =-.294820E-16
```

VASP's list of core levels for the supercell without the hole has it at -513.7483 eV. So the hole adds (-712.011) − (-579.862) + (-513.748) + 0.647 = -645.251 eV to the level's depth.

A hole in In2's 3d shell, on a 3×3×3 mesh. The settings with the hole are below, and then the last cycles without it and with it.

```
ENCUT = 450
LREAL = Auto
NBANDS = 109
ISMEAR = 0
SIGMA = 0.03
NELECT = 202.0
METAGGA = R2SCAN
ICORELEVEL = 2
CLNT = 2
CLN = 3
CLL = 2
CLZ = 1

       N       E                     dE             d eps       ncg     rms          rms(c)
DAV:   6    -0.579883834590E+03    0.18585E-04   -0.44041E-04  1811   0.258E-01    0.494E-02
DAV:   7    -0.579883847757E+03   -0.13167E-04   -0.25923E-05   840   0.742E-02
   1 F= -.57988385E+03 E0= -.57988385E+03  d E =-.338984E-12
the core state eigenenergies are
  25-  1s -27853.0819  2s  -4186.3487  2p  -3762.5067  3s   -796.9709  3p   -656.9448
       3d   -439.5731  4s   -116.8702  4p    -74.6901

       N       E                     dE             d eps       ncg     rms          rms(c)
DAV:  12    -0.804017409983E+03    0.33344E-03   -0.99250E-04  2176   0.201E-01    0.135E-01
DAV:  13    -0.804017396352E+03    0.13631E-04   -0.31085E-04  1640   0.280E-01
   1 F= -.80401740E+03 E0= -.80401740E+03  d E =-.466198E-21
```

VASP's list of core levels for the supercell without the hole has it at -439.5731 eV. So the hole adds (-804.017) − (-579.884) + (-439.573) + 0.647 = -663.060 eV to the level's depth.

| Site | Depth (eV) | Hole taken from | What it adds (eV) | Sum (eV) |
| --- | --- | --- | --- | --- |
| O1 | 516.856 | O1 | -645.251 | -128.395 |
| In1 | 442.846 | In2 | -663.060 | -220.214 |
| In2 | 442.789 | In2 | -663.060 | -220.270 |

### Cu, a competing phase

Within 0.02 Å its space group is Fm-3m, and its cell of 1 atom has these vectors in Å, which fix x, y and z: a₁ = (0.0000, 1.7804, 1.7804); a₂ = (1.7804, 0.0000, 1.7804); a₃ = (1.7804, 1.7804, 0.0000). Each atom's number in VASP's tables for this cell (a supercell has its own), its site and its fractional coordinates are:

```
  1 Cu1   0.00000 0.00000 0.00000
```

| Site | Atoms in the cell | Neighbours (within 1.2 times either atom's nearest, as they are or scaled by covalent radii, with no atom but hydrogen between; a cation among anions lists only those) |
| --- | --- | --- |
| Cu1 | 1 | 12 Cu at 2.52 Å |

The ground state in r²SCAN, on a 16×16×16 mesh, where the Fermi level is at 5.5968 eV. Its core levels, by atom, are:

```
       N       E                     dE             d eps       ncg     rms          rms(c)
DAV:   9    -0.108625077165E+02   -0.21655E-07   -0.11671E-08  2360   0.127E-03
   1 F= -.10862508E+02 E0= -.10861755E+02  d E =-.150612E-02

the core state eigenenergies are
   1-  1s  -8904.7186  2s  -1075.1673  2p   -930.8208  3s   -114.9570  3p    -71.5556
```

The ground state in LAK, on a 16×16×16 mesh, where the Fermi level is at 6.0669 eV. Its core levels, by atom, are:

```
       N       E                     dE             d eps       ncg     rms          rms(c)
DAV:  12     0.114096755905E+02   -0.12436E-06   -0.13374E-09  2192   0.582E-04
   1 F= 0.11409676E+02 E0= 0.11410452E+02  d E =-.155293E-02

the core state eigenenergies are
   1-  1s  -8915.4842  2s  -1079.9106  2p   -936.2799  3s   -117.1429  3p    -73.3713
```

A level's depth is the Fermi level less its own energy:

| Site | Shell | Depth in r²SCAN (eV) | Depth in LAK (eV) |
| --- | --- | --- | --- |
| Cu1 | 2p | 936.418 | 942.347 |

Its holes are made in a supercell of 27 atoms, in which a hole's images lie at least 7.6 Å away. It has no gap, so the electron stays in the cell, at the Fermi level.

A hole in Cu1's 2p shell, on a 5×5×5 mesh. The settings with the hole are below, and then the last cycles without it and with it.

```
ENCUT = 450
LREAL = Auto
NBANDS = 161
ISMEAR = 0
SIGMA = 0.1
METAGGA = R2SCAN
ICORELEVEL = 2
CLNT = 1
CLN = 2
CLL = 1
CLZ = 1
NELECT = 298.0

       N       E                     dE             d eps       ncg     rms          rms(c)
DAV:  11    -0.292222720376E+03    0.23418E-05   -0.28841E-04  6286   0.191E-01    0.461E-02
DAV:  12    -0.292222712070E+03    0.83057E-05   -0.53605E-05  3448   0.538E-02
   1 F= -.29222271E+03 E0= -.29220093E+03  d E =-.435569E-01
the core state eigenenergies are
   1-  1s  -8902.4910  2s  -1072.9390  2p   -928.5927  3s   -112.7232  3p    -69.3216

       N       E                     dE             d eps       ncg     rms          rms(c)
DAV:  16    -0.558544279796E+03    0.29978E-04   -0.88286E-06  3226   0.216E-02    0.413E-02
DAV:  17    -0.558544306570E+03   -0.26773E-04   -0.30541E-06  3219   0.135E-02
   1 F= -.55854431E+03 E0= -.55851766E+03  d E =-.532960E-01
```

VASP's list of core levels for the supercell without the hole has it at -928.5927 eV, and that run has its Fermi level at 7.9532 eV. So the hole adds (-558.518) − (-292.201) + (-928.593) − (7.953) = -1202.863 eV to the level's depth.

| Site | Depth (eV) | Hole taken from | What it adds (eV) | Sum (eV) |
| --- | --- | --- | --- | --- |
| Cu1 | 936.418 | Cu1 | -1202.863 | -266.445 |

### Ag, a competing phase

Within 0.02 Å its space group is Fm-3m, and its cell of 1 atom has these vectors in Å, which fix x, y and z: a₁ = (0.0000, 2.0382, 2.0382); a₂ = (2.0382, 0.0000, 2.0382); a₃ = (2.0382, 2.0382, 0.0000). Each atom's number in VASP's tables for this cell (a supercell has its own), its site and its fractional coordinates are:

```
  1 Ag1   0.50000 0.50000 0.50000
```

| Site | Atoms in the cell | Neighbours (within 1.2 times either atom's nearest, as they are or scaled by covalent radii, with no atom but hydrogen between; a cation among anions lists only those) |
| --- | --- | --- |
| Ag1 | 1 | 12 Ag at 2.88 Å |

The ground state in r²SCAN, on a 14×14×14 mesh, where the Fermi level is at 7.2591 eV. Its core levels, by atom, are:

```
       N       E                     dE             d eps       ncg     rms          rms(c)
DAV:   9    -0.192454027454E+02    0.10417E-07   -0.12926E-08  2050   0.247E-03
   1 F= -.19245403E+02 E0= -.19244593E+02  d E =-.161924E-02

the core state eigenenergies are
   1-  1s -25425.2666  2s  -3758.7712  2p  -3376.4386  3s   -691.4762  3p   -564.6449
       3d   -364.5905
```

The ground state in LAK, on a 14×14×14 mesh, where the Fermi level is at 7.8200 eV. Its core levels, by atom, are:

```
       N       E                     dE             d eps       ncg     rms          rms(c)
DAV:   9     0.293468194097E+02    0.10500E-07   -0.53004E-08  2050   0.450E-03
   1 F= 0.29346819E+02 E0= 0.29347677E+02  d E =-.171577E-02

the core state eigenenergies are
   1-  1s -25446.1868  2s  -3770.0643  2p  -3388.7871  3s   -695.7918  3p   -568.9740
       3d   -369.1701
```

A level's depth is the Fermi level less its own energy:

| Site | Shell | Depth in r²SCAN (eV) | Depth in LAK (eV) |
| --- | --- | --- | --- |
| Ag1 | 3d | 371.850 | 376.990 |

Its holes are made in a supercell of 27 atoms, in which a hole's images lie at least 8.6 Å away. It has no gap, so the electron stays in the cell, at the Fermi level.

A hole in Ag1's 3d shell, on a 5×5×5 mesh. The settings with the hole are below, and then the last cycles without it and with it.

```
ENCUT = 450
LREAL = Auto
NBANDS = 165
ISMEAR = 0
SIGMA = 0.1
NELECT = 306.0
METAGGA = R2SCAN
ICORELEVEL = 2
CLNT = 1
CLN = 3
CLL = 2
CLZ = 1

       N       E                     dE             d eps       ncg     rms          rms(c)
DAV:   5    -0.574399924427E+03   -0.13233E-03   -0.10876E-03  7638   0.151E-01    0.162E-02
DAV:   6    -0.574399933184E+03   -0.87566E-05   -0.26106E-05  3689   0.309E-02
   1 F= -.57439993E+03 E0= -.57437677E+03  d E =-.463259E-01
the core state eigenenergies are
   1-  1s -25423.9433  2s  -3757.4801  2p  -3375.1428  3s   -690.2412  3p   -563.4098
       3d   -363.3511

       N       E                     dE             d eps       ncg     rms          rms(c)
DAV:  10    -0.997259953323E+03   -0.60398E-04   -0.10584E-04  4216   0.475E-02    0.255E-02
DAV:  11    -0.997259958418E+03   -0.50955E-05   -0.34777E-05  3906   0.451E-02
   1 F= -.99725996E+03 E0= -.99722874E+03  d E =-.624422E-01
```

VASP's list of core levels for the supercell without the hole has it at -363.3511 eV, and that run has its Fermi level at 8.5966 eV. So the hole adds (-997.229) − (-574.377) + (-363.351) − (8.597) = -794.800 eV to the level's depth.

| Site | Depth (eV) | Hole taken from | What it adds (eV) | Sum (eV) |
| --- | --- | --- | --- | --- |
| Ag1 | 371.850 | Ag1 | -794.800 | -422.950 |

### Shifts

The mean of Li's sums in Na3LiSn2O6, weighted by atoms, is 6.423 eV. So Li1's line lies at 8.201 − (6.423) = +1.78 eV from it. The column without the hole is the same difference of the depths alone, and the error bar is how much that changes in LAK.

| Element | Reference | Mean of its sums (eV) |
| --- | --- | --- |
| Li | Na3LiSn2O6 | 6.423 |
| O | Na3LiSn2O6 | -128.515 |
| Na | Na3LiSn2O6 | -183.866 |
| S | InCuS2 | -58.837 |
| Cu | InCuS2 | -267.026 |
| Ag | Ag | -422.950 |
| In | InCuS2 | -217.899 |
| Sn | Na3LiSn2O6 | -248.915 |

| Line | Phase | Site | Atoms | Reference | Shift (eV) | That shell's level, without the hole (eV) | Own hole |
| --- | --- | --- | --- | --- | --- | --- | --- |
| Li 1s | F1-1 | Li1 | 1 | Na3LiSn2O6 | +1.78 ± 0.12 | +2.41 | yes |
| Li 1s | F1-1 | Li2 | 1 | Na3LiSn2O6 | +1.62 ± 0.10 | +2.25 | yes |
| Li 1s | F1-1 | Li3 | 1 | Na3LiSn2O6 | +1.82 ± 0.05 | +2.27 | yes |
| Li 1s | Li2SnO3 | Li1 | 2 | Na3LiSn2O6 | -0.08 ± 0.01 | +0.07 | yes |
| Li 1s | Li2SnO3 | Li2 | 2 | Na3LiSn2O6 | -0.09 ± 0.01 | +0.06 | yes |
| O 1s | F1-1 | O1 | 1 | Na3LiSn2O6 | +2.41 ± 0.11 | +3.13 | no |
| O 1s | F1-1 | O2 | 1 | Na3LiSn2O6 | +2.63 ± 0.13 | +3.31 | yes |
| O 1s | F1-1 | O3 | 1 | Na3LiSn2O6 | +2.34 ± 0.12 | +3.06 | no |
| O 1s | F1-1 | O4 | 1 | Na3LiSn2O6 | +2.52 ± 0.12 | +3.08 | yes |
| O 1s | F1-1 | O5 | 1 | Na3LiSn2O6 | +2.10 ± 0.11 | +2.72 | yes |
| O 1s | F1-1 | O6 | 1 | Na3LiSn2O6 | +2.04 ± 0.14 | +2.47 | no |
| O 1s | F1-1 | O7 | 1 | Na3LiSn2O6 | +2.00 ± 0.16 | +2.43 | no |
| O 1s | F1-1 | O8 | 1 | Na3LiSn2O6 | +1.97 ± 0.15 | +2.40 | no |
| O 1s | F1-1 | O9 | 1 | Na3LiSn2O6 | +1.93 ± 0.16 | +2.36 | yes |
| O 1s | F1-1 | O10 | 1 | Na3LiSn2O6 | +2.67 ± 0.11 | +3.47 | yes |
| O 1s | F1-1 | O11 | 1 | Na3LiSn2O6 | +2.55 ± 0.15 | +3.25 | yes |
| O 1s | F1-1 | O12 | 1 | Na3LiSn2O6 | +2.32 ± 0.12 | +3.03 | yes |
| O 1s | Na3LiSn2O6 | O1 | 4 | Na3LiSn2O6 | -0.01 ± <0.01 | -0.01 | yes |
| O 1s | Na3LiSn2O6 | O2 | 2 | Na3LiSn2O6 | +0.01 ± <0.01 | +0.01 | no |
| O 1s | Li2SnO3 | O1 | 2 | Na3LiSn2O6 | +0.35 ± 0.02 | +0.24 | yes |
| O 1s | Li2SnO3 | O2 | 4 | Na3LiSn2O6 | +0.36 ± 0.02 | +0.25 | no |
| O 1s | SnO2 | O1 | 4 | Na3LiSn2O6 | +0.79 ± 0.03 | +0.92 | yes |
| O 1s | In2O3 | O1 | 24 | Na3LiSn2O6 | +0.12 ± 0.08 | +0.62 | yes |
| Na 1s | F1-1 | Na1 | 1 | Na3LiSn2O6 | +2.83 ± 0.16 | +3.35 | yes |
| Na 1s | F1-1 | Na2 | 1 | Na3LiSn2O6 | +2.79 ± 0.10 | +3.18 | yes |
| Na 1s | Na3LiSn2O6 | Na1 | 2 | Na3LiSn2O6 | +0.01 ± <0.01 | +0.01 | no |
| Na 1s | Na3LiSn2O6 | Na2 | 1 | Na3LiSn2O6 | -0.01 ± <0.01 | -0.01 | yes |
| S 2p | F1-1 | S1 | 1 | InCuS2 | -0.24 ± 0.06 | -0.30 | yes |
| S 2p | F1-1 | S2 | 1 | InCuS2 | -0.73 ± 0.06 | -0.83 | yes |
| Cu 2p | F1-1 | Cu1 | 1 | InCuS2 | +0.41 ± 0.14 | +0.46 | yes |
| Cu 2p | F1-1 | Cu2 | 1 | InCuS2 | +0.42 ± 0.15 | +0.37 | yes |
| Cu 2p | F1-1 | Cu3 | 1 | InCuS2 | +0.11 ± 0.13 | +0.16 | yes |
| Cu 2p | Cu | Cu1 | 1 | InCuS2 | +0.58 ± 0.15 | +1.49 | yes |
| Ag 3d | F1-1 | Ag1 | 1 | Ag | +0.12 ± 0.07 | -0.53 | yes |
| Ag 3d | F1-1 | Ag2 | 1 | Ag | +0.33 ± 0.05 | -0.33 | yes |
| In 3d | F1-1 | In1 | 1 | InCuS2 | -0.44 ± 0.01 | -0.48 | yes |
| In 3d | F1-1 | In2 | 1 | InCuS2 | +0.37 ± 0.04 | -0.24 | yes |
| In 3d | In2O3 | In1 | 12 | InCuS2 | -2.31 ± 0.12 | -3.40 | no |
| In 3d | In2O3 | In2 | 4 | InCuS2 | -2.37 ± 0.11 | -3.45 | yes |
| Sn 3d | F1-1 | Sn1 | 1 | Na3LiSn2O6 | +2.23 ± 0.15 | +2.69 | yes |
| Sn 3d | F1-1 | Sn2 | 1 | Na3LiSn2O6 | +2.19 ± 0.15 | +2.65 | yes |
| Sn 3d | F1-1 | Sn3 | 1 | Na3LiSn2O6 | +2.09 ± 0.16 | +2.52 | yes |
| Sn 3d | F1-1 | Sn4 | 1 | Na3LiSn2O6 | +2.23 ± 0.16 | +2.68 | no |
| Sn 3d | Li2SnO3 | Sn1 | 2 | Na3LiSn2O6 | +0.23 ± 0.01 | +0.30 | yes |
| Sn 3d | SnO2 | Sn1 | 2 | Na3LiSn2O6 | +0.66 ± 0.01 | +0.78 | yes |

The spacing of two elements' lines needs no valence top, and no correction for images while both holes stay compact, so its change from a competing phase is the surer mark. Its error bar is how much the same change, taken from the depths alone, differs in LAK.

| Lines | Phase | Competing phase | Difference of the mean sums (eV) | The same in the competing phase (eV) | Change (eV) |
| --- | --- | --- | --- | --- | --- |
| O 1s − Li 1s | F1-1 | Na3LiSn2O6 | -134.388 | -134.939 | +0.55 ± 0.04 |
| O 1s − Li 1s | F1-1 | Li2SnO3 | -134.388 | -134.497 | +0.11 ± 0.07 |
| Na 1s − Li 1s | F1-1 | Na3LiSn2O6 | -189.218 | -190.289 | +1.07 ± 0.04 |
| Sn 3d − Li 1s | F1-1 | Na3LiSn2O6 | -254.895 | -255.338 | +0.44 ± 0.06 |
| Sn 3d − Li 1s | F1-1 | Li2SnO3 | -254.895 | -255.027 | +0.13 ± 0.08 |
| Na 1s − O 1s | F1-1 | Na3LiSn2O6 | -54.830 | -55.351 | +0.52 ± <0.01 |
| In 3d − O 1s | F1-1 | In2O3 | -91.706 | -91.833 | +0.13 ± 0.07 |
| Sn 3d − O 1s | F1-1 | Na3LiSn2O6 | -120.507 | -120.399 | -0.11 ± 0.02 |
| Sn 3d − O 1s | F1-1 | Li2SnO3 | -120.507 | -120.529 | +0.02 ± 0.01 |
| Sn 3d − O 1s | F1-1 | SnO2 | -120.507 | -120.521 | +0.01 ± 0.01 |
| Sn 3d − Na 1s | F1-1 | Na3LiSn2O6 | -65.677 | -65.049 | -0.63 ± 0.02 |
| Cu 2p − S 2p | F1-1 | InCuS2 | -207.387 | -208.189 | +0.80 ± 0.08 |
| In 3d − S 2p | F1-1 | InCuS2 | -158.605 | -159.062 | +0.46 ± 0.03 |
| In 3d − Cu 2p | F1-1 | InCuS2 | 48.782 | 49.127 | -0.34 ± 0.11 |

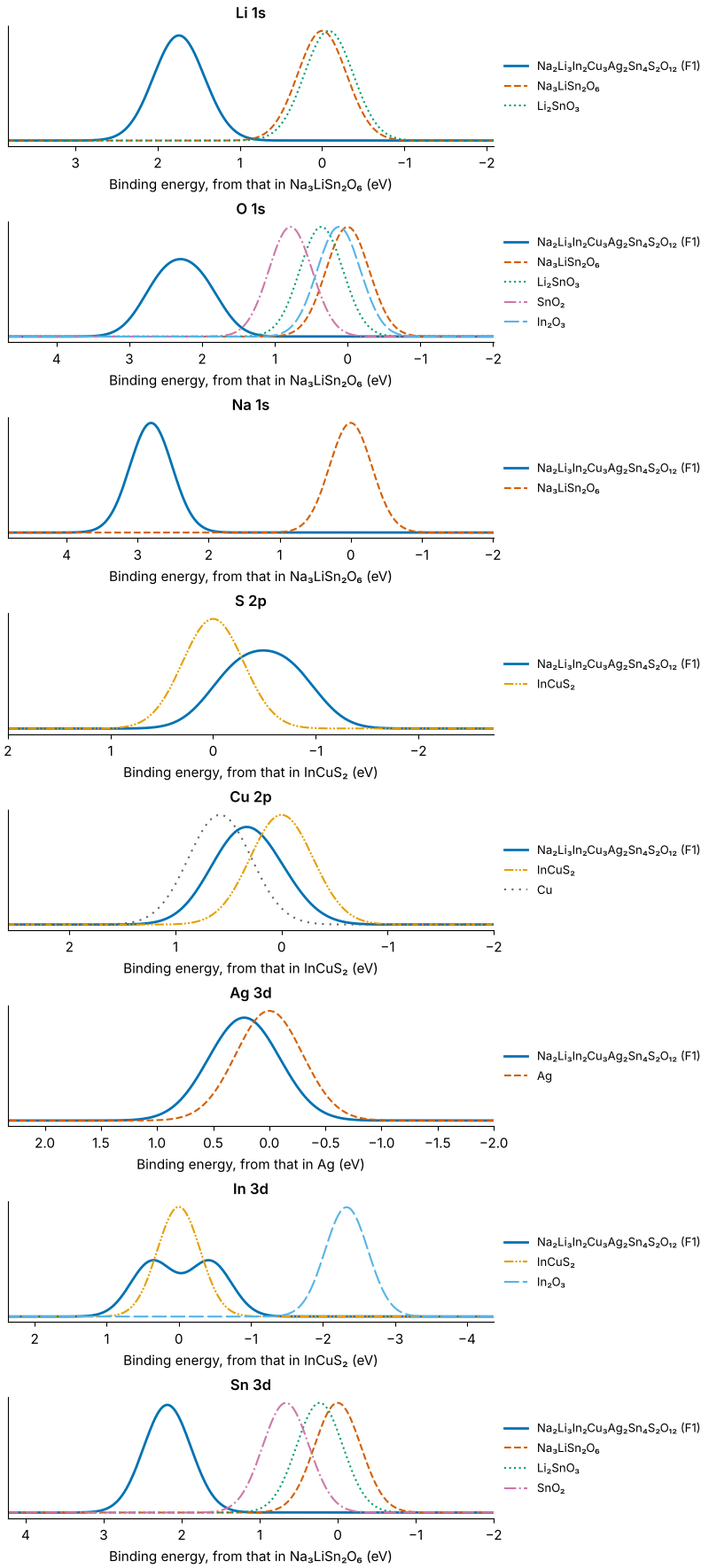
The core-level photoemission lines of Na2Li3In2Cu3Ag2Sn4S2O12 (F1) and of its competing phases, with a core hole, in r²SCAN. Each crystal's energies are counted from its own valence top, or Fermi level if it has no gap, so unless both are metals, an offset between two crystals' lines includes the difference between those zeros. Each panel's zero is the mean line of the phase that its axis names. Lines are drawn 0.7 eV wide, without spin–orbit partners or satellites.

### Wall times

Each is the whole time from the start to the converged result. Like runs can differ several times over from one machine to another.

```
VASP, r²SCAN, core levels, Na2Li3In2Cu3Ag2Sn4S2O12 (F1-1), 30 atoms, 500 eV, 5×3×3 k-points: 14.8 min on 16 virtual CPU cores (AMD EPYC)
VASP, LAK, core levels, Na2Li3In2Cu3Ag2Sn4S2O12 (F1-1), 30 atoms, 500 eV, 5×3×3 k-points: 10.0 min on 16 virtual CPU cores (AMD EPYC)
VASP, r²SCAN, permittivity, Na2Li3In2Cu3Ag2Sn4S2O12 (F1-1), 30 atoms, 450 eV, 6×4×4 k-points: 14.7 min on 16 virtual CPU cores (AMD EPYC)
VASP, r²SCAN, ground state, a hole in Li1's 1s and its K edge, Na2Li3In2Cu3Ag2Sn4S2O12 (F1-1), 60 atoms, 450 eV, 3×3×3 k-points, then 656 bands on 3×3×3: 17.0 min on 16 virtual CPU cores (AMD EPYC)
VASP, r²SCAN, ground state, a hole in Li2's 1s and its K edge, Na2Li3In2Cu3Ag2Sn4S2O12 (F1-1), 60 atoms, 450 eV, 3×3×3 k-points, then 656 bands on 3×3×3: 17.3 min on 16 virtual CPU cores (AMD EPYC)
VASP, r²SCAN, ground state, a hole in Li3's 1s and its K edge, Na2Li3In2Cu3Ag2Sn4S2O12 (F1-1), 60 atoms, 450 eV, 3×3×3 k-points, then 656 bands on 3×3×3: 18.9 min on 16 virtual CPU cores (AMD EPYC)
VASP, r²SCAN, ground state, a hole in O2's 1s and its K edge, Na2Li3In2Cu3Ag2Sn4S2O12 (F1-1), 60 atoms, 450 eV, 3×3×3 k-points, then 656 bands on 3×3×3: 15.4 min on 16 virtual CPU cores (AMD EPYC)
VASP, r²SCAN, ground state, a hole in O4's 1s and its K edge, Na2Li3In2Cu3Ag2Sn4S2O12 (F1-1), 60 atoms, 450 eV, 3×3×3 k-points, then 656 bands on 3×3×3: 14.7 min on 16 virtual CPU cores (AMD EPYC)
VASP, r²SCAN, ground state, a hole in O5's 1s and its K edge, Na2Li3In2Cu3Ag2Sn4S2O12 (F1-1), 60 atoms, 450 eV, 3×3×3 k-points, then 656 bands on 3×3×3: 19.7 min on 16 virtual CPU cores (AMD EPYC)
VASP, r²SCAN, ground state, a hole in O9's 1s and its K edge, Na2Li3In2Cu3Ag2Sn4S2O12 (F1-1), 60 atoms, 450 eV, 3×3×3 k-points, then 656 bands on 3×3×3: 18.2 min on 16 virtual CPU cores (AMD EPYC)
VASP, r²SCAN, ground state, a hole in O10's 1s and its K edge, Na2Li3In2Cu3Ag2Sn4S2O12 (F1-1), 60 atoms, 450 eV, 3×3×3 k-points, then 656 bands on 3×3×3: 20.4 min on 16 virtual CPU cores (AMD EPYC)
VASP, r²SCAN, ground state, a hole in O11's 1s and its K edge, Na2Li3In2Cu3Ag2Sn4S2O12 (F1-1), 60 atoms, 450 eV, 3×3×3 k-points, then 656 bands on 3×3×3: 16.7 min on 16 virtual CPU cores (AMD EPYC)
VASP, r²SCAN, ground state, a hole in O12's 1s and its K edge, Na2Li3In2Cu3Ag2Sn4S2O12 (F1-1), 60 atoms, 450 eV, 3×3×3 k-points, then 656 bands on 3×3×3: 18.4 min on 16 virtual CPU cores (AMD EPYC)
VASP, r²SCAN, ground state, a hole in Na1's 1s and its K edge, Na2Li3In2Cu3Ag2Sn4S2O12 (F1-1), 60 atoms, 450 eV, 3×3×3 k-points, then 656 bands on 3×3×3: 21.2 min on 16 virtual CPU cores (AMD EPYC)
VASP, r²SCAN, ground state, a hole in Na2's 1s and its K edge, Na2Li3In2Cu3Ag2Sn4S2O12 (F1-1), 60 atoms, 450 eV, 3×3×3 k-points, then 656 bands on 3×3×3: 28.0 min on 16 virtual CPU cores (AMD EPYC)
VASP, r²SCAN, ground state and a hole in S1's 2p, Na2Li3In2Cu3Ag2Sn4S2O12 (F1-1), 60 atoms, 450 eV, 3×3×3 k-points: 8.3 min on 16 virtual CPU cores (AMD EPYC)
VASP, r²SCAN, ground state and a hole in S2's 2p, Na2Li3In2Cu3Ag2Sn4S2O12 (F1-1), 60 atoms, 450 eV, 3×3×3 k-points: 7.8 min on 16 virtual CPU cores (AMD EPYC)
VASP, r²SCAN, ground state and a hole in Cu1's 2p, Na2Li3In2Cu3Ag2Sn4S2O12 (F1-1), 60 atoms, 450 eV, 3×3×3 k-points: 23.0 min on 16 virtual CPU cores (AMD EPYC)
VASP, r²SCAN, ground state and a hole in Cu2's 2p, Na2Li3In2Cu3Ag2Sn4S2O12 (F1-1), 60 atoms, 450 eV, 3×3×3 k-points: 11.6 min on 16 virtual CPU cores (AMD EPYC)
VASP, r²SCAN, ground state and a hole in Cu3's 2p, Na2Li3In2Cu3Ag2Sn4S2O12 (F1-1), 60 atoms, 450 eV, 3×3×3 k-points: 10.7 min on 16 virtual CPU cores (AMD EPYC)
VASP, r²SCAN, ground state and a hole in Ag1's 3d, Na2Li3In2Cu3Ag2Sn4S2O12 (F1-1), 60 atoms, 450 eV, 3×3×3 k-points: 13.3 min on 16 virtual CPU cores (AMD EPYC)
VASP, r²SCAN, ground state and a hole in Ag2's 3d, Na2Li3In2Cu3Ag2Sn4S2O12 (F1-1), 60 atoms, 450 eV, 3×3×3 k-points: 8.8 min on 16 virtual CPU cores (AMD EPYC)
VASP, r²SCAN, ground state and a hole in In1's 3d, Na2Li3In2Cu3Ag2Sn4S2O12 (F1-1), 60 atoms, 450 eV, 3×3×3 k-points: 11.1 min on 16 virtual CPU cores (AMD EPYC)
VASP, r²SCAN, ground state and a hole in In2's 3d, Na2Li3In2Cu3Ag2Sn4S2O12 (F1-1), 60 atoms, 450 eV, 3×3×3 k-points: 11.3 min on 16 virtual CPU cores (AMD EPYC)
VASP, r²SCAN, ground state and a hole in Sn1's 3d, Na2Li3In2Cu3Ag2Sn4S2O12 (F1-1), 60 atoms, 450 eV, 3×3×3 k-points: 11.3 min on 16 virtual CPU cores (AMD EPYC)
VASP, r²SCAN, ground state and a hole in Sn2's 3d, Na2Li3In2Cu3Ag2Sn4S2O12 (F1-1), 60 atoms, 450 eV, 3×3×3 k-points: 9.7 min on 16 virtual CPU cores (AMD EPYC)
VASP, r²SCAN, ground state and a hole in Sn3's 3d, Na2Li3In2Cu3Ag2Sn4S2O12 (F1-1), 60 atoms, 450 eV, 3×3×3 k-points: 16.9 min on 16 virtual CPU cores (AMD EPYC)
VASP, r²SCAN, core levels, Na3LiSn2O6, 12 atoms, 500 eV, 5×5×5 k-points: 1.6 min on 16 virtual CPU cores (AMD EPYC)
VASP, LAK, core levels, Na3LiSn2O6, 12 atoms, 500 eV, 5×5×5 k-points: 2.7 min on 16 virtual CPU cores (AMD EPYC)
VASP, r²SCAN, permittivity, Na3LiSn2O6, 12 atoms, 450 eV, 5×5×4 k-points: 0.98 min on 16 virtual CPU cores (Intel(R) Xeon(R) Processor @ 2.80GHz)
VASP, r²SCAN, ground state, a hole in Li1's 1s and its K edge, Na3LiSn2O6, 48 atoms, 450 eV, 3×3×2 k-points, then 416 bands on 4×4×3: 13.2 min on 16 virtual CPU cores (Intel(R) Xeon(R) Processor)
VASP, r²SCAN, ground state, a hole in O1's 1s and its K edge, Na3LiSn2O6, 48 atoms, 450 eV, 3×3×2 k-points, then 416 bands on 4×4×3: 6.0 min on 16 virtual CPU cores (AMD EPYC)
VASP, r²SCAN, ground state, a hole in Na2's 1s and its K edge, Na3LiSn2O6, 48 atoms, 450 eV, 3×3×2 k-points, then 416 bands on 4×4×3: 10.1 min on 16 virtual CPU cores (AMD EPYC)
VASP, r²SCAN, ground state and a hole in Sn1's 3d, Na3LiSn2O6, 48 atoms, 450 eV, 3×3×2 k-points: 3.2 min on 16 virtual CPU cores (AMD EPYC)
VASP, r²SCAN, core levels, Li2SnO3, 12 atoms, 500 eV, 6×6×5 k-points: 1.0 min on 16 virtual CPU cores (AMD EPYC)
VASP, LAK, core levels, Li2SnO3, 12 atoms, 500 eV, 6×6×5 k-points: 1.4 min on 16 virtual CPU cores (AMD EPYC)
VASP, r²SCAN, permittivity, Li2SnO3, 12 atoms, 450 eV, 5×5×4 k-points: 0.58 min on 16 virtual CPU cores (AMD EPYC)
VASP, r²SCAN, ground state, a hole in Li1's 1s and its K edge, Li2SnO3, 60 atoms, 450 eV, 2×3×3 k-points, then 448 bands on 3×4×4: 7.6 min on 16 virtual CPU cores (AMD EPYC)
VASP, r²SCAN, ground state, a hole in Li2's 1s and its K edge, Li2SnO3, 60 atoms, 450 eV, 2×3×3 k-points, then 448 bands on 3×4×4: 6.1 min on 16 virtual CPU cores (AMD EPYC)
VASP, r²SCAN, ground state, a hole in O1's 1s and its K edge, Li2SnO3, 60 atoms, 450 eV, 2×3×3 k-points, then 448 bands on 3×4×4: 10.4 min on 16 virtual CPU cores (AMD EPYC)
VASP, r²SCAN, ground state and a hole in Sn1's 3d, Li2SnO3, 60 atoms, 450 eV, 2×3×3 k-points: 3.1 min on 16 virtual CPU cores (AMD EPYC)
VASP, r²SCAN, core levels, SnO2, 6 atoms, 500 eV, 7×5×5 k-points: 0.70 min on 16 virtual CPU cores (Intel(R) Xeon(R) Processor)
VASP, LAK, core levels, SnO2, 6 atoms, 500 eV, 7×5×5 k-points: 0.50 min on 16 virtual CPU cores (AMD EPYC)
VASP, r²SCAN, permittivity, SnO2, 6 atoms, 450 eV, 9×6×6 k-points: 0.53 min on 16 virtual CPU cores (AMD EPYC)
VASP, r²SCAN, ground state, a hole in O1's 1s and its K edge, SnO2, 48 atoms, 450 eV, 3×3×3 k-points, then 464 bands on 4×4×4: 14.3 min on 16 virtual CPU cores (Intel(R) Xeon(R) Processor @ 2.80GHz)
VASP, r²SCAN, ground state and a hole in Sn1's 3d, SnO2, 48 atoms, 450 eV, 3×3×3 k-points: 7.0 min on 16 virtual CPU cores (AMD EPYC)
VASP, r²SCAN, core levels, InCuS2, 8 atoms, 500 eV, 5×5×4 k-points: 0.83 min on 16 virtual CPU cores (AMD EPYC)
VASP, LAK, core levels, InCuS2, 8 atoms, 500 eV, 5×5×4 k-points: 0.97 min on 16 virtual CPU cores (AMD EPYC)
VASP, r²SCAN, permittivity, InCuS2, 8 atoms, 450 eV, 7×7×6 k-points: 2.6 min on 16 virtual CPU cores (AMD EPYC)
VASP, r²SCAN, ground state and a hole in S1's 2p, InCuS2, 40 atoms, 450 eV, 3×3×3 k-points: 6.5 min on 16 virtual CPU cores (AMD EPYC)
VASP, r²SCAN, ground state and a hole in Cu1's 2p, InCuS2, 40 atoms, 450 eV, 3×3×3 k-points: 4.0 min on 16 virtual CPU cores (AMD EPYC)
VASP, r²SCAN, ground state and a hole in In1's 3d, InCuS2, 40 atoms, 450 eV, 3×3×3 k-points: 4.2 min on 16 virtual CPU cores (AMD EPYC)
VASP, r²SCAN, core levels, In2O3, 40 atoms, 500 eV, 3×3×3 k-points: 6.6 min on 16 virtual CPU cores (AMD EPYC)
VASP, LAK, core levels, In2O3, 40 atoms, 500 eV, 3×3×3 k-points: 5.6 min on 16 virtual CPU cores (AMD EPYC)
VASP, r²SCAN, permittivity, In2O3, 40 atoms, 450 eV, 4×4×4 k-points: 4.2 min on 16 virtual CPU cores (AMD EPYC)
VASP, r²SCAN, ground state, a hole in O1's 1s and its K edge, In2O3, 40 atoms, 450 eV, 3×3×3 k-points, then 400 bands on 4×4×4: 6.8 min on 16 virtual CPU cores (AMD EPYC)
VASP, r²SCAN, ground state and a hole in In2's 3d, In2O3, 40 atoms, 450 eV, 3×3×3 k-points: 1.9 min on 16 virtual CPU cores (AMD EPYC)
VASP, r²SCAN, core levels, Cu, 1 atoms, 500 eV, 16×16×16 k-points: 0.35 min on 16 virtual CPU cores (Intel(R) Xeon(R) Processor)
VASP, LAK, core levels, Cu, 1 atoms, 500 eV, 16×16×16 k-points: 0.25 min on 16 virtual CPU cores (AMD EPYC)
VASP, r²SCAN, ground state and a hole in Cu1's 2p, Cu, 27 atoms, 450 eV, 5×5×5 k-points: 6.2 min on 16 virtual CPU cores (AMD EPYC)
VASP, r²SCAN, core levels, Ag, 1 atoms, 500 eV, 14×14×14 k-points: 0.27 min on 16 virtual CPU cores (AMD EPYC)
VASP, LAK, core levels, Ag, 1 atoms, 500 eV, 14×14×14 k-points: 0.28 min on 16 virtual CPU cores (AMD EPYC)
VASP, r²SCAN, ground state and a hole in Ag1's 3d, Ag, 27 atoms, 450 eV, 5×5×5 k-points: 6.8 min on 16 virtual CPU cores (AMD EPYC)
```

## Valence photoemission of Na2Li3In2Cu3Ag2Sn4S2O12, polymorph F1

An X-ray ejects a valence electron from close to a nucleus, where its orbital is much as in the free atom. So the spectrum is the density of filled states, with each element's s, p, d and f parts weighted by that atomic shell's cross-section: I(E) = Σ (σ/s) × D(E), with s the share that is explained below. The weights fall at different rates as the photons harden, so two photon energies tell the orbitals apart.

The states are from r²SCAN, at a cutoff of 500 eV, on the structure that r²SCAN+rVV10 relaxed, and are repeated in LAK, a meta-GGA of another design, for an error bar. Their energies are Kohn–Sham levels, which put localised bands at too small a binding energy. Spin–orbit splitting, satellites, lifetimes and the angle of emission are left out. Spectra are broadened to 0.6 eV at half height.

A cross-section is for a whole electron, while D(E) counts only the part of each state that lies inside the atoms' spheres. So each cross-section is divided by the share of the free atom's orbital that lies inside the same sphere. That is rough where the share is small, as for a cation's empty outer shells.

Nothing bound by more than 34 eV is shown.

Ordering of polymorph F1: F1-1, P1, 30 atoms, standing for orderings with 100% of the polymorph's weight at 300 K. Taken as metals: Cu, Ag.

For reference, Na3LiSn2O6, Li2SnO3, SnO2, InCuS2, In2O3, Cu and Ag are relaxed in the same way and put through the same calculation. They made up the lowest mixture of competing phases at 0 K in the learned potential of the structure search. DFT may favour another mixture, so a sample that split could hold other phases, with other spectra.

The cross-sections are calculated for free atoms in their ground configurations, in the Hartree–Fock–Slater model, without relativity. For each electron of a shell l they are σ = (4π²αω/3)[l R(l − 1)² + (l + 1) R(l + 1)²]/(2l + 1), with R the radial dipole integral to the continuum. Each orbital is given the cross-section of the element's outermost shell of that kind. Where the filled s or p shell beneath is in the valence too, states within 6 eV of that deep band's peak are given the deep shell's cross-section instead. A d or f part with no such shell in the valence is mostly the neighbours' tails, and gets no weight.

| Shell | Level in the free atom (eV) | Barns per electron at 1.5 keV | Barns per electron at 6 keV | Radius set for the sphere (Å) | Share inside it |
| --- | --- | --- | --- | --- | --- |
| Li 2s | -5.5 | 10.7 | 0.123 | 1.28 | 0.203 |
| Li 2p | -3.5 | 0.0302 | 0.0000921 | 1.28 | 0.132 |
| O 2s | -29.2 | 934 | 18.3 | 0.85 | 0.85 |
| O 2p | -14.2 | 63.5 | 0.31 | 0.85 | 0.778 |
| Na 3p | -3.0 | 5.25 | 0.0344 | 1.45 | 0.0663 |
| Na 2p | -36.3 | 423 | 2.74 | 1.45 | 0.999 |
| S 3s | -20.8 | 975 | 33.4 | 1.1 | 0.783 |
| S 3p | -10.3 | 255 | 2.46 | 1.1 | 0.62 |
| Cu 4s | -6.9 | 288 | 15.4 | 1.32 | 0.382 |
| Cu 4p | -3.4 | 62.2 | 1.28 | 1.32 | 0.0978 |
| Cu 3d | -10.2 | 784 | 3.57 | 1.32 | 0.975 |
| Ag 5s | -6.4 | 271 | 18.3 | 1.45 | 0.375 |
| Ag 5p | -3.3 | 85 | 3.48 | 1.45 | 0.101 |
| Ag 4d | -12.7 | 2100 | 24.3 | 1.45 | 0.969 |
| In 5s | -10.2 | 504 | 34.4 | 1.42 | 0.597 |
| In 5p | -4.7 | 265 | 11.4 | 1.42 | 0.294 |
| In 4d | -26.2 | 3090 | 38.9 | 1.42 | 0.992 |
| Sn 5s | -12.5 | 621 | 42.6 | 1.39 | 0.665 |
| Sn 5p | -6.0 | 393 | 17.3 | 1.39 | 0.398 |
| Sn 4d | -34.4 | 3640 | 48 | 1.39 | 0.995 |
| Na 3s | -5.1 | 85.5 | 2.13 | 1.45 | 0.228 |

### Na2Li3In2Cu3Ag2Sn4S2O12, polymorph F1, ordering F1-1

In r²SCAN, on a 5×3×3 mesh, the highest filled level is at 4.7363 eV. The settings and the last cycles are below, and then, as a sample of VASP's projections, those of the highest filled band at the first k-point. The atoms are 3 Li, 12 O, 2 Na, 2 S, 3 Cu, 2 Ag, 2 In, 4 Sn, in that order.

```
ENCUT = 500
ISMEAR = 0
SIGMA = 0.03
METAGGA = R2SCAN
LORBIT = 1
RWIGS = 1.28 0.85 1.45 1.1 1.32 1.45 1.42 1.39

       N       E                     dE             d eps       ncg     rms          rms(c)
DAV:  25    -0.364673347999E+03    0.73152E-04   -0.94119E-05  6624   0.212E-01    0.894E-02
DAV:  26    -0.364673354075E+03   -0.60765E-05   -0.11133E-04  6296   0.108E-01
   1 F= -.36467335E+03 E0= -.36467335E+03  d E =-.114526E-55

band   130 # energy    4.73625975 # occ.  2.00000000
ion      s     py     pz     px    dxy    dyz    dz2    dxz  x2-y2  fy3x2   fxyz   fyz2    fz3   fxz2   fzx2    fx3    tot
    1  0.000  0.003  0.001  0.000  0.000  0.000  0.000  0.000  0.001  0.000  0.000  0.000  0.000  0.000  0.000  0.000  0.006
    2  0.000  0.001  0.000  0.000  0.000  0.000  0.000  0.000  0.000  0.000  0.000  0.000  0.000  0.000  0.000  0.000  0.002
    3  0.000  0.000  0.000  0.000  0.000  0.000  0.000  0.000  0.000  0.000  0.000  0.000  0.000  0.000  0.000  0.000  0.001
    4  0.000  0.002  0.001  0.003  0.000  0.000  0.000  0.000  0.000  0.000  0.000  0.000  0.000  0.000  0.000  0.000  0.006
    5  0.000  0.000  0.001  0.004  0.000  0.000  0.000  0.000  0.000  0.000  0.000  0.000  0.000  0.000  0.000  0.000  0.006
    6  0.001  0.011  0.002  0.002  0.000  0.000  0.000  0.000  0.000  0.000  0.000  0.000  0.000  0.000  0.000  0.000  0.016
    7  0.000  0.000  0.000  0.000  0.000  0.000  0.000  0.000  0.000  0.000  0.000  0.000  0.000  0.000  0.000  0.000  0.000
    8  0.000  0.004  0.001  0.000  0.000  0.000  0.000  0.000  0.000  0.000  0.000  0.000  0.000  0.000  0.000  0.000  0.005
    9  0.000  0.002  0.000  0.001  0.000  0.000  0.000  0.000  0.000  0.000  0.000  0.000  0.000  0.000  0.000  0.000  0.003
   10  0.000  0.000  0.001  0.000  0.000  0.000  0.000  0.000  0.000  0.000  0.000  0.000  0.000  0.000  0.000  0.000  0.001
   11  0.000  0.001  0.001  0.000  0.000  0.000  0.000  0.000  0.000  0.000  0.000  0.000  0.000  0.000  0.000  0.000  0.002
   12  0.000  0.005  0.000  0.000  0.000  0.000  0.000  0.000  0.000  0.000  0.000  0.000  0.000  0.000  0.000  0.000  0.006
   13  0.000  0.000  0.000  0.000  0.000  0.000  0.000  0.000  0.000  0.000  0.000  0.000  0.000  0.000  0.000  0.000  0.001
   14  0.000  0.005  0.002  0.000  0.000  0.000  0.000  0.000  0.000  0.000  0.000  0.000  0.000  0.000  0.000  0.000  0.007
   15  0.000  0.000  0.001  0.003  0.000  0.000  0.000  0.000  0.000  0.000  0.000  0.000  0.000  0.000  0.000  0.000  0.004
   16  0.003  0.002  0.001  0.000  0.000  0.000  0.000  0.000  0.000  0.000  0.000  0.000  0.000  0.000  0.000  0.000  0.007
   17  0.001  0.001  0.002  0.000  0.000  0.001  0.000  0.000  0.000  0.000  0.000  0.000  0.000  0.000  0.000  0.000  0.005
   18  0.001  0.000  0.006  0.001  0.000  0.000  0.000  0.000  0.001  0.000  0.000  0.000  0.000  0.000  0.000  0.000  0.010
   19  0.003  0.001  0.023  0.001  0.000  0.000  0.000  0.000  0.001  0.000  0.000  0.000  0.000  0.000  0.000  0.000  0.030
   20  0.002  0.001  0.000  0.016  0.004  0.020  0.035  0.015  0.055  0.000  0.000  0.000  0.000  0.000  0.000  0.000  0.151
   21  0.017  0.005  0.002  0.019  0.007  0.009  0.004  0.029  0.002  0.000  0.000  0.000  0.000  0.000  0.000  0.000  0.094
   22  0.003  0.001  0.001  0.025  0.026  0.002  0.000  0.009  0.020  0.000  0.000  0.000  0.000  0.000  0.000  0.000  0.086
   23  0.024  0.007  0.002  0.012  0.003  0.002  0.004  0.000  0.015  0.000  0.000  0.000  0.000  0.000  0.000  0.000  0.069
   24  0.056  0.001  0.000  0.023  0.004  0.000  0.000  0.006  0.002  0.000  0.000  0.000  0.000  0.000  0.000  0.000  0.092
   25  0.000  0.004  0.008  0.047  0.000  0.000  0.001  0.000  0.003  0.000  0.000  0.000  0.000  0.000  0.000  0.000  0.064
   26  0.000  0.000  0.000  0.000  0.000  0.000  0.000  0.000  0.000  0.000  0.000  0.000  0.000  0.000  0.000  0.000  0.001
   27  0.002  0.000  0.000  0.000  0.000  0.000  0.000  0.000  0.000  0.000  0.000  0.000  0.000  0.000  0.000  0.000  0.003
   28  0.001  0.000  0.000  0.001  0.000  0.000  0.000  0.000  0.000  0.000  0.000  0.000  0.000  0.000  0.000  0.000  0.003
   29  0.000  0.000  0.000  0.000  0.000  0.000  0.000  0.000  0.000  0.000  0.000  0.000  0.000  0.000  0.000  0.000  0.001
   30  0.001  0.000  0.000  0.000  0.000  0.000  0.000  0.000  0.000  0.000  0.000  0.000  0.000  0.000  0.000  0.000  0.002
tot    0.118  0.059  0.056  0.159  0.047  0.035  0.045  0.060  0.100  0.001  0.000  0.000  0.001  0.001  0.001  0.000  0.682
```

In LAK, on a 5×3×3 mesh, the highest filled level is at 5.0613 eV. The settings and the last cycles are below, and then, as a sample of VASP's projections, those of the highest filled band at the first k-point. The atoms are 3 Li, 12 O, 2 Na, 2 S, 3 Cu, 2 Ag, 2 In, 4 Sn, in that order.

```
ENCUT = 500
ISMEAR = 0
SIGMA = 0.03
METAGGA = LAK
LORBIT = 1
RWIGS = 1.28 0.85 1.45 1.1 1.32 1.45 1.42 1.39

       N       E                     dE             d eps       ncg     rms          rms(c)
DAV:  12     0.144675264235E+03   -0.30474E-06   -0.53577E-04  9504   0.180E-01    0.574E-02
DAV:  13     0.144675242911E+03   -0.21324E-04   -0.13898E-04  6800   0.152E-01
   1 F= 0.14467524E+03 E0= 0.14467524E+03  d E =-.142459E-23

band   130 # energy    5.06134130 # occ.  2.00000000
ion      s     py     pz     px    dxy    dyz    dz2    dxz  x2-y2  fy3x2   fxyz   fyz2    fz3   fxz2   fzx2    fx3    tot
    1  0.000  0.003  0.001  0.000  0.000  0.000  0.000  0.000  0.001  0.000  0.000  0.000  0.000  0.000  0.000  0.000  0.006
    2  0.000  0.001  0.000  0.000  0.000  0.000  0.000  0.000  0.000  0.000  0.000  0.000  0.000  0.000  0.000  0.000  0.002
    3  0.000  0.000  0.000  0.000  0.000  0.000  0.000  0.000  0.000  0.000  0.000  0.000  0.000  0.000  0.000  0.000  0.001
    4  0.000  0.002  0.001  0.003  0.000  0.000  0.000  0.000  0.000  0.000  0.000  0.000  0.000  0.000  0.000  0.000  0.006
    5  0.000  0.000  0.001  0.004  0.000  0.000  0.000  0.000  0.000  0.000  0.000  0.000  0.000  0.000  0.000  0.000  0.005
    6  0.001  0.011  0.002  0.002  0.000  0.000  0.000  0.000  0.000  0.000  0.000  0.000  0.000  0.000  0.000  0.000  0.015
    7  0.000  0.000  0.000  0.000  0.000  0.000  0.000  0.000  0.000  0.000  0.000  0.000  0.000  0.000  0.000  0.000  0.000
    8  0.000  0.004  0.001  0.000  0.000  0.000  0.000  0.000  0.000  0.000  0.000  0.000  0.000  0.000  0.000  0.000  0.005
    9  0.000  0.002  0.000  0.001  0.000  0.000  0.000  0.000  0.000  0.000  0.000  0.000  0.000  0.000  0.000  0.000  0.003
   10  0.000  0.000  0.001  0.000  0.000  0.000  0.000  0.000  0.000  0.000  0.000  0.000  0.000  0.000  0.000  0.000  0.001
   11  0.000  0.000  0.001  0.000  0.000  0.000  0.000  0.000  0.000  0.000  0.000  0.000  0.000  0.000  0.000  0.000  0.002
   12  0.000  0.005  0.000  0.000  0.000  0.000  0.000  0.000  0.000  0.000  0.000  0.000  0.000  0.000  0.000  0.000  0.005
   13  0.000  0.000  0.000  0.000  0.000  0.000  0.000  0.000  0.000  0.000  0.000  0.000  0.000  0.000  0.000  0.000  0.001
   14  0.000  0.005  0.002  0.000  0.000  0.000  0.000  0.000  0.000  0.000  0.000  0.000  0.000  0.000  0.000  0.000  0.007
   15  0.000  0.000  0.001  0.003  0.000  0.000  0.000  0.000  0.000  0.000  0.000  0.000  0.000  0.000  0.000  0.000  0.003
   16  0.003  0.002  0.001  0.000  0.000  0.000  0.000  0.000  0.000  0.000  0.000  0.000  0.000  0.000  0.000  0.000  0.007
   17  0.001  0.001  0.002  0.000  0.000  0.001  0.000  0.000  0.000  0.000  0.000  0.000  0.000  0.000  0.000  0.000  0.005
   18  0.001  0.000  0.005  0.001  0.000  0.000  0.000  0.000  0.001  0.000  0.000  0.000  0.000  0.000  0.000  0.000  0.009
   19  0.003  0.001  0.021  0.001  0.000  0.000  0.000  0.000  0.001  0.000  0.000  0.000  0.000  0.000  0.000  0.000  0.027
   20  0.002  0.001  0.001  0.016  0.004  0.022  0.034  0.016  0.054  0.000  0.000  0.000  0.000  0.000  0.000  0.000  0.151
   21  0.018  0.005  0.002  0.019  0.006  0.010  0.004  0.031  0.003  0.000  0.000  0.000  0.000  0.000  0.000  0.000  0.098
   22  0.004  0.001  0.001  0.025  0.024  0.002  0.000  0.011  0.022  0.000  0.000  0.000  0.000  0.000  0.000  0.000  0.089
   23  0.025  0.008  0.002  0.011  0.003  0.002  0.003  0.000  0.014  0.000  0.000  0.000  0.000  0.000  0.000  0.000  0.067
   24  0.055  0.001  0.000  0.023  0.004  0.000  0.000  0.006  0.002  0.000  0.000  0.000  0.000  0.000  0.000  0.000  0.091
   25  0.000  0.004  0.008  0.049  0.000  0.000  0.001  0.000  0.002  0.000  0.000  0.000  0.000  0.000  0.000  0.000  0.066
   26  0.000  0.000  0.000  0.000  0.000  0.000  0.000  0.000  0.000  0.000  0.000  0.000  0.000  0.000  0.000  0.000  0.001
   27  0.002  0.000  0.000  0.000  0.000  0.000  0.000  0.000  0.000  0.000  0.000  0.000  0.000  0.000  0.000  0.000  0.003
   28  0.001  0.000  0.000  0.000  0.000  0.000  0.000  0.000  0.000  0.000  0.000  0.000  0.000  0.000  0.000  0.000  0.003
   29  0.000  0.000  0.000  0.000  0.000  0.000  0.000  0.000  0.000  0.000  0.000  0.000  0.000  0.000  0.000  0.000  0.001
   30  0.001  0.000  0.000  0.000  0.000  0.000  0.000  0.000  0.000  0.000  0.000  0.000  0.000  0.000  0.000  0.000  0.002
tot    0.118  0.057  0.053  0.159  0.044  0.038  0.042  0.064  0.101  0.001  0.000  0.000  0.001  0.001  0.000  0.000  0.679
```

The filled states of r²SCAN, per eV and atom, summed from VASP's projections with a Gaussian of standard deviation 0.15 eV, and the two spectra in barns per eV and atom, are below. Rows with next to no filled states are left out.

| Binding energy (eV) | Li s | Li p | Li d | O s | O p | Na p | S s | S p | Cu s | Cu p | Cu d | Ag s | Ag p | Ag d | In s | In p | In d | Sn s | Sn p | Sn d | Sn f | At 1.5 keV | At 6 keV |
| --- | --- | --- | --- | --- | --- | --- | --- | --- | --- | --- | --- | --- | --- | --- | --- | --- | --- | --- | --- | --- | --- | --- | --- |
| -0.2 | 0.000 | 0.000 | 0.000 | 0.000 | 0.001 | 0.000 | 0.000 | 0.001 | 0.000 | 0.001 | 0.004 | 0.001 | 0.001 | 0.001 | 0.000 | 0.001 | 0.000 | 0.000 | 0.000 | 0.000 | 0.000 | 20.7 | 0.406 |
| 0.0 | 0.000 | 0.000 | 0.000 | 0.000 | 0.004 | 0.000 | 0.000 | 0.008 | 0.001 | 0.005 | 0.026 | 0.007 | 0.003 | 0.003 | 0.000 | 0.004 | 0.000 | 0.000 | 0.000 | 0.000 | 0.000 | 46.8 | 0.853 |
| 0.2 | 0.000 | 0.000 | 0.000 | 0.000 | 0.006 | 0.000 | 0.000 | 0.014 | 0.001 | 0.007 | 0.044 | 0.009 | 0.004 | 0.005 | 0.000 | 0.006 | 0.000 | 0.000 | 0.000 | 0.000 | 0.000 | 76.3 | 1.18 |
| 0.4 | 0.000 | 0.001 | 0.000 | 0.000 | 0.009 | 0.000 | 0.000 | 0.019 | 0.001 | 0.005 | 0.076 | 0.005 | 0.002 | 0.005 | 0.001 | 0.003 | 0.000 | 0.000 | 0.000 | 0.000 | 0.000 | 109 | 1.32 |
| 0.6 | 0.000 | 0.001 | 0.000 | 0.001 | 0.014 | 0.001 | 0.000 | 0.031 | 0.001 | 0.006 | 0.137 | 0.003 | 0.001 | 0.007 | 0.003 | 0.002 | 0.000 | 0.000 | 0.001 | 0.000 | 0.000 | 149 | 1.5 |
| 0.8 | 0.000 | 0.001 | 0.000 | 0.001 | 0.016 | 0.001 | 0.000 | 0.031 | 0.002 | 0.007 | 0.157 | 0.003 | 0.002 | 0.010 | 0.005 | 0.002 | 0.001 | 0.000 | 0.001 | 0.001 | 0.000 | 194 | 1.76 |
| 1.0 | 0.000 | 0.001 | 0.000 | 0.001 | 0.023 | 0.001 | 0.000 | 0.021 | 0.002 | 0.007 | 0.227 | 0.002 | 0.002 | 0.014 | 0.004 | 0.001 | 0.001 | 0.000 | 0.001 | 0.001 | 0.000 | 242 | 1.96 |
| 1.2 | 0.000 | 0.001 | 0.000 | 0.000 | 0.024 | 0.000 | 0.000 | 0.011 | 0.002 | 0.006 | 0.300 | 0.002 | 0.002 | 0.014 | 0.001 | 0.001 | 0.000 | 0.000 | 0.001 | 0.001 | 0.000 | 294 | 2.1 |
| 1.4 | 0.000 | 0.001 | 0.000 | 0.000 | 0.024 | 0.000 | 0.000 | 0.006 | 0.002 | 0.004 | 0.350 | 0.001 | 0.001 | 0.015 | 0.000 | 0.001 | 0.000 | 0.000 | 0.001 | 0.001 | 0.000 | 354 | 2.32 |
| 1.6 | 0.000 | 0.001 | 0.000 | 0.000 | 0.031 | 0.000 | 0.000 | 0.006 | 0.003 | 0.003 | 0.466 | 0.001 | 0.001 | 0.023 | 0.000 | 0.001 | 0.001 | 0.001 | 0.001 | 0.001 | 0.000 | 419 | 2.69 |
| 1.8 | 0.000 | 0.001 | 0.000 | 0.000 | 0.035 | 0.000 | 0.000 | 0.007 | 0.003 | 0.003 | 0.502 | 0.002 | 0.002 | 0.028 | 0.000 | 0.001 | 0.001 | 0.000 | 0.001 | 0.001 | 0.000 | 464 | 3.06 |
| 2.0 | 0.000 | 0.001 | 0.000 | 0.000 | 0.041 | 0.000 | 0.000 | 0.011 | 0.002 | 0.003 | 0.447 | 0.004 | 0.002 | 0.041 | 0.000 | 0.001 | 0.001 | 0.000 | 0.001 | 0.001 | 0.000 | 478 | 3.36 |
| 2.2 | 0.000 | 0.001 | 0.000 | 0.000 | 0.060 | 0.000 | 0.000 | 0.018 | 0.003 | 0.003 | 0.441 | 0.005 | 0.003 | 0.048 | 0.001 | 0.001 | 0.002 | 0.000 | 0.001 | 0.002 | 0.001 | 466 | 3.54 |
| 2.4 | 0.001 | 0.002 | 0.001 | 0.000 | 0.141 | 0.001 | 0.001 | 0.023 | 0.003 | 0.004 | 0.342 | 0.003 | 0.004 | 0.042 | 0.001 | 0.002 | 0.002 | 0.000 | 0.001 | 0.005 | 0.002 | 428 | 3.64 |
| 2.6 | 0.002 | 0.005 | 0.002 | 0.001 | 0.303 | 0.002 | 0.001 | 0.034 | 0.002 | 0.004 | 0.186 | 0.004 | 0.005 | 0.047 | 0.001 | 0.004 | 0.003 | 0.001 | 0.002 | 0.011 | 0.004 | 392 | 3.89 |
| 2.8 | 0.003 | 0.008 | 0.004 | 0.001 | 0.436 | 0.002 | 0.001 | 0.047 | 0.003 | 0.004 | 0.122 | 0.004 | 0.005 | 0.056 | 0.002 | 0.008 | 0.004 | 0.001 | 0.004 | 0.019 | 0.006 | 384 | 4.35 |
| 3.0 | 0.003 | 0.009 | 0.004 | 0.001 | 0.464 | 0.002 | 0.001 | 0.054 | 0.004 | 0.004 | 0.098 | 0.004 | 0.005 | 0.062 | 0.002 | 0.010 | 0.004 | 0.001 | 0.005 | 0.023 | 0.007 | 386 | 4.68 |
| 3.2 | 0.003 | 0.010 | 0.004 | 0.001 | 0.423 | 0.002 | 0.001 | 0.044 | 0.003 | 0.004 | 0.079 | 0.004 | 0.004 | 0.062 | 0.002 | 0.008 | 0.004 | 0.001 | 0.005 | 0.021 | 0.006 | 382 | 4.77 |
| 3.4 | 0.003 | 0.012 | 0.004 | 0.002 | 0.404 | 0.002 | 0.001 | 0.039 | 0.003 | 0.004 | 0.074 | 0.003 | 0.004 | 0.072 | 0.002 | 0.007 | 0.004 | 0.001 | 0.007 | 0.018 | 0.007 | 391 | 4.94 |
| 3.6 | 0.003 | 0.012 | 0.004 | 0.002 | 0.382 | 0.002 | 0.001 | 0.041 | 0.003 | 0.006 | 0.072 | 0.003 | 0.003 | 0.093 | 0.002 | 0.008 | 0.004 | 0.001 | 0.009 | 0.015 | 0.007 | 437 | 5.57 |
| 3.8 | 0.004 | 0.010 | 0.003 | 0.002 | 0.359 | 0.002 | 0.001 | 0.038 | 0.004 | 0.007 | 0.065 | 0.004 | 0.003 | 0.137 | 0.002 | 0.009 | 0.004 | 0.001 | 0.011 | 0.012 | 0.006 | 538 | 6.88 |
| 4.0 | 0.005 | 0.009 | 0.003 | 0.003 | 0.341 | 0.002 | 0.001 | 0.034 | 0.004 | 0.009 | 0.064 | 0.003 | 0.002 | 0.233 | 0.002 | 0.009 | 0.004 | 0.001 | 0.015 | 0.011 | 0.006 | 684 | 8.71 |
| 4.2 | 0.006 | 0.008 | 0.003 | 0.003 | 0.313 | 0.001 | 0.002 | 0.036 | 0.005 | 0.010 | 0.072 | 0.003 | 0.002 | 0.329 | 0.003 | 0.008 | 0.003 | 0.002 | 0.018 | 0.009 | 0.006 | 797 | 10.1 |
| 4.4 | 0.006 | 0.006 | 0.002 | 0.003 | 0.270 | 0.001 | 0.002 | 0.034 | 0.005 | 0.009 | 0.064 | 0.003 | 0.002 | 0.300 | 0.003 | 0.007 | 0.003 | 0.002 | 0.018 | 0.008 | 0.006 | 816 | 10.4 |
| 4.6 | 0.006 | 0.005 | 0.001 | 0.003 | 0.228 | 0.001 | 0.001 | 0.031 | 0.005 | 0.007 | 0.045 | 0.003 | 0.002 | 0.281 | 0.002 | 0.008 | 0.003 | 0.001 | 0.019 | 0.007 | 0.005 | 793 | 10.3 |
| 4.8 | 0.004 | 0.004 | 0.001 | 0.003 | 0.195 | 0.001 | 0.002 | 0.034 | 0.008 | 0.007 | 0.038 | 0.005 | 0.002 | 0.305 | 0.002 | 0.009 | 0.003 | 0.002 | 0.020 | 0.006 | 0.004 | 769 | 10.3 |
| 5.0 | 0.003 | 0.003 | 0.001 | 0.003 | 0.168 | 0.001 | 0.001 | 0.034 | 0.010 | 0.007 | 0.032 | 0.006 | 0.003 | 0.288 | 0.002 | 0.009 | 0.003 | 0.002 | 0.021 | 0.005 | 0.003 | 702 | 9.68 |
| 5.2 | 0.002 | 0.003 | 0.001 | 0.003 | 0.165 | 0.001 | 0.001 | 0.026 | 0.011 | 0.005 | 0.023 | 0.006 | 0.002 | 0.208 | 0.003 | 0.008 | 0.002 | 0.002 | 0.023 | 0.005 | 0.003 | 564 | 8.25 |
| 5.4 | 0.002 | 0.003 | 0.001 | 0.004 | 0.169 | 0.001 | 0.001 | 0.017 | 0.012 | 0.004 | 0.016 | 0.005 | 0.002 | 0.114 | 0.004 | 0.007 | 0.002 | 0.002 | 0.025 | 0.005 | 0.003 | 406 | 6.57 |
| 5.6 | 0.001 | 0.003 | 0.001 | 0.004 | 0.174 | 0.001 | 0.001 | 0.011 | 0.011 | 0.003 | 0.012 | 0.004 | 0.001 | 0.066 | 0.006 | 0.006 | 0.002 | 0.002 | 0.028 | 0.005 | 0.002 | 288 | 5.31 |
| 5.8 | 0.001 | 0.003 | 0.001 | 0.004 | 0.193 | 0.001 | 0.001 | 0.008 | 0.010 | 0.003 | 0.011 | 0.004 | 0.001 | 0.044 | 0.006 | 0.006 | 0.002 | 0.002 | 0.034 | 0.006 | 0.002 | 220 | 4.58 |
| 6.0 | 0.001 | 0.003 | 0.001 | 0.004 | 0.185 | 0.001 | 0.001 | 0.005 | 0.009 | 0.002 | 0.009 | 0.003 | 0.001 | 0.026 | 0.005 | 0.005 | 0.002 | 0.002 | 0.038 | 0.005 | 0.002 | 177 | 4.12 |
| 6.2 | 0.001 | 0.003 | 0.001 | 0.004 | 0.175 | 0.001 | 0.001 | 0.004 | 0.007 | 0.002 | 0.007 | 0.003 | 0.001 | 0.017 | 0.005 | 0.004 | 0.002 | 0.002 | 0.041 | 0.004 | 0.001 | 149 | 3.81 |
| 6.4 | 0.001 | 0.003 | 0.001 | 0.004 | 0.174 | 0.001 | 0.001 | 0.003 | 0.007 | 0.002 | 0.006 | 0.003 | 0.001 | 0.012 | 0.004 | 0.004 | 0.002 | 0.002 | 0.045 | 0.003 | 0.001 | 127 | 3.52 |
| 6.6 | 0.002 | 0.002 | 0.001 | 0.004 | 0.134 | 0.000 | 0.001 | 0.002 | 0.005 | 0.002 | 0.005 | 0.002 | 0.001 | 0.008 | 0.005 | 0.004 | 0.002 | 0.003 | 0.034 | 0.002 | 0.001 | 105 | 3.15 |
| 6.8 | 0.001 | 0.001 | 0.001 | 0.005 | 0.075 | 0.000 | 0.001 | 0.002 | 0.004 | 0.002 | 0.003 | 0.002 | 0.001 | 0.005 | 0.012 | 0.002 | 0.001 | 0.006 | 0.017 | 0.002 | 0.000 | 86.5 | 2.91 |
| 7.0 | 0.001 | 0.001 | 0.000 | 0.005 | 0.052 | 0.000 | 0.001 | 0.003 | 0.005 | 0.002 | 0.002 | 0.003 | 0.001 | 0.006 | 0.021 | 0.001 | 0.001 | 0.008 | 0.009 | 0.001 | 0.001 | 76.9 | 2.89 |
| 7.2 | 0.000 | 0.000 | 0.000 | 0.004 | 0.044 | 0.000 | 0.002 | 0.003 | 0.005 | 0.002 | 0.002 | 0.004 | 0.001 | 0.006 | 0.026 | 0.001 | 0.001 | 0.007 | 0.007 | 0.001 | 0.001 | 68.7 | 2.77 |
| 7.4 | 0.000 | 0.000 | 0.000 | 0.002 | 0.035 | 0.000 | 0.001 | 0.002 | 0.003 | 0.001 | 0.001 | 0.002 | 0.001 | 0.004 | 0.021 | 0.001 | 0.001 | 0.005 | 0.006 | 0.001 | 0.000 | 56.3 | 2.37 |
| 7.6 | 0.000 | 0.000 | 0.000 | 0.002 | 0.018 | 0.000 | 0.000 | 0.001 | 0.001 | 0.000 | 0.000 | 0.001 | 0.000 | 0.001 | 0.006 | 0.000 | 0.000 | 0.008 | 0.002 | 0.000 | 0.000 | 53.9 | 2.4 |
| 7.8 | 0.000 | 0.001 | 0.001 | 0.009 | 0.055 | 0.000 | 0.001 | 0.001 | 0.002 | 0.001 | 0.001 | 0.001 | 0.000 | 0.001 | 0.008 | 0.001 | 0.001 | 0.037 | 0.001 | 0.001 | 0.001 | 74 | 3.45 |
| 8.0 | 0.001 | 0.001 | 0.001 | 0.015 | 0.094 | 0.000 | 0.002 | 0.001 | 0.003 | 0.001 | 0.002 | 0.001 | 0.000 | 0.002 | 0.017 | 0.002 | 0.002 | 0.061 | 0.001 | 0.002 | 0.001 | 93.6 | 4.45 |
| 8.2 | 0.000 | 0.001 | 0.001 | 0.009 | 0.065 | 0.000 | 0.001 | 0.001 | 0.002 | 0.001 | 0.001 | 0.001 | 0.000 | 0.001 | 0.011 | 0.001 | 0.001 | 0.045 | 0.001 | 0.002 | 0.001 | 92 | 4.51 |
| 8.4 | 0.000 | 0.001 | 0.000 | 0.007 | 0.058 | 0.000 | 0.000 | 0.000 | 0.000 | 0.000 | 0.001 | 0.000 | 0.000 | 0.001 | 0.003 | 0.001 | 0.001 | 0.051 | 0.000 | 0.001 | 0.001 | 86.1 | 4.43 |
| 8.6 | 0.000 | 0.002 | 0.000 | 0.007 | 0.082 | 0.000 | 0.000 | 0.000 | 0.000 | 0.000 | 0.001 | 0.000 | 0.000 | 0.001 | 0.002 | 0.001 | 0.001 | 0.078 | 0.000 | 0.001 | 0.001 | 81.8 | 4.39 |
| 8.8 | 0.000 | 0.001 | 0.000 | 0.004 | 0.058 | 0.000 | 0.000 | 0.000 | 0.000 | 0.000 | 0.001 | 0.000 | 0.000 | 0.001 | 0.001 | 0.001 | 0.000 | 0.059 | 0.000 | 0.001 | 0.000 | 62 | 3.41 |
| 9.0 | 0.000 | 0.000 | 0.000 | 0.001 | 0.014 | 0.000 | 0.000 | 0.000 | 0.000 | 0.000 | 0.000 | 0.000 | 0.000 | 0.000 | 0.000 | 0.000 | 0.000 | 0.015 | 0.000 | 0.000 | 0.000 | 31.1 | 1.74 |
| 9.2 | 0.000 | 0.000 | 0.000 | 0.000 | 0.001 | 0.000 | 0.000 | 0.000 | 0.000 | 0.000 | 0.000 | 0.000 | 0.000 | 0.000 | 0.000 | 0.000 | 0.000 | 0.001 | 0.000 | 0.000 | 0.000 | 9.56 | 0.543 |
| 12.8 | 0.000 | 0.000 | 0.000 | 0.000 | 0.000 | 0.000 | 0.005 | 0.000 | 0.000 | 0.000 | 0.000 | 0.000 | 0.000 | 0.000 | 0.000 | 0.000 | 0.000 | 0.000 | 0.000 | 0.000 | 0.000 | 50.3 | 1.51 |
| 13.0 | 0.000 | 0.000 | 0.000 | 0.000 | 0.000 | 0.000 | 0.067 | 0.000 | 0.003 | 0.002 | 0.002 | 0.000 | 0.000 | 0.000 | 0.001 | 0.001 | 0.006 | 0.000 | 0.000 | 0.000 | 0.000 | 136 | 4.03 |
| 13.2 | 0.000 | 0.000 | 0.000 | 0.001 | 0.001 | 0.001 | 0.188 | 0.001 | 0.006 | 0.005 | 0.004 | 0.001 | 0.001 | 0.001 | 0.003 | 0.002 | 0.024 | 0.000 | 0.000 | 0.000 | 0.000 | 203 | 5.92 |
| 13.4 | 0.000 | 0.000 | 0.000 | 0.000 | 0.000 | 0.000 | 0.101 | 0.001 | 0.003 | 0.002 | 0.002 | 0.001 | 0.001 | 0.001 | 0.002 | 0.002 | 0.017 | 0.000 | 0.000 | 0.000 | 0.000 | 165 | 4.77 |
| 13.6 | 0.000 | 0.000 | 0.000 | 0.000 | 0.000 | 0.000 | 0.010 | 0.000 | 0.000 | 0.000 | 0.000 | 0.000 | 0.000 | 0.000 | 0.000 | 0.000 | 0.002 | 0.000 | 0.000 | 0.000 | 0.000 | 73.9 | 2.11 |
| 14.4 | 0.000 | 0.000 | 0.000 | 0.000 | 0.000 | 0.000 | 0.000 | 0.000 | 0.000 | 0.000 | 0.000 | 0.000 | 0.000 | 0.000 | 0.000 | 0.000 | 0.001 | 0.000 | 0.000 | 0.000 | 0.000 | 107 | 1.35 |
| 14.6 | 0.000 | 0.000 | 0.000 | 0.000 | 0.000 | 0.000 | 0.000 | 0.000 | 0.000 | 0.000 | 0.000 | 0.000 | 0.000 | 0.000 | 0.000 | 0.000 | 0.034 | 0.000 | 0.000 | 0.000 | 0.000 | 480 | 6.08 |
| 14.8 | 0.000 | 0.000 | 0.000 | 0.002 | 0.001 | 0.000 | 0.000 | 0.000 | 0.000 | 0.000 | 0.000 | 0.000 | 0.000 | 0.000 | 0.000 | 0.000 | 0.358 | 0.000 | 0.000 | 0.000 | 0.000 | 1250 | 15.8 |
| 15.0 | 0.000 | 0.000 | 0.000 | 0.006 | 0.003 | 0.000 | 0.002 | 0.000 | 0.000 | 0.000 | 0.001 | 0.000 | 0.000 | 0.001 | 0.000 | 0.000 | 0.841 | 0.000 | 0.000 | 0.001 | 0.000 | 2000 | 25.3 |
| 15.2 | 0.000 | 0.000 | 0.000 | 0.014 | 0.005 | 0.000 | 0.002 | 0.000 | 0.000 | 0.000 | 0.000 | 0.000 | 0.000 | 0.000 | 0.000 | 0.000 | 0.766 | 0.001 | 0.001 | 0.002 | 0.000 | 2150 | 27.3 |
| 15.4 | 0.000 | 0.000 | 0.000 | 0.010 | 0.004 | 0.000 | 0.001 | 0.000 | 0.000 | 0.000 | 0.000 | 0.000 | 0.000 | 0.000 | 0.000 | 0.000 | 0.598 | 0.001 | 0.001 | 0.001 | 0.000 | 1740 | 22.1 |
| 15.6 | 0.000 | 0.000 | 0.000 | 0.002 | 0.001 | 0.000 | 0.008 | 0.001 | 0.000 | 0.000 | 0.000 | 0.000 | 0.000 | 0.000 | 0.000 | 0.000 | 0.307 | 0.000 | 0.000 | 0.000 | 0.000 | 1120 | 14.4 |
| 15.8 | 0.000 | 0.000 | 0.000 | 0.001 | 0.000 | 0.000 | 0.013 | 0.001 | 0.000 | 0.000 | 0.000 | 0.000 | 0.000 | 0.000 | 0.001 | 0.000 | 0.159 | 0.000 | 0.000 | 0.000 | 0.000 | 588 | 7.67 |
| 16.0 | 0.000 | 0.000 | 0.000 | 0.000 | 0.000 | 0.000 | 0.003 | 0.000 | 0.000 | 0.000 | 0.000 | 0.000 | 0.000 | 0.000 | 0.000 | 0.000 | 0.038 | 0.000 | 0.000 | 0.000 | 0.000 | 242 | 3.2 |
| 16.2 | 0.000 | 0.000 | 0.000 | 0.000 | 0.000 | 0.000 | 0.000 | 0.000 | 0.000 | 0.000 | 0.000 | 0.000 | 0.000 | 0.000 | 0.000 | 0.000 | 0.002 | 0.000 | 0.000 | 0.000 | 0.000 | 68.4 | 0.915 |
| 17.6 | 0.000 | 0.000 | 0.000 | 0.004 | 0.000 | 0.000 | 0.000 | 0.000 | 0.000 | 0.000 | 0.000 | 0.000 | 0.000 | 0.000 | 0.000 | 0.000 | 0.000 | 0.000 | 0.000 | 0.001 | 0.000 | 50 | 0.816 |
| 17.8 | 0.000 | 0.000 | 0.000 | 0.044 | 0.000 | 0.000 | 0.000 | 0.000 | 0.000 | 0.000 | 0.000 | 0.000 | 0.000 | 0.000 | 0.000 | 0.000 | 0.000 | 0.000 | 0.000 | 0.016 | 0.000 | 141 | 2.3 |
| 18.0 | 0.001 | 0.001 | 0.001 | 0.126 | 0.000 | 0.000 | 0.000 | 0.000 | 0.000 | 0.000 | 0.000 | 0.000 | 0.000 | 0.000 | 0.000 | 0.000 | 0.001 | 0.001 | 0.002 | 0.044 | 0.000 | 248 | 4.08 |
| 18.2 | 0.001 | 0.002 | 0.001 | 0.140 | 0.001 | 0.000 | 0.000 | 0.000 | 0.000 | 0.000 | 0.000 | 0.000 | 0.000 | 0.000 | 0.000 | 0.000 | 0.002 | 0.001 | 0.002 | 0.048 | 0.001 | 308 | 5.09 |
| 18.4 | 0.001 | 0.001 | 0.001 | 0.128 | 0.001 | 0.000 | 0.000 | 0.000 | 0.000 | 0.000 | 0.000 | 0.000 | 0.000 | 0.000 | 0.000 | 0.000 | 0.003 | 0.001 | 0.002 | 0.042 | 0.001 | 321 | 5.33 |
| 18.6 | 0.001 | 0.001 | 0.001 | 0.140 | 0.001 | 0.000 | 0.000 | 0.000 | 0.000 | 0.000 | 0.000 | 0.000 | 0.000 | 0.000 | 0.000 | 0.000 | 0.004 | 0.001 | 0.003 | 0.044 | 0.001 | 319 | 5.33 |
| 18.8 | 0.000 | 0.001 | 0.001 | 0.135 | 0.001 | 0.000 | 0.000 | 0.000 | 0.000 | 0.000 | 0.000 | 0.000 | 0.000 | 0.000 | 0.001 | 0.001 | 0.005 | 0.001 | 0.003 | 0.041 | 0.001 | 306 | 5.15 |
| 19.0 | 0.000 | 0.001 | 0.001 | 0.117 | 0.001 | 0.000 | 0.000 | 0.000 | 0.000 | 0.000 | 0.000 | 0.000 | 0.000 | 0.000 | 0.000 | 0.000 | 0.004 | 0.001 | 0.003 | 0.031 | 0.001 | 287 | 4.93 |
| 19.2 | 0.001 | 0.001 | 0.001 | 0.143 | 0.001 | 0.000 | 0.000 | 0.000 | 0.000 | 0.000 | 0.000 | 0.000 | 0.000 | 0.000 | 0.000 | 0.000 | 0.002 | 0.001 | 0.006 | 0.028 | 0.002 | 285 | 5.05 |
| 19.4 | 0.001 | 0.001 | 0.001 | 0.175 | 0.001 | 0.000 | 0.000 | 0.000 | 0.000 | 0.001 | 0.000 | 0.000 | 0.000 | 0.000 | 0.000 | 0.000 | 0.002 | 0.001 | 0.009 | 0.029 | 0.002 | 290 | 5.28 |
| 19.6 | 0.001 | 0.001 | 0.001 | 0.160 | 0.001 | 0.000 | 0.000 | 0.000 | 0.000 | 0.001 | 0.000 | 0.000 | 0.000 | 0.000 | 0.000 | 0.000 | 0.002 | 0.002 | 0.008 | 0.020 | 0.002 | 283 | 5.29 |
| 19.8 | 0.000 | 0.001 | 0.001 | 0.176 | 0.001 | 0.000 | 0.000 | 0.000 | 0.001 | 0.001 | 0.001 | 0.000 | 0.000 | 0.000 | 0.000 | 0.000 | 0.002 | 0.003 | 0.010 | 0.016 | 0.002 | 276 | 5.28 |
| 20.0 | 0.000 | 0.001 | 0.001 | 0.176 | 0.001 | 0.000 | 0.000 | 0.000 | 0.001 | 0.001 | 0.001 | 0.000 | 0.000 | 0.000 | 0.000 | 0.001 | 0.004 | 0.003 | 0.009 | 0.014 | 0.002 | 277 | 5.35 |
| 20.2 | 0.000 | 0.001 | 0.000 | 0.179 | 0.001 | 0.000 | 0.000 | 0.000 | 0.000 | 0.000 | 0.000 | 0.000 | 0.000 | 0.000 | 0.001 | 0.001 | 0.006 | 0.003 | 0.009 | 0.016 | 0.002 | 275 | 5.36 |
| 20.4 | 0.000 | 0.001 | 0.000 | 0.161 | 0.001 | 0.000 | 0.000 | 0.000 | 0.000 | 0.000 | 0.000 | 0.000 | 0.000 | 0.000 | 0.001 | 0.001 | 0.006 | 0.006 | 0.007 | 0.014 | 0.001 | 264 | 5.21 |
| 20.6 | 0.000 | 0.001 | 0.000 | 0.149 | 0.001 | 0.000 | 0.000 | 0.000 | 0.000 | 0.000 | 0.000 | 0.000 | 0.000 | 0.000 | 0.001 | 0.001 | 0.005 | 0.010 | 0.005 | 0.014 | 0.001 | 247 | 5.03 |
| 20.8 | 0.001 | 0.001 | 0.000 | 0.145 | 0.001 | 0.000 | 0.000 | 0.000 | 0.000 | 0.000 | 0.000 | 0.000 | 0.000 | 0.000 | 0.001 | 0.001 | 0.003 | 0.014 | 0.003 | 0.014 | 0.001 | 221 | 4.64 |
| 21.0 | 0.001 | 0.000 | 0.000 | 0.115 | 0.001 | 0.000 | 0.000 | 0.000 | 0.000 | 0.000 | 0.000 | 0.000 | 0.000 | 0.000 | 0.001 | 0.001 | 0.002 | 0.014 | 0.002 | 0.011 | 0.000 | 171 | 3.69 |
| 21.2 | 0.000 | 0.000 | 0.000 | 0.058 | 0.000 | 0.000 | 0.000 | 0.000 | 0.000 | 0.000 | 0.000 | 0.000 | 0.000 | 0.000 | 0.001 | 0.000 | 0.001 | 0.008 | 0.000 | 0.005 | 0.000 | 103 | 2.25 |
| 21.4 | 0.000 | 0.000 | 0.000 | 0.011 | 0.000 | 0.000 | 0.000 | 0.000 | 0.000 | 0.000 | 0.000 | 0.000 | 0.000 | 0.000 | 0.000 | 0.000 | 0.000 | 0.002 | 0.000 | 0.001 | 0.000 | 61.9 | 1.2 |
| 21.6 | 0.000 | 0.000 | 0.000 | 0.000 | 0.000 | 0.000 | 0.000 | 0.000 | 0.000 | 0.000 | 0.000 | 0.000 | 0.000 | 0.000 | 0.000 | 0.000 | 0.000 | 0.000 | 0.000 | 0.001 | 0.000 | 183 | 2.52 |
| 21.8 | 0.000 | 0.000 | 0.000 | 0.000 | 0.000 | 0.000 | 0.000 | 0.000 | 0.000 | 0.000 | 0.000 | 0.000 | 0.000 | 0.000 | 0.000 | 0.000 | 0.000 | 0.000 | 0.000 | 0.039 | 0.000 | 850 | 11.2 |
| 22.0 | 0.000 | 0.000 | 0.000 | 0.001 | 0.000 | 0.000 | 0.000 | 0.000 | 0.000 | 0.000 | 0.000 | 0.000 | 0.000 | 0.000 | 0.000 | 0.000 | 0.000 | 0.000 | 0.000 | 0.486 | 0.000 | 2440 | 32.1 |
| 22.2 | 0.000 | 0.000 | 0.000 | 0.006 | 0.002 | 0.000 | 0.000 | 0.000 | 0.000 | 0.000 | 0.000 | 0.000 | 0.000 | 0.000 | 0.000 | 0.000 | 0.000 | 0.001 | 0.000 | 1.528 | 0.000 | 4190 | 55.3 |
| 22.4 | 0.000 | 0.000 | 0.000 | 0.016 | 0.003 | 0.000 | 0.000 | 0.000 | 0.000 | 0.000 | 0.000 | 0.000 | 0.000 | 0.000 | 0.000 | 0.000 | 0.000 | 0.001 | 0.001 | 1.581 | 0.000 | 4520 | 59.7 |
| 22.6 | 0.000 | 0.000 | 0.000 | 0.031 | 0.004 | 0.000 | 0.000 | 0.000 | 0.000 | 0.000 | 0.000 | 0.000 | 0.000 | 0.000 | 0.000 | 0.000 | 0.000 | 0.001 | 0.001 | 0.781 | 0.000 | 3380 | 44.8 |
| 22.8 | 0.000 | 0.000 | 0.000 | 0.044 | 0.004 | 0.000 | 0.000 | 0.000 | 0.000 | 0.000 | 0.000 | 0.000 | 0.000 | 0.000 | 0.000 | 0.000 | 0.000 | 0.001 | 0.001 | 0.466 | 0.000 | 2190 | 29.2 |
| 23.0 | 0.000 | 0.000 | 0.000 | 0.050 | 0.003 | 0.000 | 0.000 | 0.000 | 0.000 | 0.000 | 0.000 | 0.000 | 0.000 | 0.000 | 0.000 | 0.000 | 0.000 | 0.001 | 0.001 | 0.351 | 0.000 | 1650 | 22.2 |
| 23.2 | 0.000 | 0.000 | 0.000 | 0.081 | 0.004 | 0.001 | 0.000 | 0.000 | 0.000 | 0.000 | 0.000 | 0.000 | 0.000 | 0.000 | 0.000 | 0.000 | 0.000 | 0.001 | 0.001 | 0.461 | 0.000 | 1460 | 19.7 |
| 23.4 | 0.000 | 0.000 | 0.000 | 0.061 | 0.003 | 0.001 | 0.000 | 0.000 | 0.000 | 0.000 | 0.000 | 0.000 | 0.000 | 0.000 | 0.000 | 0.000 | 0.000 | 0.000 | 0.000 | 0.328 | 0.000 | 1080 | 14.6 |
| 23.6 | 0.000 | 0.000 | 0.000 | 0.014 | 0.001 | 0.000 | 0.000 | 0.000 | 0.000 | 0.000 | 0.000 | 0.000 | 0.000 | 0.000 | 0.000 | 0.000 | 0.000 | 0.000 | 0.000 | 0.075 | 0.000 | 537 | 7.25 |
| 23.8 | 0.000 | 0.000 | 0.000 | 0.001 | 0.000 | 0.000 | 0.000 | 0.000 | 0.000 | 0.000 | 0.000 | 0.000 | 0.000 | 0.000 | 0.000 | 0.000 | 0.000 | 0.000 | 0.000 | 0.004 | 0.000 | 171 | 2.24 |
| 24.0 | 0.000 | 0.000 | 0.000 | 0.000 | 0.000 | 0.018 | 0.000 | 0.000 | 0.000 | 0.000 | 0.000 | 0.000 | 0.000 | 0.000 | 0.000 | 0.000 | 0.000 | 0.000 | 0.000 | 0.000 | 0.000 | 79 | 0.715 |
| 24.2 | 0.000 | 0.000 | 0.000 | 0.000 | 0.000 | 0.256 | 0.000 | 0.000 | 0.000 | 0.000 | 0.000 | 0.000 | 0.000 | 0.000 | 0.000 | 0.000 | 0.000 | 0.000 | 0.000 | 0.000 | 0.000 | 147 | 0.981 |
| 24.4 | 0.000 | 0.000 | 0.000 | 0.001 | 0.000 | 0.783 | 0.000 | 0.000 | 0.000 | 0.000 | 0.000 | 0.000 | 0.000 | 0.000 | 0.000 | 0.000 | 0.000 | 0.000 | 0.000 | 0.001 | 0.000 | 235 | 1.55 |
| 24.6 | 0.000 | 0.000 | 0.000 | 0.001 | 0.000 | 0.714 | 0.000 | 0.000 | 0.000 | 0.000 | 0.000 | 0.000 | 0.000 | 0.000 | 0.000 | 0.000 | 0.000 | 0.000 | 0.000 | 0.000 | 0.000 | 225 | 1.48 |
| 24.8 | 0.000 | 0.000 | 0.000 | 0.000 | 0.000 | 0.190 | 0.000 | 0.000 | 0.000 | 0.000 | 0.000 | 0.000 | 0.000 | 0.000 | 0.000 | 0.000 | 0.000 | 0.000 | 0.000 | 0.000 | 0.000 | 127 | 0.83 |
| 25.0 | 0.000 | 0.000 | 0.000 | 0.000 | 0.000 | 0.011 | 0.000 | 0.000 | 0.000 | 0.000 | 0.000 | 0.000 | 0.000 | 0.000 | 0.000 | 0.000 | 0.000 | 0.000 | 0.000 | 0.000 | 0.000 | 41.2 | 0.27 |

The peaks at 1.5 keV are below. A peak's place in LAK is the energy that has the same share of the electrons above it.

| Phase | Binding energy (eV) | In LAK (eV) | Height (b/eV per atom) | Made of |
| --- | --- | --- | --- | --- |
| F1-1 | 2.0 ± <0.1 | 2.0 | 478 | Cu d 76%, Ag d 17% |
| F1-1 | 4.3 ± 0.1 | 4.4 | 817 | Ag d 78% |
| F1-1 | 13.2 ± 0.3 | 13.5 | 203 | S s 70%, In d 23% |
| F1-1 | 15.1 ± 0.3 | 15.4 | 2160 | In d 99% |
| F1-1 | 18.5 ± 0.6 | 19.1 | 321 | Sn d 49%, O s 46% |
| F1-1 | 22.3 ± 0.3 | 22.6 | 4590 | Sn d 100% |
| F1-1 | 24.5 ± 0.4 | 24.9 | 246 | Na p 99% |

### Na3LiSn2O6, a competing phase

In r²SCAN, on a 6×6×5 mesh, the highest filled level is at 2.4697 eV. The settings and the last cycles are below, and then, as a sample of VASP's projections, those of the highest filled band at the first k-point. The atoms are 1 Li, 6 O, 3 Na, 2 Sn, in that order.

```
ENCUT = 500
ISMEAR = 0
SIGMA = 0.03
METAGGA = R2SCAN
LORBIT = 1
RWIGS = 1.28 0.85 1.45 1.39

       N       E                     dE             d eps       ncg     rms          rms(c)
DAV:  11    -0.124155953639E+03    0.28005E-04   -0.68592E-06  4734   0.856E-02    0.711E-02
DAV:  12    -0.124155957649E+03   -0.40103E-05   -0.80265E-06  4484   0.604E-02
   1 F= -.12415596E+03 E0= -.12415596E+03  d E =-.416579E-11

band    44 # energy    2.37184710 # occ.  2.00000000
ion      s     py     pz     px    dxy    dyz    dz2    dxz  x2-y2  fy3x2   fxyz   fyz2    fz3   fxz2   fzx2    fx3    tot
    1  0.000  0.000  0.000  0.000  0.007  0.005  0.000  0.000  0.000  0.000  0.000  0.000  0.000  0.000  0.000  0.000  0.012
    2  0.000  0.123  0.009  0.003  0.000  0.000  0.000  0.000  0.000  0.000  0.000  0.000  0.000  0.000  0.000  0.000  0.135
    3  0.000  0.073  0.000  0.000  0.000  0.000  0.000  0.000  0.000  0.000  0.000  0.000  0.000  0.000  0.000  0.000  0.073
    4  0.000  0.123  0.009  0.003  0.000  0.000  0.000  0.000  0.000  0.000  0.000  0.000  0.000  0.000  0.000  0.000  0.135
    5  0.000  0.123  0.009  0.003  0.000  0.000  0.000  0.000  0.000  0.000  0.000  0.000  0.000  0.000  0.000  0.000  0.135
    6  0.000  0.073  0.000  0.000  0.000  0.000  0.000  0.000  0.000  0.000  0.000  0.000  0.000  0.000  0.000  0.000  0.073
    7  0.000  0.123  0.009  0.003  0.000  0.000  0.000  0.000  0.000  0.000  0.000  0.000  0.000  0.000  0.000  0.000  0.135
    8  0.000  0.000  0.001  0.000  0.004  0.004  0.000  0.000  0.000  0.000  0.000  0.000  0.000  0.000  0.000  0.000  0.009
    9  0.000  0.000  0.001  0.000  0.004  0.004  0.000  0.000  0.000  0.000  0.000  0.000  0.000  0.000  0.000  0.000  0.009
   10  0.000  0.000  0.000  0.000  0.002  0.001  0.000  0.000  0.000  0.000  0.000  0.000  0.000  0.000  0.000  0.000  0.003
   11  0.000  0.000  0.000  0.000  0.013  0.004  0.000  0.000  0.000  0.000  0.000  0.000  0.000  0.000  0.001  0.000  0.018
   12  0.000  0.000  0.000  0.000  0.013  0.004  0.000  0.000  0.000  0.000  0.000  0.000  0.000  0.000  0.001  0.000  0.018
tot    0.000  0.638  0.040  0.012  0.041  0.020  0.000  0.000  0.000  0.000  0.000  0.000  0.000  0.001  0.002  0.000  0.753
```

In LAK, on a 6×6×5 mesh, the highest filled level is at 2.5985 eV. The settings and the last cycles are below, and then, as a sample of VASP's projections, those of the highest filled band at the first k-point. The atoms are 1 Li, 6 O, 3 Na, 2 Sn, in that order.

```
ENCUT = 500
ISMEAR = 0
SIGMA = 0.03
METAGGA = LAK
LORBIT = 1
RWIGS = 1.28 0.85 1.45 1.39

       N       E                     dE             d eps       ncg     rms          rms(c)
DAV:  16    -0.293949372295E+01    0.14459E-04   -0.12133E-05  4258   0.706E-02    0.373E-03
DAV:  17    -0.293949031740E+01    0.34055E-05   -0.73926E-06  4178   0.780E-02
   1 F= -.29394903E+01 E0= -.29394903E+01  d E =-.711252E-41

band    44 # energy    2.50160364 # occ.  2.00000000
ion      s     py     pz     px    dxy    dyz    dz2    dxz  x2-y2  fy3x2   fxyz   fyz2    fz3   fxz2   fzx2    fx3    tot
    1  0.000  0.000  0.000  0.000  0.007  0.005  0.000  0.000  0.000  0.000  0.000  0.000  0.000  0.000  0.000  0.000  0.012
    2  0.000  0.123  0.011  0.003  0.000  0.000  0.000  0.000  0.000  0.000  0.000  0.000  0.000  0.000  0.000  0.000  0.136
    3  0.000  0.069  0.000  0.000  0.000  0.000  0.000  0.000  0.000  0.000  0.000  0.000  0.000  0.000  0.000  0.000  0.069
    4  0.000  0.123  0.011  0.003  0.000  0.000  0.000  0.000  0.000  0.000  0.000  0.000  0.000  0.000  0.000  0.000  0.136
    5  0.000  0.123  0.011  0.003  0.000  0.000  0.000  0.000  0.000  0.000  0.000  0.000  0.000  0.000  0.000  0.000  0.136
    6  0.000  0.069  0.000  0.000  0.000  0.000  0.000  0.000  0.000  0.000  0.000  0.000  0.000  0.000  0.000  0.000  0.069
    7  0.000  0.123  0.011  0.003  0.000  0.000  0.000  0.000  0.000  0.000  0.000  0.000  0.000  0.000  0.000  0.000  0.136
    8  0.000  0.000  0.002  0.000  0.004  0.004  0.000  0.000  0.000  0.000  0.000  0.000  0.000  0.000  0.000  0.000  0.009
    9  0.000  0.000  0.002  0.000  0.004  0.004  0.000  0.000  0.000  0.000  0.000  0.000  0.000  0.000  0.000  0.000  0.009
   10  0.000  0.000  0.000  0.000  0.001  0.001  0.000  0.000  0.000  0.000  0.000  0.000  0.000  0.000  0.000  0.000  0.002
   11  0.000  0.000  0.000  0.000  0.012  0.003  0.000  0.000  0.000  0.000  0.000  0.000  0.000  0.000  0.001  0.000  0.017
   12  0.000  0.000  0.000  0.000  0.012  0.003  0.000  0.000  0.000  0.000  0.000  0.000  0.000  0.000  0.001  0.000  0.017
tot    0.000  0.629  0.045  0.013  0.040  0.020  0.000  0.000  0.000  0.000  0.000  0.000  0.000  0.001  0.002  0.000  0.751
```

The filled states of r²SCAN, per eV and atom, summed from VASP's projections with a Gaussian of standard deviation 0.15 eV, and the two spectra in barns per eV and atom, are below. Rows with next to no filled states are left out.

| Binding energy (eV) | Li s | Li p | Li d | O s | O p | Na s | Na p | Na d | Na f | Sn s | Sn p | Sn d | Sn f | At 1.5 keV | At 6 keV |
| --- | --- | --- | --- | --- | --- | --- | --- | --- | --- | --- | --- | --- | --- | --- | --- |
| -0.4 | 0.000 | 0.000 | 0.000 | 0.000 | 0.004 | 0.000 | 0.000 | 0.000 | 0.000 | 0.000 | 0.000 | 0.000 | 0.000 | 17 | 0.179 |
| -0.2 | 0.000 | 0.000 | 0.001 | 0.000 | 0.114 | 0.000 | 0.001 | 0.002 | 0.001 | 0.000 | 0.000 | 0.004 | 0.001 | 63.8 | 0.679 |
| 0.0 | 0.000 | 0.003 | 0.006 | 0.000 | 0.650 | 0.001 | 0.009 | 0.013 | 0.004 | 0.000 | 0.001 | 0.026 | 0.007 | 146 | 1.57 |
| 0.2 | 0.000 | 0.006 | 0.007 | 0.001 | 1.089 | 0.002 | 0.020 | 0.022 | 0.007 | 0.000 | 0.004 | 0.047 | 0.013 | 217 | 2.39 |
| 0.4 | 0.000 | 0.008 | 0.004 | 0.001 | 0.992 | 0.005 | 0.027 | 0.016 | 0.006 | 0.000 | 0.006 | 0.046 | 0.015 | 229 | 2.61 |
| 0.6 | 0.001 | 0.009 | 0.003 | 0.001 | 0.762 | 0.009 | 0.024 | 0.010 | 0.004 | 0.001 | 0.008 | 0.032 | 0.014 | 189 | 2.26 |
| 0.8 | 0.001 | 0.012 | 0.002 | 0.001 | 0.525 | 0.010 | 0.015 | 0.006 | 0.003 | 0.001 | 0.008 | 0.018 | 0.011 | 137 | 1.78 |
| 1.0 | 0.001 | 0.012 | 0.001 | 0.002 | 0.391 | 0.010 | 0.010 | 0.005 | 0.002 | 0.001 | 0.010 | 0.010 | 0.009 | 104 | 1.54 |
| 1.2 | 0.003 | 0.010 | 0.000 | 0.003 | 0.384 | 0.012 | 0.009 | 0.005 | 0.002 | 0.001 | 0.018 | 0.009 | 0.009 | 94.9 | 1.63 |
| 1.4 | 0.006 | 0.007 | 0.000 | 0.003 | 0.392 | 0.013 | 0.009 | 0.006 | 0.002 | 0.001 | 0.025 | 0.010 | 0.009 | 94.7 | 1.77 |
| 1.6 | 0.009 | 0.003 | 0.000 | 0.003 | 0.310 | 0.010 | 0.007 | 0.004 | 0.002 | 0.001 | 0.022 | 0.009 | 0.007 | 90.3 | 1.78 |
| 1.8 | 0.007 | 0.001 | 0.000 | 0.002 | 0.248 | 0.007 | 0.005 | 0.003 | 0.001 | 0.001 | 0.024 | 0.008 | 0.005 | 83.9 | 1.76 |
| 2.0 | 0.004 | 0.001 | 0.000 | 0.003 | 0.211 | 0.006 | 0.004 | 0.003 | 0.001 | 0.000 | 0.027 | 0.008 | 0.004 | 80.7 | 1.81 |
| 2.2 | 0.003 | 0.001 | 0.000 | 0.003 | 0.193 | 0.006 | 0.004 | 0.003 | 0.001 | 0.000 | 0.030 | 0.008 | 0.003 | 80.5 | 1.92 |
| 2.4 | 0.001 | 0.001 | 0.000 | 0.003 | 0.188 | 0.004 | 0.004 | 0.003 | 0.001 | 0.000 | 0.035 | 0.007 | 0.003 | 83.5 | 2.11 |
| 2.6 | 0.002 | 0.002 | 0.001 | 0.004 | 0.204 | 0.005 | 0.005 | 0.003 | 0.001 | 0.000 | 0.040 | 0.007 | 0.002 | 90.9 | 2.39 |
| 2.8 | 0.003 | 0.002 | 0.001 | 0.006 | 0.247 | 0.007 | 0.007 | 0.004 | 0.001 | 0.000 | 0.052 | 0.008 | 0.002 | 96.6 | 2.63 |
| 3.0 | 0.001 | 0.001 | 0.001 | 0.005 | 0.189 | 0.005 | 0.006 | 0.003 | 0.001 | 0.000 | 0.046 | 0.005 | 0.001 | 96.5 | 2.75 |
| 3.2 | 0.000 | 0.002 | 0.001 | 0.006 | 0.202 | 0.005 | 0.007 | 0.003 | 0.001 | 0.000 | 0.056 | 0.004 | 0.001 | 98 | 2.91 |
| 3.4 | 0.000 | 0.003 | 0.001 | 0.007 | 0.225 | 0.006 | 0.008 | 0.004 | 0.001 | 0.000 | 0.065 | 0.004 | 0.001 | 98.2 | 3.02 |
| 3.6 | 0.000 | 0.004 | 0.001 | 0.005 | 0.198 | 0.004 | 0.008 | 0.004 | 0.001 | 0.000 | 0.061 | 0.003 | 0.001 | 86 | 2.72 |
| 3.8 | 0.000 | 0.003 | 0.000 | 0.004 | 0.139 | 0.002 | 0.006 | 0.003 | 0.000 | 0.000 | 0.044 | 0.001 | 0.001 | 59.9 | 1.93 |
| 4.0 | 0.000 | 0.001 | 0.000 | 0.001 | 0.039 | 0.001 | 0.002 | 0.001 | 0.000 | 0.000 | 0.013 | 0.000 | 0.000 | 30.9 | 1.03 |
| 4.2 | 0.000 | 0.000 | 0.000 | 0.000 | 0.004 | 0.000 | 0.000 | 0.000 | 0.000 | 0.001 | 0.001 | 0.000 | 0.000 | 17 | 0.674 |
| 4.4 | 0.000 | 0.000 | 0.000 | 0.003 | 0.011 | 0.000 | 0.000 | 0.000 | 0.000 | 0.009 | 0.000 | 0.000 | 0.000 | 27.7 | 1.31 |
| 4.6 | 0.000 | 0.000 | 0.000 | 0.012 | 0.044 | 0.001 | 0.001 | 0.001 | 0.001 | 0.035 | 0.000 | 0.001 | 0.001 | 58.9 | 2.86 |
| 4.8 | 0.000 | 0.000 | 0.000 | 0.024 | 0.093 | 0.003 | 0.002 | 0.002 | 0.001 | 0.077 | 0.000 | 0.002 | 0.001 | 88.2 | 4.32 |
| 5.0 | 0.000 | 0.000 | 0.000 | 0.022 | 0.088 | 0.002 | 0.002 | 0.002 | 0.001 | 0.076 | 0.000 | 0.002 | 0.001 | 88 | 4.37 |
| 5.2 | 0.000 | 0.000 | 0.000 | 0.009 | 0.037 | 0.000 | 0.001 | 0.001 | 0.000 | 0.033 | 0.000 | 0.001 | 0.001 | 67 | 3.41 |
| 5.4 | 0.000 | 0.000 | 0.000 | 0.005 | 0.030 | 0.000 | 0.001 | 0.001 | 0.000 | 0.030 | 0.000 | 0.001 | 0.000 | 61 | 3.26 |
| 5.6 | 0.000 | 0.000 | 0.000 | 0.009 | 0.067 | 0.001 | 0.001 | 0.001 | 0.001 | 0.069 | 0.000 | 0.001 | 0.001 | 77 | 4.27 |
| 5.8 | 0.000 | 0.000 | 0.000 | 0.010 | 0.086 | 0.001 | 0.002 | 0.002 | 0.001 | 0.091 | 0.000 | 0.002 | 0.001 | 86 | 4.87 |
| 6.0 | 0.000 | 0.000 | 0.000 | 0.004 | 0.062 | 0.001 | 0.001 | 0.001 | 0.000 | 0.069 | 0.000 | 0.001 | 0.001 | 68.6 | 3.96 |
| 6.2 | 0.000 | 0.000 | 0.000 | 0.001 | 0.021 | 0.000 | 0.000 | 0.000 | 0.000 | 0.025 | 0.000 | 0.000 | 0.000 | 36.9 | 2.17 |
| 6.4 | 0.000 | 0.000 | 0.000 | 0.000 | 0.002 | 0.000 | 0.000 | 0.000 | 0.000 | 0.003 | 0.000 | 0.000 | 0.000 | 12.8 | 0.761 |
| 15.0 | 0.000 | 0.000 | 0.000 | 0.012 | 0.000 | 0.000 | 0.000 | 0.000 | 0.000 | 0.000 | 0.000 | 0.004 | 0.000 | 119 | 1.94 |
| 15.2 | 0.000 | 0.000 | 0.000 | 0.114 | 0.000 | 0.000 | 0.002 | 0.001 | 0.000 | 0.000 | 0.000 | 0.038 | 0.000 | 320 | 5.25 |
| 15.4 | 0.000 | 0.001 | 0.000 | 0.298 | 0.000 | 0.000 | 0.004 | 0.002 | 0.001 | 0.001 | 0.002 | 0.095 | 0.001 | 537 | 8.83 |
| 15.6 | 0.000 | 0.001 | 0.001 | 0.336 | 0.001 | 0.001 | 0.005 | 0.002 | 0.001 | 0.001 | 0.004 | 0.101 | 0.001 | 587 | 9.72 |
| 15.8 | 0.000 | 0.001 | 0.000 | 0.204 | 0.001 | 0.001 | 0.003 | 0.001 | 0.000 | 0.001 | 0.004 | 0.058 | 0.001 | 451 | 7.54 |
| 16.0 | 0.000 | 0.000 | 0.000 | 0.084 | 0.000 | 0.000 | 0.002 | 0.000 | 0.000 | 0.001 | 0.002 | 0.020 | 0.001 | 308 | 5.29 |
| 16.2 | 0.000 | 0.000 | 0.000 | 0.141 | 0.001 | 0.001 | 0.003 | 0.001 | 0.000 | 0.000 | 0.006 | 0.023 | 0.002 | 299 | 5.33 |
| 16.4 | 0.000 | 0.001 | 0.001 | 0.265 | 0.002 | 0.001 | 0.005 | 0.001 | 0.000 | 0.001 | 0.012 | 0.040 | 0.003 | 355 | 6.48 |
| 16.6 | 0.000 | 0.001 | 0.000 | 0.207 | 0.001 | 0.001 | 0.004 | 0.001 | 0.000 | 0.001 | 0.011 | 0.027 | 0.002 | 376 | 7.09 |
| 16.8 | 0.000 | 0.001 | 0.000 | 0.270 | 0.002 | 0.001 | 0.005 | 0.001 | 0.001 | 0.002 | 0.016 | 0.013 | 0.003 | 392 | 7.72 |
| 17.0 | 0.001 | 0.001 | 0.000 | 0.387 | 0.003 | 0.001 | 0.007 | 0.002 | 0.001 | 0.004 | 0.023 | 0.012 | 0.005 | 393 | 7.98 |
| 17.2 | 0.000 | 0.001 | 0.000 | 0.228 | 0.002 | 0.001 | 0.004 | 0.001 | 0.000 | 0.007 | 0.012 | 0.009 | 0.002 | 331 | 6.88 |
| 17.4 | 0.000 | 0.001 | 0.000 | 0.156 | 0.002 | 0.001 | 0.004 | 0.001 | 0.000 | 0.011 | 0.006 | 0.008 | 0.001 | 259 | 5.56 |
| 17.6 | 0.000 | 0.001 | 0.000 | 0.155 | 0.002 | 0.001 | 0.005 | 0.001 | 0.000 | 0.017 | 0.004 | 0.010 | 0.001 | 227 | 5.01 |
| 17.8 | 0.001 | 0.001 | 0.000 | 0.151 | 0.002 | 0.001 | 0.005 | 0.000 | 0.000 | 0.019 | 0.003 | 0.009 | 0.000 | 203 | 4.59 |
| 18.0 | 0.001 | 0.000 | 0.000 | 0.116 | 0.001 | 0.001 | 0.004 | 0.000 | 0.000 | 0.017 | 0.001 | 0.006 | 0.000 | 155 | 3.58 |
| 18.2 | 0.000 | 0.000 | 0.000 | 0.056 | 0.001 | 0.001 | 0.002 | 0.000 | 0.000 | 0.009 | 0.000 | 0.003 | 0.000 | 90.9 | 2.13 |
| 18.4 | 0.000 | 0.000 | 0.000 | 0.011 | 0.000 | 0.000 | 0.000 | 0.000 | 0.000 | 0.002 | 0.000 | 0.001 | 0.000 | 37.3 | 0.881 |
| 18.6 | 0.000 | 0.000 | 0.000 | 0.001 | 0.000 | 0.000 | 0.000 | 0.000 | 0.000 | 0.000 | 0.000 | 0.000 | 0.000 | 11.9 | 0.262 |
| 19.0 | 0.000 | 0.000 | 0.000 | 0.000 | 0.000 | 0.000 | 0.000 | 0.000 | 0.000 | 0.000 | 0.000 | 0.001 | 0.000 | 273 | 3.6 |
| 19.2 | 0.000 | 0.000 | 0.000 | 0.000 | 0.000 | 0.000 | 0.000 | 0.000 | 0.000 | 0.000 | 0.000 | 0.060 | 0.000 | 1320 | 17.4 |
| 19.4 | 0.000 | 0.000 | 0.000 | 0.001 | 0.001 | 0.000 | 0.001 | 0.000 | 0.000 | 0.000 | 0.000 | 0.791 | 0.000 | 3640 | 48 |
| 19.6 | 0.000 | 0.000 | 0.000 | 0.006 | 0.003 | 0.000 | 0.002 | 0.000 | 0.000 | 0.001 | 0.000 | 2.301 | 0.000 | 5860 | 77.2 |
| 19.8 | 0.000 | 0.000 | 0.000 | 0.020 | 0.005 | 0.000 | 0.003 | 0.000 | 0.000 | 0.001 | 0.001 | 1.889 | 0.000 | 5810 | 76.8 |
| 20.0 | 0.000 | 0.000 | 0.000 | 0.040 | 0.006 | 0.000 | 0.005 | 0.000 | 0.000 | 0.001 | 0.001 | 0.873 | 0.000 | 4070 | 54 |
| 20.2 | 0.000 | 0.000 | 0.000 | 0.049 | 0.005 | 0.000 | 0.008 | 0.000 | 0.000 | 0.001 | 0.001 | 0.530 | 0.000 | 2680 | 35.8 |
| 20.4 | 0.000 | 0.000 | 0.000 | 0.081 | 0.005 | 0.000 | 0.018 | 0.000 | 0.000 | 0.001 | 0.001 | 0.598 | 0.000 | 2100 | 28.1 |
| 20.6 | 0.000 | 0.000 | 0.000 | 0.076 | 0.005 | 0.000 | 0.018 | 0.000 | 0.000 | 0.000 | 0.000 | 0.509 | 0.000 | 1580 | 21.1 |
| 20.8 | 0.000 | 0.000 | 0.000 | 0.020 | 0.001 | 0.000 | 0.010 | 0.000 | 0.000 | 0.000 | 0.000 | 0.130 | 0.000 | 905 | 11.6 |
| 21.0 | 0.000 | 0.000 | 0.000 | 0.002 | 0.000 | 0.000 | 0.229 | 0.000 | 0.000 | 0.000 | 0.000 | 0.008 | 0.000 | 609 | 5.87 |
| 21.2 | 0.000 | 0.000 | 0.000 | 0.007 | 0.000 | 0.000 | 2.002 | 0.000 | 0.000 | 0.000 | 0.000 | 0.006 | 0.000 | 835 | 6.05 |
| 21.4 | 0.000 | 0.000 | 0.000 | 0.021 | 0.000 | 0.000 | 3.551 | 0.000 | 0.000 | 0.001 | 0.000 | 0.016 | 0.000 | 995 | 6.92 |
| 21.6 | 0.000 | 0.000 | 0.000 | 0.012 | 0.000 | 0.000 | 1.396 | 0.000 | 0.000 | 0.000 | 0.000 | 0.009 | 0.000 | 697 | 4.88 |
| 21.8 | 0.000 | 0.000 | 0.000 | 0.001 | 0.000 | 0.000 | 0.126 | 0.000 | 0.000 | 0.000 | 0.000 | 0.001 | 0.000 | 275 | 1.94 |
| 22.0 | 0.000 | 0.000 | 0.000 | 0.000 | 0.000 | 0.000 | 0.002 | 0.000 | 0.000 | 0.000 | 0.000 | 0.000 | 0.000 | 61.1 | 0.436 |

The peaks at 1.5 keV are below. A peak's place in LAK is the energy that has the same share of the electrons above it.

| Phase | Binding energy (eV) | In LAK (eV) | Height (b/eV per atom) | Made of |
| --- | --- | --- | --- | --- |
| Na3LiSn2O6 | 0.3 ± <0.1 | 0.3 | 231 | Sn d 64%, O p 32% |
| Na3LiSn2O6 | 3.3 ± 0.1 | 3.2 | 99 | Sn p 58%, O p 17%, Sn d 16% |
| Na3LiSn2O6 | 4.9 ± 0.1 | 4.8 | 92.4 | Sn s 63%, O s 22% |
| Na3LiSn2O6 | 5.8 ± 0.1 | 5.7 | 86 | Sn s 78% |
| Na3LiSn2O6 | 15.5 ± 0.5 | 16.0 | 590 | Sn d 50%, O s 49% |
| Na3LiSn2O6 | 16.9 ± 0.5 | 17.4 | 399 | O s 81%, Sn d 13% |
| Na3LiSn2O6 | 19.7 ± 0.2 | 19.9 | 6160 | Sn d 100% |
| Na3LiSn2O6 | 21.4 ± 0.2 | 21.6 | 995 | Na p 94% |

### Li2SnO3, a competing phase

In r²SCAN, on a 6×6×6 mesh, the highest filled level is at 3.2635 eV. The settings and the last cycles are below, and then, as a sample of VASP's projections, those of the highest filled band at the first k-point. The atoms are 4 Li, 6 O, 2 Sn, in that order.

```
ENCUT = 500
ISMEAR = 0
SIGMA = 0.03
METAGGA = R2SCAN
LORBIT = 1
RWIGS = 1.28 0.85 1.39

       N       E                     dE             d eps       ncg     rms          rms(c)
DAV:   7    -0.126958279499E+03    0.33044E-04   -0.60384E-06  5536   0.859E-02    0.296E-03
DAV:   8    -0.126958275712E+03    0.37878E-05   -0.51957E-06  5160   0.598E-02
   1 F= -.12695828E+03 E0= -.12695828E+03  d E =-.221471E-48

band    38 # energy    3.15528471 # occ.  2.00000000
ion      s     py     pz     px    dxy    dyz    dz2    dxz  x2-y2  fy3x2   fxyz   fyz2    fz3   fxz2   fzx2    fx3    tot
    1  0.000  0.000  0.001  0.000  0.003  0.003  0.000  0.000  0.000  0.000  0.000  0.000  0.000  0.000  0.000  0.000  0.008
    2  0.000  0.000  0.001  0.000  0.003  0.003  0.000  0.000  0.000  0.000  0.000  0.000  0.000  0.000  0.000  0.000  0.008
    3  0.000  0.000  0.000  0.000  0.008  0.007  0.000  0.000  0.000  0.000  0.000  0.000  0.000  0.000  0.000  0.000  0.015
    4  0.000  0.000  0.000  0.000  0.008  0.007  0.000  0.000  0.000  0.000  0.000  0.000  0.000  0.000  0.000  0.000  0.015
    5  0.000  0.109  0.010  0.001  0.000  0.000  0.000  0.000  0.000  0.000  0.000  0.000  0.000  0.000  0.000  0.000  0.120
    6  0.000  0.109  0.010  0.001  0.000  0.000  0.000  0.000  0.000  0.000  0.000  0.000  0.000  0.000  0.000  0.000  0.120
    7  0.000  0.094  0.022  0.001  0.000  0.000  0.000  0.000  0.000  0.000  0.000  0.000  0.000  0.000  0.000  0.000  0.118
    8  0.000  0.094  0.022  0.001  0.000  0.000  0.000  0.000  0.000  0.000  0.000  0.000  0.000  0.000  0.000  0.000  0.118
    9  0.000  0.094  0.022  0.001  0.000  0.000  0.000  0.000  0.000  0.000  0.000  0.000  0.000  0.000  0.000  0.000  0.118
   10  0.000  0.094  0.022  0.001  0.000  0.000  0.000  0.000  0.000  0.000  0.000  0.000  0.000  0.000  0.000  0.000  0.118
   11  0.000  0.000  0.000  0.000  0.006  0.002  0.000  0.000  0.000  0.000  0.000  0.000  0.000  0.001  0.000  0.000  0.009
   12  0.000  0.000  0.000  0.000  0.006  0.002  0.000  0.000  0.000  0.000  0.000  0.000  0.000  0.001  0.000  0.000  0.009
tot    0.000  0.595  0.111  0.008  0.034  0.024  0.000  0.000  0.000  0.000  0.000  0.000  0.001  0.001  0.001  0.000  0.775
```

In LAK, on a 6×6×6 mesh, the highest filled level is at 3.4210 eV. The settings and the last cycles are below, and then, as a sample of VASP's projections, those of the highest filled band at the first k-point. The atoms are 4 Li, 6 O, 2 Sn, in that order.

```
ENCUT = 500
ISMEAR = 0
SIGMA = 0.03
METAGGA = LAK
LORBIT = 1
RWIGS = 1.28 0.85 1.39

       N       E                     dE             d eps       ncg     rms          rms(c)
DAV:   7    -0.137467755691E+02   -0.23879E-03   -0.12149E-04  9568   0.129E-01    0.165E-02
DAV:   8    -0.137467842162E+02   -0.86471E-05   -0.49226E-06  6176   0.663E-02
   1 F= -.13746784E+02 E0= -.13746784E+02  d E =-.229231E-38

band    38 # energy    3.31009304 # occ.  2.00000000
ion      s     py     pz     px    dxy    dyz    dz2    dxz  x2-y2  fy3x2   fxyz   fyz2    fz3   fxz2   fzx2    fx3    tot
    1  0.000  0.000  0.001  0.000  0.003  0.003  0.000  0.000  0.000  0.000  0.000  0.000  0.000  0.000  0.000  0.000  0.008
    2  0.000  0.000  0.001  0.000  0.003  0.003  0.000  0.000  0.000  0.000  0.000  0.000  0.000  0.000  0.000  0.000  0.008
    3  0.000  0.000  0.000  0.000  0.008  0.007  0.000  0.000  0.000  0.000  0.000  0.000  0.000  0.000  0.000  0.000  0.015
    4  0.000  0.000  0.000  0.000  0.008  0.007  0.000  0.000  0.000  0.000  0.000  0.000  0.000  0.000  0.000  0.000  0.015
    5  0.000  0.108  0.010  0.002  0.000  0.000  0.000  0.000  0.000  0.000  0.000  0.000  0.000  0.000  0.000  0.000  0.119
    6  0.000  0.108  0.010  0.002  0.000  0.000  0.000  0.000  0.000  0.000  0.000  0.000  0.000  0.000  0.000  0.000  0.119
    7  0.000  0.093  0.023  0.001  0.000  0.000  0.000  0.000  0.000  0.000  0.000  0.000  0.000  0.000  0.000  0.000  0.118
    8  0.000  0.093  0.023  0.001  0.000  0.000  0.000  0.000  0.000  0.000  0.000  0.000  0.000  0.000  0.000  0.000  0.118
    9  0.000  0.093  0.023  0.001  0.000  0.000  0.000  0.000  0.000  0.000  0.000  0.000  0.000  0.000  0.000  0.000  0.118
   10  0.000  0.093  0.023  0.001  0.000  0.000  0.000  0.000  0.000  0.000  0.000  0.000  0.000  0.000  0.000  0.000  0.118
   11  0.000  0.000  0.000  0.000  0.006  0.002  0.000  0.000  0.000  0.000  0.000  0.000  0.000  0.001  0.000  0.000  0.009
   12  0.000  0.000  0.000  0.000  0.006  0.002  0.000  0.000  0.000  0.000  0.000  0.000  0.000  0.001  0.000  0.000  0.009
tot    0.000  0.589  0.113  0.009  0.034  0.024  0.000  0.000  0.000  0.000  0.000  0.000  0.001  0.001  0.001  0.001  0.773
```

The filled states of r²SCAN, per eV and atom, summed from VASP's projections with a Gaussian of standard deviation 0.15 eV, and the two spectra in barns per eV and atom, are below. Rows with next to no filled states are left out.

| Binding energy (eV) | Li s | Li p | Li d | Li f | O s | O p | Sn s | Sn p | Sn d | Sn f | At 1.5 keV | At 6 keV |
| --- | --- | --- | --- | --- | --- | --- | --- | --- | --- | --- | --- | --- |
| -0.2 | 0.000 | 0.000 | 0.001 | 0.000 | 0.000 | 0.013 | 0.000 | 0.000 | 0.000 | 0.000 | 15.1 | 0.156 |
| 0.0 | 0.000 | 0.002 | 0.006 | 0.001 | 0.000 | 0.152 | 0.000 | 0.000 | 0.004 | 0.002 | 50.1 | 0.528 |
| 0.2 | 0.001 | 0.010 | 0.019 | 0.004 | 0.001 | 0.536 | 0.000 | 0.002 | 0.018 | 0.007 | 107 | 1.16 |
| 0.4 | 0.002 | 0.022 | 0.023 | 0.006 | 0.001 | 0.786 | 0.000 | 0.004 | 0.031 | 0.012 | 157 | 1.77 |
| 0.6 | 0.003 | 0.031 | 0.019 | 0.006 | 0.001 | 0.780 | 0.001 | 0.006 | 0.034 | 0.012 | 176 | 2.06 |
| 0.8 | 0.005 | 0.034 | 0.014 | 0.006 | 0.002 | 0.679 | 0.001 | 0.008 | 0.028 | 0.012 | 166 | 2.03 |
| 1.0 | 0.008 | 0.037 | 0.012 | 0.005 | 0.002 | 0.607 | 0.001 | 0.011 | 0.021 | 0.012 | 148 | 1.93 |
| 1.2 | 0.011 | 0.038 | 0.010 | 0.005 | 0.002 | 0.575 | 0.001 | 0.014 | 0.019 | 0.012 | 132 | 1.86 |
| 1.4 | 0.011 | 0.034 | 0.007 | 0.004 | 0.003 | 0.480 | 0.002 | 0.016 | 0.016 | 0.011 | 117 | 1.8 |
| 1.6 | 0.011 | 0.026 | 0.005 | 0.003 | 0.003 | 0.369 | 0.003 | 0.016 | 0.013 | 0.008 | 103 | 1.71 |
| 1.8 | 0.012 | 0.022 | 0.004 | 0.002 | 0.003 | 0.306 | 0.002 | 0.016 | 0.011 | 0.007 | 94.3 | 1.66 |
| 2.0 | 0.016 | 0.023 | 0.004 | 0.002 | 0.004 | 0.308 | 0.002 | 0.017 | 0.012 | 0.006 | 94.1 | 1.71 |
| 2.2 | 0.018 | 0.020 | 0.005 | 0.002 | 0.005 | 0.300 | 0.003 | 0.019 | 0.013 | 0.005 | 96.5 | 1.83 |
| 2.4 | 0.017 | 0.015 | 0.004 | 0.002 | 0.005 | 0.262 | 0.003 | 0.022 | 0.013 | 0.004 | 94.8 | 1.89 |
| 2.6 | 0.015 | 0.010 | 0.003 | 0.001 | 0.005 | 0.210 | 0.002 | 0.023 | 0.011 | 0.003 | 89.7 | 1.89 |
| 2.8 | 0.015 | 0.009 | 0.003 | 0.001 | 0.005 | 0.205 | 0.002 | 0.027 | 0.010 | 0.002 | 84.4 | 1.89 |
| 3.0 | 0.013 | 0.008 | 0.003 | 0.001 | 0.004 | 0.182 | 0.002 | 0.028 | 0.008 | 0.002 | 78.3 | 1.9 |
| 3.2 | 0.007 | 0.005 | 0.002 | 0.001 | 0.003 | 0.138 | 0.001 | 0.029 | 0.005 | 0.002 | 75.6 | 2.02 |
| 3.4 | 0.007 | 0.008 | 0.003 | 0.001 | 0.004 | 0.174 | 0.002 | 0.043 | 0.005 | 0.002 | 82 | 2.35 |
| 3.6 | 0.007 | 0.010 | 0.004 | 0.001 | 0.006 | 0.195 | 0.003 | 0.051 | 0.006 | 0.002 | 90.7 | 2.71 |
| 3.8 | 0.006 | 0.012 | 0.003 | 0.001 | 0.005 | 0.194 | 0.003 | 0.054 | 0.005 | 0.002 | 92.2 | 2.85 |
| 4.0 | 0.004 | 0.014 | 0.003 | 0.001 | 0.005 | 0.180 | 0.004 | 0.052 | 0.004 | 0.002 | 83.3 | 2.64 |
| 4.2 | 0.002 | 0.012 | 0.002 | 0.000 | 0.004 | 0.126 | 0.004 | 0.037 | 0.003 | 0.001 | 66 | 2.16 |
| 4.4 | 0.001 | 0.009 | 0.001 | 0.000 | 0.003 | 0.083 | 0.003 | 0.025 | 0.001 | 0.001 | 49.4 | 1.7 |
| 4.6 | 0.001 | 0.007 | 0.001 | 0.000 | 0.003 | 0.063 | 0.005 | 0.019 | 0.001 | 0.000 | 42.9 | 1.63 |
| 4.8 | 0.002 | 0.004 | 0.001 | 0.000 | 0.006 | 0.054 | 0.018 | 0.010 | 0.001 | 0.000 | 48.8 | 2.06 |
| 5.0 | 0.002 | 0.003 | 0.001 | 0.001 | 0.011 | 0.066 | 0.036 | 0.008 | 0.002 | 0.001 | 60.6 | 2.73 |
| 5.2 | 0.001 | 0.003 | 0.001 | 0.001 | 0.012 | 0.068 | 0.042 | 0.007 | 0.002 | 0.001 | 67.9 | 3.16 |
| 5.4 | 0.001 | 0.002 | 0.001 | 0.001 | 0.011 | 0.064 | 0.044 | 0.007 | 0.002 | 0.001 | 64.3 | 3.05 |
| 5.6 | 0.000 | 0.001 | 0.001 | 0.000 | 0.007 | 0.044 | 0.032 | 0.005 | 0.001 | 0.001 | 51.3 | 2.47 |
| 5.8 | 0.000 | 0.001 | 0.001 | 0.000 | 0.004 | 0.025 | 0.019 | 0.002 | 0.001 | 0.000 | 38.6 | 1.9 |
| 6.0 | 0.000 | 0.001 | 0.000 | 0.000 | 0.003 | 0.023 | 0.020 | 0.002 | 0.001 | 0.000 | 35.9 | 1.82 |
| 6.2 | 0.000 | 0.001 | 0.001 | 0.000 | 0.004 | 0.033 | 0.029 | 0.003 | 0.001 | 0.000 | 44.2 | 2.3 |
| 6.4 | 0.000 | 0.001 | 0.001 | 0.000 | 0.006 | 0.049 | 0.045 | 0.004 | 0.001 | 0.001 | 55.7 | 2.95 |
| 6.6 | 0.000 | 0.001 | 0.001 | 0.000 | 0.006 | 0.053 | 0.050 | 0.004 | 0.001 | 0.001 | 61.4 | 3.31 |
| 6.8 | 0.000 | 0.001 | 0.001 | 0.000 | 0.005 | 0.049 | 0.048 | 0.003 | 0.001 | 0.001 | 57.8 | 3.17 |
| 7.0 | 0.000 | 0.001 | 0.001 | 0.000 | 0.004 | 0.039 | 0.040 | 0.002 | 0.001 | 0.000 | 46.3 | 2.59 |
| 7.2 | 0.000 | 0.000 | 0.001 | 0.000 | 0.002 | 0.023 | 0.025 | 0.001 | 0.000 | 0.000 | 30.5 | 1.74 |
| 7.4 | 0.000 | 0.000 | 0.000 | 0.000 | 0.000 | 0.009 | 0.011 | 0.000 | 0.000 | 0.000 | 15.6 | 0.902 |
| 7.6 | 0.000 | 0.000 | 0.000 | 0.000 | 0.000 | 0.002 | 0.002 | 0.000 | 0.000 | 0.000 | 5.7 | 0.335 |
| 15.2 | 0.000 | 0.000 | 0.000 | 0.000 | 0.002 | 0.000 | 0.000 | 0.000 | 0.001 | 0.000 | 58.5 | 0.947 |
| 15.4 | 0.000 | 0.001 | 0.001 | 0.000 | 0.044 | 0.000 | 0.000 | 0.000 | 0.016 | 0.000 | 192 | 3.11 |
| 15.6 | 0.001 | 0.003 | 0.002 | 0.001 | 0.190 | 0.000 | 0.001 | 0.001 | 0.068 | 0.000 | 379 | 6.16 |
| 15.8 | 0.001 | 0.004 | 0.003 | 0.001 | 0.252 | 0.001 | 0.001 | 0.003 | 0.087 | 0.001 | 489 | 8.01 |
| 16.0 | 0.001 | 0.003 | 0.002 | 0.001 | 0.207 | 0.001 | 0.001 | 0.004 | 0.066 | 0.001 | 472 | 7.82 |
| 16.2 | 0.001 | 0.003 | 0.002 | 0.001 | 0.180 | 0.001 | 0.001 | 0.005 | 0.053 | 0.001 | 399 | 6.72 |
| 16.4 | 0.001 | 0.003 | 0.001 | 0.000 | 0.143 | 0.001 | 0.001 | 0.005 | 0.038 | 0.001 | 339 | 5.82 |
| 16.6 | 0.001 | 0.003 | 0.001 | 0.000 | 0.150 | 0.001 | 0.001 | 0.006 | 0.033 | 0.001 | 324 | 5.72 |
| 16.8 | 0.001 | 0.004 | 0.002 | 0.001 | 0.195 | 0.002 | 0.002 | 0.009 | 0.035 | 0.002 | 347 | 6.32 |
| 17.0 | 0.001 | 0.004 | 0.002 | 0.001 | 0.229 | 0.002 | 0.002 | 0.012 | 0.031 | 0.003 | 379 | 7.14 |
| 17.2 | 0.002 | 0.005 | 0.002 | 0.001 | 0.284 | 0.002 | 0.002 | 0.017 | 0.021 | 0.004 | 402 | 7.86 |
| 17.4 | 0.003 | 0.006 | 0.002 | 0.001 | 0.336 | 0.002 | 0.004 | 0.020 | 0.014 | 0.005 | 393 | 7.95 |
| 17.6 | 0.003 | 0.005 | 0.002 | 0.001 | 0.262 | 0.002 | 0.008 | 0.015 | 0.009 | 0.003 | 334 | 6.95 |
| 17.8 | 0.002 | 0.003 | 0.001 | 0.000 | 0.164 | 0.001 | 0.010 | 0.008 | 0.007 | 0.002 | 261 | 5.59 |
| 18.0 | 0.002 | 0.003 | 0.001 | 0.000 | 0.134 | 0.001 | 0.013 | 0.004 | 0.008 | 0.001 | 222 | 4.91 |
| 18.2 | 0.002 | 0.003 | 0.001 | 0.000 | 0.161 | 0.002 | 0.020 | 0.004 | 0.011 | 0.001 | 209 | 4.73 |
| 18.4 | 0.003 | 0.002 | 0.000 | 0.000 | 0.133 | 0.001 | 0.018 | 0.002 | 0.008 | 0.000 | 175 | 4.04 |
| 18.6 | 0.002 | 0.001 | 0.000 | 0.000 | 0.076 | 0.001 | 0.011 | 0.001 | 0.004 | 0.000 | 115 | 2.69 |
| 18.8 | 0.001 | 0.000 | 0.000 | 0.000 | 0.028 | 0.000 | 0.005 | 0.000 | 0.001 | 0.000 | 56.5 | 1.34 |
| 19.0 | 0.000 | 0.000 | 0.000 | 0.000 | 0.004 | 0.000 | 0.001 | 0.000 | 0.000 | 0.000 | 24.3 | 0.53 |
| 19.4 | 0.000 | 0.000 | 0.000 | 0.000 | 0.000 | 0.000 | 0.000 | 0.000 | 0.004 | 0.000 | 467 | 6.16 |
| 19.6 | 0.000 | 0.000 | 0.000 | 0.000 | 0.000 | 0.000 | 0.000 | 0.000 | 0.153 | 0.000 | 1900 | 25.1 |
| 19.8 | 0.000 | 0.000 | 0.000 | 0.000 | 0.002 | 0.001 | 0.000 | 0.000 | 1.281 | 0.000 | 4400 | 58 |
| 20.0 | 0.000 | 0.000 | 0.000 | 0.000 | 0.007 | 0.004 | 0.001 | 0.000 | 2.422 | 0.000 | 5950 | 78.5 |
| 20.2 | 0.000 | 0.000 | 0.000 | 0.000 | 0.021 | 0.005 | 0.001 | 0.001 | 1.343 | 0.000 | 5050 | 66.8 |
| 20.4 | 0.000 | 0.001 | 0.000 | 0.000 | 0.042 | 0.006 | 0.001 | 0.001 | 0.647 | 0.000 | 3310 | 43.9 |
| 20.6 | 0.000 | 0.001 | 0.000 | 0.000 | 0.059 | 0.005 | 0.001 | 0.001 | 0.531 | 0.000 | 2370 | 31.7 |
| 20.8 | 0.000 | 0.001 | 0.001 | 0.000 | 0.089 | 0.005 | 0.001 | 0.001 | 0.585 | 0.000 | 2060 | 27.8 |
| 21.0 | 0.000 | 0.001 | 0.001 | 0.000 | 0.092 | 0.004 | 0.000 | 0.000 | 0.538 | 0.000 | 1630 | 22 |
| 21.2 | 0.000 | 0.000 | 0.000 | 0.000 | 0.030 | 0.001 | 0.000 | 0.000 | 0.167 | 0.000 | 904 | 12.2 |
| 21.4 | 0.000 | 0.000 | 0.000 | 0.000 | 0.002 | 0.000 | 0.000 | 0.000 | 0.012 | 0.000 | 308 | 4.15 |

The peaks at 1.5 keV are below. A peak's place in LAK is the energy that has the same share of the electrons above it.

| Phase | Binding energy (eV) | In LAK (eV) | Height (b/eV per atom) | Made of |
| --- | --- | --- | --- | --- |
| Li2SnO3 | 0.6 ± <0.1 | 0.6 | 176 | Sn d 62%, O p 34% |
| Li2SnO3 | 3.7 ± 0.1 | 3.6 | 92.7 | Sn p 53%, Sn d 21%, O p 16% |
| Li2SnO3 | 5.2 ± 0.1 | 5.1 | 67.9 | Sn s 53%, O s 17%, Sn p 11%, Sn d 11% |
| Li2SnO3 | 6.6 ± 0.1 | 6.5 | 61.4 | Sn s 70%, O s 10% |
| Li2SnO3 | 15.9 ± 0.5 | 16.4 | 493 | Sn d 52%, O s 47% |
| Li2SnO3 | 17.3 ± 0.5 | 17.8 | 403 | O s 78%, Sn d 17% |
| Li2SnO3 | 20.0 ± 0.2 | 20.2 | 5950 | Sn d 100% |

### SnO2, a competing phase

In r²SCAN, on a 9×6×6 mesh, the highest filled level is at 4.4772 eV. The settings and the last cycles are below, and then, as a sample of VASP's projections, those of the highest filled band at the first k-point. The atoms are 4 O, 2 Sn, in that order.

```
ENCUT = 500
ISMEAR = 0
SIGMA = 0.03
METAGGA = R2SCAN
LORBIT = 1
RWIGS = 0.85 1.39

       N       E                     dE             d eps       ncg     rms          rms(c)
DAV:  22    -0.847732483353E+02    0.31884E-04   -0.69832E-05  5246   0.271E-01    0.990E-03
DAV:  23    -0.847732495273E+02   -0.11921E-05   -0.25908E-05  3192   0.494E-02
   1 F= -.84773250E+02 E0= -.84773250E+02  d E =-.108724E-19

band    26 # energy    4.47724116 # occ.  2.00000000
ion      s     py     pz     px    dxy    dyz    dz2    dxz  x2-y2  fy3x2   fxyz   fyz2    fz3   fxz2   fzx2    fx3    tot
    1  0.000  0.093  0.000  0.093  0.000  0.000  0.000  0.000  0.000  0.000  0.000  0.000  0.000  0.000  0.000  0.000  0.186
    2  0.000  0.093  0.000  0.093  0.000  0.000  0.000  0.000  0.000  0.000  0.000  0.000  0.000  0.000  0.000  0.000  0.186
    3  0.000  0.093  0.000  0.093  0.000  0.000  0.000  0.000  0.000  0.000  0.000  0.000  0.000  0.000  0.000  0.000  0.186
    4  0.000  0.093  0.000  0.093  0.000  0.000  0.000  0.000  0.000  0.000  0.000  0.000  0.000  0.000  0.000  0.000  0.186
    5  0.000  0.000  0.000  0.000  0.000  0.000  0.000  0.000  0.000  0.000  0.000  0.000  0.000  0.000  0.000  0.000  0.000
    6  0.000  0.000  0.000  0.000  0.000  0.000  0.000  0.000  0.000  0.000  0.000  0.000  0.000  0.000  0.000  0.000  0.000
tot    0.000  0.372  0.000  0.372  0.000  0.000  0.000  0.000  0.000  0.000  0.000  0.000  0.000  0.000  0.000  0.000  0.745
```

In LAK, on a 9×6×6 mesh, the highest filled level is at 4.6724 eV. The settings and the last cycles are below, and then, as a sample of VASP's projections, those of the highest filled band at the first k-point. The atoms are 4 O, 2 Sn, in that order.

```
ENCUT = 500
ISMEAR = 0
SIGMA = 0.03
METAGGA = LAK
LORBIT = 1
RWIGS = 0.85 1.39

       N       E                     dE             d eps       ncg     rms          rms(c)
DAV:  13     0.255726779506E+02    0.14172E-04   -0.80815E-07  2672   0.594E-02    0.188E-02
DAV:  14     0.255726791227E+02    0.11721E-05   -0.16529E-06  2680   0.413E-02
   1 F= 0.25572679E+02 E0= 0.25572679E+02  d E =-.328873E-26

band    26 # energy    4.67235085 # occ.  2.00000000
ion      s     py     pz     px    dxy    dyz    dz2    dxz  x2-y2  fy3x2   fxyz   fyz2    fz3   fxz2   fzx2    fx3    tot
    1  0.000  0.093  0.000  0.093  0.000  0.000  0.000  0.000  0.000  0.000  0.000  0.000  0.000  0.000  0.000  0.000  0.186
    2  0.000  0.093  0.000  0.093  0.000  0.000  0.000  0.000  0.000  0.000  0.000  0.000  0.000  0.000  0.000  0.000  0.186
    3  0.000  0.093  0.000  0.093  0.000  0.000  0.000  0.000  0.000  0.000  0.000  0.000  0.000  0.000  0.000  0.000  0.186
    4  0.000  0.093  0.000  0.093  0.000  0.000  0.000  0.000  0.000  0.000  0.000  0.000  0.000  0.000  0.000  0.000  0.186
    5  0.000  0.000  0.000  0.000  0.000  0.000  0.000  0.000  0.000  0.000  0.000  0.000  0.000  0.000  0.000  0.000  0.000
    6  0.000  0.000  0.000  0.000  0.000  0.000  0.000  0.000  0.000  0.000  0.000  0.000  0.000  0.000  0.000  0.000  0.000
tot    0.000  0.371  0.000  0.371  0.000  0.000  0.000  0.000  0.000  0.000  0.000  0.000  0.000  0.000  0.000  0.000  0.742
```

The filled states of r²SCAN, per eV and atom, summed from VASP's projections with a Gaussian of standard deviation 0.15 eV, and the two spectra in barns per eV and atom, are below. Rows with next to no filled states are left out.

| Binding energy (eV) | O s | O p | Sn s | Sn p | Sn d | Sn f | At 1.5 keV | At 6 keV |
| --- | --- | --- | --- | --- | --- | --- | --- | --- |
| -0.2 | 0.000 | 0.003 | 0.000 | 0.000 | 0.000 | 0.000 | 1.38 | 0.0109 |
| 0.0 | 0.000 | 0.024 | 0.000 | 0.000 | 0.000 | 0.000 | 5.58 | 0.0485 |
| 0.2 | 0.000 | 0.083 | 0.000 | 0.000 | 0.001 | 0.001 | 18.7 | 0.179 |
| 0.4 | 0.000 | 0.215 | 0.000 | 0.001 | 0.003 | 0.003 | 52.4 | 0.542 |
| 0.6 | 0.001 | 0.535 | 0.000 | 0.002 | 0.015 | 0.012 | 115 | 1.26 |
| 0.8 | 0.001 | 0.970 | 0.001 | 0.006 | 0.033 | 0.024 | 191 | 2.19 |
| 1.0 | 0.001 | 1.006 | 0.002 | 0.008 | 0.046 | 0.024 | 252 | 3.06 |
| 1.2 | 0.002 | 0.911 | 0.003 | 0.010 | 0.061 | 0.020 | 282 | 3.6 |
| 1.4 | 0.003 | 0.703 | 0.003 | 0.013 | 0.056 | 0.014 | 278 | 3.78 |
| 1.6 | 0.004 | 0.615 | 0.003 | 0.020 | 0.052 | 0.012 | 254 | 3.69 |
| 1.8 | 0.004 | 0.480 | 0.003 | 0.022 | 0.040 | 0.010 | 218 | 3.42 |
| 2.0 | 0.006 | 0.377 | 0.003 | 0.027 | 0.030 | 0.009 | 181 | 3.11 |
| 2.2 | 0.006 | 0.306 | 0.003 | 0.028 | 0.022 | 0.008 | 153 | 2.9 |
| 2.4 | 0.006 | 0.282 | 0.004 | 0.031 | 0.018 | 0.008 | 141 | 2.89 |
| 2.6 | 0.006 | 0.310 | 0.004 | 0.041 | 0.020 | 0.008 | 141 | 3.05 |
| 2.8 | 0.006 | 0.276 | 0.004 | 0.039 | 0.017 | 0.007 | 144 | 3.25 |
| 3.0 | 0.008 | 0.334 | 0.005 | 0.051 | 0.019 | 0.008 | 147 | 3.46 |
| 3.2 | 0.006 | 0.272 | 0.005 | 0.047 | 0.016 | 0.007 | 146 | 3.64 |
| 3.4 | 0.007 | 0.267 | 0.007 | 0.056 | 0.013 | 0.007 | 152 | 4.06 |
| 3.6 | 0.008 | 0.351 | 0.010 | 0.080 | 0.015 | 0.010 | 163 | 4.59 |
| 3.8 | 0.007 | 0.325 | 0.008 | 0.079 | 0.012 | 0.010 | 165 | 4.81 |
| 4.0 | 0.006 | 0.315 | 0.007 | 0.083 | 0.011 | 0.009 | 159 | 4.79 |
| 4.2 | 0.005 | 0.274 | 0.010 | 0.075 | 0.010 | 0.007 | 153 | 4.74 |
| 4.4 | 0.007 | 0.262 | 0.017 | 0.072 | 0.011 | 0.006 | 144 | 4.6 |
| 4.6 | 0.006 | 0.211 | 0.015 | 0.061 | 0.008 | 0.005 | 128 | 4.15 |
| 4.8 | 0.004 | 0.170 | 0.009 | 0.053 | 0.007 | 0.003 | 109 | 3.58 |
| 5.0 | 0.003 | 0.148 | 0.008 | 0.049 | 0.006 | 0.003 | 98 | 3.32 |
| 5.2 | 0.005 | 0.141 | 0.016 | 0.046 | 0.005 | 0.003 | 93.7 | 3.37 |
| 5.4 | 0.007 | 0.122 | 0.028 | 0.034 | 0.005 | 0.003 | 88.1 | 3.38 |
| 5.6 | 0.007 | 0.078 | 0.029 | 0.018 | 0.004 | 0.002 | 77.8 | 3.16 |
| 5.8 | 0.007 | 0.063 | 0.034 | 0.010 | 0.004 | 0.001 | 69 | 2.93 |
| 6.0 | 0.006 | 0.052 | 0.031 | 0.007 | 0.004 | 0.001 | 66.6 | 2.94 |
| 6.2 | 0.006 | 0.054 | 0.032 | 0.008 | 0.003 | 0.001 | 78.4 | 3.62 |
| 6.4 | 0.010 | 0.102 | 0.067 | 0.015 | 0.004 | 0.003 | 103 | 4.93 |
| 6.6 | 0.012 | 0.119 | 0.089 | 0.014 | 0.005 | 0.003 | 117 | 5.79 |
| 6.8 | 0.008 | 0.088 | 0.072 | 0.008 | 0.004 | 0.001 | 116 | 5.88 |
| 7.0 | 0.007 | 0.084 | 0.070 | 0.009 | 0.003 | 0.001 | 122 | 6.35 |
| 7.2 | 0.010 | 0.138 | 0.119 | 0.014 | 0.005 | 0.002 | 136 | 7.27 |
| 7.4 | 0.007 | 0.125 | 0.111 | 0.013 | 0.003 | 0.002 | 131 | 7.13 |
| 7.6 | 0.003 | 0.081 | 0.076 | 0.007 | 0.002 | 0.001 | 104 | 5.76 |
| 7.8 | 0.003 | 0.064 | 0.063 | 0.005 | 0.002 | 0.001 | 72.8 | 4.04 |
| 8.0 | 0.002 | 0.027 | 0.028 | 0.001 | 0.001 | 0.000 | 41.6 | 2.3 |
| 8.2 | 0.000 | 0.006 | 0.006 | 0.000 | 0.000 | 0.000 | 17.2 | 0.942 |
| 8.4 | 0.000 | 0.000 | 0.001 | 0.000 | 0.000 | 0.000 | 4.81 | 0.26 |
| 15.8 | 0.003 | 0.000 | 0.000 | 0.000 | 0.002 | 0.000 | 89.3 | 1.46 |
| 16.0 | 0.053 | 0.000 | 0.002 | 0.001 | 0.026 | 0.000 | 306 | 4.99 |
| 16.2 | 0.248 | 0.002 | 0.006 | 0.005 | 0.116 | 0.001 | 646 | 10.6 |
| 16.4 | 0.421 | 0.003 | 0.007 | 0.012 | 0.184 | 0.003 | 878 | 14.4 |
| 16.6 | 0.335 | 0.003 | 0.003 | 0.012 | 0.136 | 0.004 | 833 | 13.7 |
| 16.8 | 0.237 | 0.002 | 0.002 | 0.011 | 0.087 | 0.003 | 636 | 10.6 |
| 17.0 | 0.174 | 0.002 | 0.002 | 0.009 | 0.058 | 0.003 | 467 | 7.9 |
| 17.2 | 0.148 | 0.001 | 0.002 | 0.008 | 0.043 | 0.003 | 387 | 6.7 |
| 17.4 | 0.180 | 0.002 | 0.003 | 0.011 | 0.049 | 0.003 | 384 | 6.8 |
| 17.6 | 0.169 | 0.002 | 0.005 | 0.011 | 0.045 | 0.003 | 434 | 7.84 |
| 17.8 | 0.263 | 0.003 | 0.011 | 0.017 | 0.066 | 0.004 | 518 | 9.54 |
| 18.0 | 0.322 | 0.003 | 0.012 | 0.023 | 0.071 | 0.005 | 560 | 10.5 |
| 18.2 | 0.268 | 0.002 | 0.011 | 0.019 | 0.046 | 0.004 | 528 | 10.2 |
| 18.4 | 0.293 | 0.002 | 0.014 | 0.021 | 0.039 | 0.004 | 470 | 9.32 |
| 18.6 | 0.236 | 0.002 | 0.015 | 0.016 | 0.031 | 0.003 | 399 | 8.09 |
| 18.8 | 0.170 | 0.001 | 0.016 | 0.009 | 0.024 | 0.002 | 325 | 6.72 |
| 19.0 | 0.151 | 0.001 | 0.017 | 0.007 | 0.023 | 0.001 | 269 | 5.62 |
| 19.2 | 0.113 | 0.000 | 0.016 | 0.004 | 0.021 | 0.001 | 223 | 4.67 |
| 19.4 | 0.089 | 0.000 | 0.014 | 0.002 | 0.020 | 0.000 | 182 | 3.72 |
| 19.6 | 0.051 | 0.000 | 0.009 | 0.001 | 0.015 | 0.000 | 221 | 3.77 |
| 19.8 | 0.014 | 0.000 | 0.003 | 0.000 | 0.009 | 0.000 | 887 | 12.1 |
| 20.0 | 0.001 | 0.000 | 0.000 | 0.000 | 0.235 | 0.000 | 3610 | 47.6 |
| 20.2 | 0.003 | 0.002 | 0.000 | 0.000 | 2.391 | 0.000 | 8710 | 115 |
| 20.4 | 0.014 | 0.010 | 0.002 | 0.001 | 4.985 | 0.000 | 12200 | 161 |
| 20.6 | 0.044 | 0.016 | 0.004 | 0.002 | 3.030 | 0.000 | 10600 | 140 |
| 20.8 | 0.077 | 0.013 | 0.004 | 0.003 | 1.310 | 0.001 | 6580 | 87.3 |
| 21.0 | 0.090 | 0.007 | 0.003 | 0.003 | 0.766 | 0.001 | 3870 | 51.9 |
| 21.2 | 0.110 | 0.005 | 0.003 | 0.003 | 0.634 | 0.001 | 3000 | 40.6 |
| 21.4 | 0.183 | 0.004 | 0.004 | 0.003 | 0.857 | 0.001 | 2880 | 39.2 |
| 21.6 | 0.179 | 0.003 | 0.003 | 0.002 | 0.776 | 0.001 | 2400 | 32.7 |
| 21.8 | 0.063 | 0.001 | 0.001 | 0.000 | 0.260 | 0.000 | 1370 | 18.6 |
| 22.0 | 0.006 | 0.000 | 0.000 | 0.000 | 0.025 | 0.000 | 484 | 6.61 |
| 22.2 | 0.000 | 0.000 | 0.000 | 0.000 | 0.001 | 0.000 | 103 | 1.4 |

The peaks at 1.5 keV are below. A peak's place in LAK is the energy that has the same share of the electrons above it.

| Phase | Binding energy (eV) | In LAK (eV) | Height (b/eV per atom) | Made of |
| --- | --- | --- | --- | --- |
| SnO2 | 1.3 ± <0.1 | 1.3 | 283 | Sn d 71%, O p 23% |
| SnO2 | 3.7 ± <0.1 | 3.7 | 165 | Sn p 45%, Sn d 29%, O p 16% |
| SnO2 | 7.3 ± 0.1 | 7.2 | 137 | Sn s 69% |
| SnO2 | 16.5 ± 0.5 | 17.0 | 888 | Sn d 57%, O s 41% |
| SnO2 | 18.0 ± 0.4 | 18.4 | 560 | O s 55%, Sn d 39% |
| SnO2 | 20.4 ± 0.2 | 20.6 | 12200 | Sn d 100% |

### InCuS2, a competing phase

In r²SCAN, on a 6×6×5 mesh, the highest filled level is at 4.6977 eV. The settings and the last cycles are below, and then, as a sample of VASP's projections, those of the highest filled band at the first k-point. The atoms are 4 S, 2 Cu, 2 In, in that order.

```
ENCUT = 500
ISMEAR = 0
SIGMA = 0.03
METAGGA = R2SCAN
LORBIT = 1
RWIGS = 1.1 1.32 1.42

       N       E                     dE             d eps       ncg     rms          rms(c)
DAV:   7    -0.104046727915E+03    0.16894E-04   -0.20924E-04  8008   0.250E-01    0.434E-02
DAV:   8    -0.104046726143E+03    0.17722E-05   -0.41873E-05  5944   0.108E-01
   1 F= -.10404673E+03 E0= -.10404673E+03  d E =-.339888E-20

band    36 # energy    4.69766593 # occ.  2.00000000
ion      s     py     pz     px    dxy    dyz    dz2    dxz  x2-y2  fy3x2   fxyz   fyz2    fz3   fxz2   fzx2    fx3    tot
    1  0.000  0.000  0.064  0.001  0.000  0.001  0.000  0.000  0.000  0.000  0.000  0.000  0.000  0.000  0.000  0.000  0.066
    2  0.000  0.001  0.064  0.000  0.000  0.000  0.000  0.001  0.000  0.000  0.000  0.000  0.000  0.000  0.000  0.000  0.066
    3  0.000  0.000  0.064  0.001  0.000  0.001  0.000  0.000  0.000  0.000  0.000  0.000  0.000  0.000  0.000  0.000  0.066
    4  0.000  0.001  0.064  0.000  0.000  0.000  0.000  0.001  0.000  0.000  0.000  0.000  0.000  0.000  0.000  0.000  0.066
    5  0.000  0.000  0.010  0.000  0.265  0.000  0.000  0.000  0.001  0.000  0.000  0.000  0.001  0.000  0.000  0.000  0.276
    6  0.000  0.000  0.010  0.000  0.265  0.000  0.000  0.000  0.001  0.000  0.000  0.000  0.001  0.000  0.000  0.000  0.276
    7  0.000  0.000  0.001  0.000  0.008  0.000  0.000  0.000  0.000  0.000  0.000  0.000  0.001  0.000  0.000  0.000  0.010
    8  0.000  0.000  0.001  0.000  0.008  0.000  0.000  0.000  0.000  0.000  0.000  0.000  0.001  0.000  0.000  0.000  0.010
tot    0.000  0.003  0.277  0.003  0.546  0.001  0.000  0.001  0.001  0.000  0.000  0.000  0.005  0.000  0.000  0.000  0.838
```

In LAK, on a 6×6×5 mesh, the highest filled level is at 4.9992 eV. The settings and the last cycles are below, and then, as a sample of VASP's projections, those of the highest filled band at the first k-point. The atoms are 4 S, 2 Cu, 2 In, in that order.

```
ENCUT = 500
ISMEAR = 0
SIGMA = 0.03
METAGGA = LAK
LORBIT = 1
RWIGS = 1.1 1.32 1.42

       N       E                     dE             d eps       ncg     rms          rms(c)
DAV:  10     0.664193328079E+02    0.15705E-04   -0.27906E-05  5304   0.901E-02    0.999E-03
DAV:  11     0.664193361060E+02    0.32981E-05   -0.72109E-06  4064   0.662E-02
   1 F= 0.66419336E+02 E0= 0.66419336E+02  d E =-.432219E-17

band    36 # energy    4.99924166 # occ.  2.00000000
ion      s     py     pz     px    dxy    dyz    dz2    dxz  x2-y2  fy3x2   fxyz   fyz2    fz3   fxz2   fzx2    fx3    tot
    1  0.000  0.000  0.057  0.001  0.000  0.001  0.000  0.000  0.000  0.000  0.000  0.000  0.000  0.000  0.000  0.000  0.059
    2  0.000  0.002  0.057  0.000  0.000  0.000  0.000  0.001  0.000  0.000  0.000  0.000  0.000  0.000  0.000  0.000  0.059
    3  0.000  0.000  0.057  0.002  0.000  0.001  0.000  0.000  0.000  0.000  0.000  0.000  0.000  0.000  0.000  0.000  0.059
    4  0.000  0.001  0.057  0.000  0.000  0.000  0.000  0.001  0.000  0.000  0.000  0.000  0.000  0.000  0.000  0.000  0.059
    5  0.000  0.000  0.010  0.000  0.285  0.000  0.000  0.000  0.001  0.000  0.000  0.000  0.001  0.000  0.000  0.000  0.296
    6  0.000  0.000  0.010  0.000  0.285  0.000  0.000  0.000  0.001  0.000  0.000  0.000  0.001  0.000  0.000  0.000  0.296
    7  0.000  0.000  0.001  0.000  0.007  0.000  0.000  0.000  0.000  0.000  0.000  0.000  0.001  0.000  0.000  0.000  0.009
    8  0.000  0.000  0.001  0.000  0.007  0.000  0.000  0.000  0.000  0.000  0.000  0.000  0.001  0.000  0.000  0.000  0.009
tot    0.000  0.003  0.249  0.003  0.584  0.001  0.000  0.001  0.002  0.000  0.000  0.000  0.004  0.000  0.000  0.000  0.848
```

The filled states of r²SCAN, per eV and atom, summed from VASP's projections with a Gaussian of standard deviation 0.15 eV, and the two spectra in barns per eV and atom, are below. Rows with next to no filled states are left out.

| Binding energy (eV) | S s | S p | S d | Cu s | Cu p | Cu d | In s | In p | In d | In f | At 1.5 keV | At 6 keV |
| --- | --- | --- | --- | --- | --- | --- | --- | --- | --- | --- | --- | --- |
| -0.2 | 0.000 | 0.004 | 0.000 | 0.000 | 0.000 | 0.007 | 0.000 | 0.000 | 0.000 | 0.000 | 34.3 | 0.248 |
| 0.0 | 0.000 | 0.025 | 0.000 | 0.000 | 0.002 | 0.057 | 0.000 | 0.001 | 0.002 | 0.000 | 109 | 0.8 |
| 0.2 | 0.002 | 0.078 | 0.002 | 0.000 | 0.009 | 0.202 | 0.001 | 0.004 | 0.004 | 0.001 | 243 | 1.82 |
| 0.4 | 0.004 | 0.130 | 0.004 | 0.001 | 0.020 | 0.409 | 0.003 | 0.009 | 0.006 | 0.001 | 404 | 3.1 |
| 0.6 | 0.008 | 0.144 | 0.006 | 0.003 | 0.025 | 0.567 | 0.006 | 0.014 | 0.005 | 0.002 | 539 | 4.2 |
| 0.8 | 0.011 | 0.121 | 0.006 | 0.005 | 0.023 | 0.638 | 0.008 | 0.015 | 0.004 | 0.001 | 638 | 4.96 |
| 1.0 | 0.012 | 0.102 | 0.006 | 0.006 | 0.021 | 0.733 | 0.009 | 0.015 | 0.004 | 0.001 | 745 | 5.63 |
| 1.2 | 0.011 | 0.104 | 0.009 | 0.004 | 0.022 | 0.977 | 0.014 | 0.016 | 0.006 | 0.001 | 886 | 6.38 |
| 1.4 | 0.010 | 0.085 | 0.010 | 0.003 | 0.020 | 1.126 | 0.017 | 0.016 | 0.006 | 0.001 | 1050 | 7.08 |
| 1.6 | 0.005 | 0.054 | 0.012 | 0.003 | 0.012 | 1.406 | 0.013 | 0.017 | 0.004 | 0.000 | 1240 | 7.64 |
| 1.8 | 0.003 | 0.039 | 0.018 | 0.005 | 0.006 | 2.034 | 0.014 | 0.016 | 0.003 | 0.000 | 1250 | 7.26 |
| 2.0 | 0.001 | 0.013 | 0.010 | 0.003 | 0.002 | 1.137 | 0.008 | 0.006 | 0.001 | 0.000 | 886 | 4.99 |
| 2.2 | 0.000 | 0.001 | 0.002 | 0.000 | 0.000 | 0.164 | 0.002 | 0.001 | 0.000 | 0.000 | 388 | 2.16 |
| 2.4 | 0.000 | 0.000 | 0.000 | 0.000 | 0.000 | 0.006 | 0.000 | 0.000 | 0.000 | 0.000 | 99.9 | 0.556 |
| 3.0 | 0.000 | 0.007 | 0.000 | 0.000 | 0.000 | 0.003 | 0.000 | 0.001 | 0.000 | 0.000 | 61.9 | 0.75 |
| 3.2 | 0.000 | 0.101 | 0.001 | 0.001 | 0.003 | 0.053 | 0.000 | 0.013 | 0.006 | 0.001 | 199 | 2.38 |
| 3.4 | 0.000 | 0.360 | 0.002 | 0.003 | 0.013 | 0.208 | 0.002 | 0.045 | 0.022 | 0.002 | 414 | 4.88 |
| 3.6 | 0.001 | 0.560 | 0.003 | 0.005 | 0.027 | 0.347 | 0.003 | 0.064 | 0.029 | 0.004 | 613 | 7.17 |
| 3.8 | 0.002 | 0.662 | 0.004 | 0.009 | 0.044 | 0.407 | 0.005 | 0.070 | 0.026 | 0.005 | 707 | 8.31 |
| 4.0 | 0.002 | 0.640 | 0.003 | 0.012 | 0.053 | 0.383 | 0.004 | 0.066 | 0.017 | 0.004 | 672 | 8.15 |
| 4.2 | 0.003 | 0.505 | 0.003 | 0.015 | 0.045 | 0.256 | 0.005 | 0.057 | 0.012 | 0.003 | 544 | 7.08 |
| 4.4 | 0.003 | 0.348 | 0.002 | 0.016 | 0.030 | 0.137 | 0.007 | 0.043 | 0.009 | 0.002 | 398 | 5.75 |
| 4.6 | 0.004 | 0.250 | 0.001 | 0.015 | 0.021 | 0.078 | 0.006 | 0.033 | 0.008 | 0.001 | 295 | 4.79 |
| 4.8 | 0.005 | 0.236 | 0.001 | 0.020 | 0.017 | 0.066 | 0.006 | 0.035 | 0.007 | 0.001 | 241 | 4.32 |
| 5.0 | 0.006 | 0.205 | 0.001 | 0.025 | 0.012 | 0.056 | 0.005 | 0.030 | 0.007 | 0.001 | 205 | 3.99 |
| 5.2 | 0.005 | 0.138 | 0.000 | 0.030 | 0.006 | 0.033 | 0.003 | 0.017 | 0.005 | 0.000 | 172 | 3.76 |
| 5.4 | 0.005 | 0.142 | 0.001 | 0.053 | 0.004 | 0.021 | 0.002 | 0.013 | 0.004 | 0.000 | 157 | 3.87 |
| 5.6 | 0.004 | 0.172 | 0.001 | 0.069 | 0.004 | 0.017 | 0.003 | 0.018 | 0.003 | 0.000 | 144 | 3.85 |
| 5.8 | 0.002 | 0.117 | 0.001 | 0.046 | 0.003 | 0.009 | 0.002 | 0.015 | 0.002 | 0.000 | 111 | 3.15 |
| 6.0 | 0.001 | 0.045 | 0.000 | 0.017 | 0.001 | 0.003 | 0.003 | 0.006 | 0.000 | 0.000 | 81.3 | 2.65 |
| 6.2 | 0.005 | 0.036 | 0.001 | 0.007 | 0.001 | 0.005 | 0.026 | 0.002 | 0.000 | 0.000 | 99.7 | 3.92 |
| 6.4 | 0.016 | 0.106 | 0.002 | 0.013 | 0.004 | 0.015 | 0.092 | 0.004 | 0.002 | 0.001 | 167 | 7.07 |
| 6.6 | 0.021 | 0.161 | 0.003 | 0.013 | 0.006 | 0.019 | 0.155 | 0.006 | 0.003 | 0.001 | 232 | 10.1 |
| 6.8 | 0.018 | 0.181 | 0.003 | 0.007 | 0.008 | 0.015 | 0.193 | 0.007 | 0.003 | 0.002 | 236 | 10.5 |
| 7.0 | 0.009 | 0.111 | 0.002 | 0.002 | 0.006 | 0.007 | 0.122 | 0.004 | 0.002 | 0.001 | 167 | 7.58 |
| 7.2 | 0.002 | 0.023 | 0.000 | 0.000 | 0.001 | 0.001 | 0.026 | 0.001 | 0.000 | 0.000 | 76.9 | 3.54 |
| 7.4 | 0.000 | 0.001 | 0.000 | 0.000 | 0.000 | 0.000 | 0.001 | 0.000 | 0.000 | 0.000 | 21.9 | 1.01 |
| 12.8 | 0.010 | 0.000 | 0.000 | 0.000 | 0.000 | 0.000 | 0.000 | 0.000 | 0.003 | 0.000 | 173 | 4.31 |
| 13.0 | 0.152 | 0.000 | 0.000 | 0.001 | 0.004 | 0.004 | 0.000 | 0.005 | 0.048 | 0.000 | 526 | 13.1 |
| 13.2 | 0.527 | 0.001 | 0.000 | 0.007 | 0.014 | 0.012 | 0.003 | 0.017 | 0.168 | 0.001 | 966 | 24.1 |
| 13.4 | 0.608 | 0.001 | 0.000 | 0.013 | 0.015 | 0.012 | 0.007 | 0.018 | 0.200 | 0.001 | 1140 | 28.6 |
| 13.6 | 0.414 | 0.002 | 0.000 | 0.011 | 0.009 | 0.007 | 0.012 | 0.011 | 0.135 | 0.001 | 967 | 24.4 |
| 13.8 | 0.254 | 0.001 | 0.000 | 0.006 | 0.006 | 0.004 | 0.014 | 0.005 | 0.077 | 0.001 | 678 | 17.5 |
| 14.0 | 0.191 | 0.001 | 0.000 | 0.004 | 0.004 | 0.003 | 0.016 | 0.003 | 0.050 | 0.001 | 473 | 12.6 |
| 14.2 | 0.170 | 0.001 | 0.000 | 0.005 | 0.003 | 0.002 | 0.017 | 0.002 | 0.042 | 0.001 | 353 | 9.72 |
| 14.4 | 0.117 | 0.001 | 0.000 | 0.005 | 0.002 | 0.001 | 0.012 | 0.001 | 0.028 | 0.001 | 258 | 7.25 |
| 14.6 | 0.078 | 0.001 | 0.000 | 0.004 | 0.001 | 0.000 | 0.009 | 0.000 | 0.017 | 0.000 | 181 | 5.01 |
| 14.8 | 0.043 | 0.000 | 0.000 | 0.003 | 0.000 | 0.000 | 0.005 | 0.000 | 0.007 | 0.000 | 236 | 4.59 |
| 15.0 | 0.015 | 0.000 | 0.000 | 0.001 | 0.000 | 0.000 | 0.002 | 0.000 | 0.016 | 0.000 | 952 | 12.8 |
| 15.2 | 0.002 | 0.000 | 0.000 | 0.000 | 0.000 | 0.000 | 0.000 | 0.000 | 0.446 | 0.000 | 3290 | 41.8 |
| 15.4 | 0.004 | 0.005 | 0.001 | 0.000 | 0.000 | 0.000 | 0.000 | 0.000 | 2.687 | 0.000 | 6750 | 85.6 |
| 15.6 | 0.032 | 0.011 | 0.002 | 0.000 | 0.000 | 0.000 | 0.002 | 0.001 | 3.610 | 0.000 | 8470 | 109 |
| 15.8 | 0.135 | 0.010 | 0.002 | 0.001 | 0.002 | 0.001 | 0.003 | 0.003 | 2.131 | 0.000 | 7360 | 96.2 |
| 16.0 | 0.218 | 0.008 | 0.001 | 0.003 | 0.003 | 0.002 | 0.002 | 0.006 | 1.731 | 0.000 | 5070 | 67.9 |
| 16.2 | 0.089 | 0.003 | 0.000 | 0.002 | 0.001 | 0.001 | 0.000 | 0.003 | 0.635 | 0.000 | 2690 | 36.7 |
| 16.4 | 0.007 | 0.000 | 0.000 | 0.000 | 0.000 | 0.000 | 0.000 | 0.000 | 0.049 | 0.000 | 943 | 13 |
| 16.6 | 0.000 | 0.000 | 0.000 | 0.000 | 0.000 | 0.000 | 0.000 | 0.000 | 0.001 | 0.000 | 196 | 2.7 |

The peaks at 1.5 keV are below. A peak's place in LAK is the energy that has the same share of the electrons above it.

| Phase | Binding energy (eV) | In LAK (eV) | Height (b/eV per atom) | Made of |
| --- | --- | --- | --- | --- |
| InCuS2 | 1.7 ± 0.1 | 1.6 | 1290 | Cu d 95% |
| InCuS2 | 3.8 ± 0.1 | 3.9 | 707 | Cu d 41%, S p 35%, In d 10% |
| InCuS2 | 6.7 ± <0.1 | 6.7 | 244 | In s 52%, S p 25% |
| InCuS2 | 13.4 ± 0.3 | 13.7 | 1140 | S s 53%, In d 43% |
| InCuS2 | 15.6 ± 0.3 | 15.9 | 8470 | In d 99% |

### In2O3, a competing phase

In r²SCAN, on a 4×4×4 mesh, the highest filled level is at 3.9249 eV. The settings and the last cycles are below, and then, as a sample of VASP's projections, those of the highest filled band at the first k-point. The atoms are 24 O, 16 In, in that order.

```
ENCUT = 500
ISMEAR = 0
SIGMA = 0.03
METAGGA = R2SCAN
LORBIT = 1
RWIGS = 0.85 1.42

       N       E                     dE             d eps       ncg     rms          rms(c)
DAV:   8    -0.580060785289E+03   -0.41029E-04   -0.37033E-04  3248   0.442E-01    0.151E-01
DAV:   9    -0.580060760090E+03    0.25199E-04   -0.21062E-04  2704   0.285E-01
   1 F= -.58006076E+03 E0= -.58006076E+03  d E =-.679567E-15

band   176 # energy    3.92490653 # occ.  2.00000000
ion      s     py     pz     px    dxy    dyz    dz2    dxz  x2-y2  fy3x2   fxyz   fyz2    fz3   fxz2   fzx2    fx3    tot
    1  0.000  0.018  0.000  0.003  0.000  0.000  0.000  0.000  0.000  0.000  0.000  0.000  0.000  0.000  0.000  0.000  0.020
    2  0.000  0.000  0.002  0.021  0.000  0.000  0.000  0.000  0.000  0.000  0.000  0.000  0.000  0.000  0.000  0.000  0.023
    3  0.000  0.014  0.014  0.002  0.000  0.000  0.000  0.000  0.000  0.000  0.000  0.000  0.000  0.000  0.000  0.000  0.030
    4  0.000  0.002  0.021  0.000  0.000  0.000  0.000  0.000  0.000  0.000  0.000  0.000  0.000  0.000  0.000  0.000  0.023
    5  0.000  0.000  0.002  0.021  0.000  0.000  0.000  0.000  0.000  0.000  0.000  0.000  0.000  0.000  0.000  0.000  0.023
    6  0.000  0.014  0.002  0.014  0.000  0.000  0.000  0.000  0.000  0.000  0.000  0.000  0.000  0.000  0.000  0.000  0.030
    7  0.000  0.034  0.005  0.003  0.000  0.000  0.000  0.000  0.000  0.000  0.000  0.000  0.000  0.000  0.000  0.000  0.042
    8  0.000  0.021  0.000  0.002  0.000  0.000  0.000  0.000  0.000  0.000  0.000  0.000  0.000  0.000  0.000  0.000  0.023
    9  0.000  0.002  0.014  0.014  0.000  0.000  0.000  0.000  0.000  0.000  0.000  0.000  0.000  0.000  0.000  0.000  0.030
   10  0.000  0.003  0.034  0.006  0.000  0.000  0.000  0.000  0.000  0.000  0.000  0.000  0.000  0.000  0.000  0.000  0.042
   11  0.000  0.000  0.003  0.018  0.000  0.000  0.000  0.000  0.000  0.000  0.000  0.000  0.000  0.000  0.000  0.000  0.020
   12  0.000  0.021  0.000  0.002  0.000  0.000  0.000  0.000  0.000  0.000  0.000  0.000  0.000  0.000  0.000  0.000  0.023
   13  0.000  0.003  0.034  0.006  0.000  0.000  0.000  0.000  0.000  0.000  0.000  0.000  0.000  0.000  0.000  0.000  0.042
   14  0.000  0.014  0.002  0.014  0.000  0.000  0.000  0.000  0.000  0.000  0.000  0.000  0.000  0.000  0.000  0.000  0.030
   15  0.000  0.003  0.018  0.000  0.000  0.000  0.000  0.000  0.000  0.000  0.000  0.000  0.000  0.000  0.000  0.000  0.021
   16  0.000  0.006  0.003  0.034  0.000  0.000  0.000  0.000  0.000  0.000  0.000  0.000  0.000  0.000  0.000  0.000  0.042
   17  0.000  0.003  0.018  0.000  0.000  0.000  0.000  0.000  0.000  0.000  0.000  0.000  0.000  0.000  0.000  0.000  0.021
   18  0.000  0.002  0.014  0.014  0.000  0.000  0.000  0.000  0.000  0.000  0.000  0.000  0.000  0.000  0.000  0.000  0.030
   19  0.000  0.002  0.021  0.000  0.000  0.000  0.000  0.000  0.000  0.000  0.000  0.000  0.000  0.000  0.000  0.000  0.023
   20  0.000  0.014  0.014  0.002  0.000  0.000  0.000  0.000  0.000  0.000  0.000  0.000  0.000  0.000  0.000  0.000  0.030
   21  0.000  0.006  0.003  0.034  0.000  0.000  0.000  0.000  0.000  0.000  0.000  0.000  0.000  0.000  0.000  0.000  0.042
   22  0.000  0.000  0.003  0.018  0.000  0.000  0.000  0.000  0.000  0.000  0.000  0.000  0.000  0.000  0.000  0.000  0.020
   23  0.000  0.034  0.005  0.003  0.000  0.000  0.000  0.000  0.000  0.000  0.000  0.000  0.000  0.000  0.000  0.000  0.042
   24  0.000  0.018  0.000  0.003  0.000  0.000  0.000  0.000  0.000  0.000  0.000  0.000  0.000  0.000  0.000  0.000  0.020
   25  0.000  0.000  0.000  0.000  0.000  0.004  0.000  0.003  0.000  0.000  0.000  0.000  0.000  0.000  0.000  0.000  0.007
   26  0.000  0.000  0.000  0.000  0.000  0.004  0.000  0.003  0.000  0.000  0.000  0.000  0.000  0.000  0.000  0.000  0.007
   27  0.000  0.000  0.000  0.000  0.002  0.006  0.000  0.000  0.001  0.000  0.000  0.000  0.000  0.000  0.000  0.000  0.009
   28  0.000  0.000  0.000  0.000  0.000  0.002  0.001  0.006  0.000  0.000  0.000  0.000  0.000  0.000  0.000  0.000  0.009
   29  0.000  0.000  0.000  0.000  0.000  0.002  0.000  0.000  0.000  0.000  0.000  0.000  0.000  0.000  0.000  0.000  0.003
   30  0.000  0.000  0.000  0.000  0.000  0.002  0.000  0.000  0.000  0.000  0.000  0.000  0.000  0.000  0.000  0.000  0.003
   31  0.000  0.000  0.000  0.000  0.000  0.000  0.000  0.002  0.000  0.000  0.000  0.000  0.000  0.000  0.000  0.000  0.003
   32  0.000  0.000  0.000  0.000  0.000  0.000  0.000  0.002  0.000  0.000  0.000  0.000  0.000  0.000  0.000  0.000  0.003
   33  0.000  0.000  0.000  0.000  0.002  0.000  0.000  0.000  0.000  0.000  0.000  0.000  0.000  0.000  0.000  0.000  0.003
   34  0.000  0.000  0.000  0.000  0.004  0.003  0.000  0.000  0.000  0.000  0.000  0.000  0.000  0.000  0.000  0.000  0.007
   35  0.000  0.000  0.000  0.000  0.001  0.001  0.000  0.001  0.000  0.000  0.000  0.000  0.000  0.000  0.000  0.000  0.002
   36  0.000  0.000  0.000  0.000  0.006  0.000  0.001  0.002  0.000  0.000  0.000  0.000  0.000  0.000  0.000  0.000  0.009
   37  0.000  0.000  0.000  0.000  0.004  0.003  0.000  0.000  0.000  0.000  0.000  0.000  0.000  0.000  0.000  0.000  0.007
   38  0.000  0.000  0.000  0.000  0.002  0.000  0.000  0.000  0.000  0.000  0.000  0.000  0.000  0.000  0.000  0.000  0.003
   39  0.000  0.000  0.000  0.000  0.003  0.000  0.000  0.004  0.000  0.000  0.000  0.000  0.000  0.000  0.000  0.000  0.007
   40  0.000  0.000  0.000  0.000  0.003  0.000  0.000  0.004  0.000  0.000  0.000  0.000  0.000  0.000  0.000  0.000  0.007
tot    0.000  0.232  0.232  0.233  0.026  0.026  0.002  0.026  0.002  0.001  0.001  0.001  0.000  0.001  0.001  0.001  0.784
```

In LAK, on a 4×4×4 mesh, the highest filled level is at 4.1401 eV. The settings and the last cycles are below, and then, as a sample of VASP's projections, those of the highest filled band at the first k-point. The atoms are 24 O, 16 In, in that order.

```
ENCUT = 500
ISMEAR = 0
SIGMA = 0.03
METAGGA = LAK
LORBIT = 1
RWIGS = 0.85 1.42

       N       E                     dE             d eps       ncg     rms          rms(c)
DAV:  14     0.268968819060E+03   -0.49964E-04   -0.11445E-03  4984   0.432E-01    0.595E-01
DAV:  15     0.268968795747E+03   -0.23314E-04   -0.62777E-05  2736   0.150E-01
   1 F= 0.26896880E+03 E0= 0.26896880E+03  d E =-.401559E-16

band   176 # energy    4.14006293 # occ.  2.00000000
ion      s     py     pz     px    dxy    dyz    dz2    dxz  x2-y2  fy3x2   fxyz   fyz2    fz3   fxz2   fzx2    fx3    tot
    1  0.000  0.019  0.000  0.004  0.000  0.000  0.000  0.000  0.000  0.000  0.000  0.000  0.000  0.000  0.000  0.000  0.023
    2  0.000  0.000  0.003  0.019  0.000  0.000  0.000  0.000  0.000  0.000  0.000  0.000  0.000  0.000  0.000  0.000  0.022
    3  0.000  0.013  0.014  0.001  0.000  0.000  0.000  0.000  0.000  0.000  0.000  0.000  0.000  0.000  0.000  0.000  0.028
    4  0.000  0.002  0.025  0.000  0.000  0.000  0.000  0.000  0.000  0.000  0.000  0.000  0.000  0.000  0.000  0.000  0.027
    5  0.000  0.000  0.003  0.019  0.000  0.000  0.000  0.000  0.000  0.000  0.000  0.000  0.000  0.000  0.000  0.000  0.022
    6  0.000  0.016  0.002  0.014  0.000  0.000  0.000  0.000  0.000  0.000  0.000  0.000  0.000  0.000  0.000  0.000  0.032
    7  0.000  0.033  0.007  0.002  0.000  0.000  0.000  0.000  0.000  0.000  0.000  0.000  0.000  0.000  0.000  0.000  0.041
    8  0.000  0.020  0.000  0.001  0.000  0.000  0.000  0.000  0.000  0.000  0.000  0.000  0.000  0.000  0.000  0.000  0.021
    9  0.000  0.003  0.015  0.012  0.000  0.000  0.000  0.000  0.000  0.000  0.000  0.000  0.000  0.000  0.000  0.000  0.030
   10  0.000  0.003  0.036  0.005  0.000  0.000  0.000  0.000  0.000  0.000  0.000  0.000  0.000  0.000  0.000  0.000  0.045
   11  0.000  0.000  0.003  0.015  0.000  0.000  0.000  0.000  0.000  0.000  0.000  0.000  0.000  0.000  0.000  0.000  0.018
   12  0.000  0.020  0.000  0.001  0.000  0.000  0.000  0.000  0.000  0.000  0.000  0.000  0.000  0.000  0.000  0.000  0.021
   13  0.000  0.003  0.036  0.005  0.000  0.000  0.000  0.000  0.000  0.000  0.000  0.000  0.000  0.000  0.000  0.000  0.045
   14  0.000  0.016  0.002  0.014  0.000  0.000  0.000  0.000  0.000  0.000  0.000  0.000  0.000  0.000  0.000  0.000  0.032
   15  0.000  0.002  0.018  0.000  0.000  0.000  0.000  0.000  0.000  0.000  0.000  0.000  0.000  0.000  0.000  0.000  0.020
   16  0.000  0.004  0.004  0.032  0.000  0.000  0.000  0.000  0.000  0.000  0.000  0.000  0.000  0.000  0.000  0.000  0.040
   17  0.000  0.002  0.018  0.000  0.000  0.000  0.000  0.000  0.000  0.000  0.000  0.000  0.000  0.000  0.000  0.000  0.020
   18  0.000  0.003  0.015  0.012  0.000  0.000  0.000  0.000  0.000  0.000  0.000  0.000  0.000  0.000  0.000  0.000  0.030
   19  0.000  0.002  0.025  0.000  0.000  0.000  0.000  0.000  0.000  0.000  0.000  0.000  0.000  0.000  0.000  0.000  0.027
   20  0.000  0.013  0.014  0.001  0.000  0.000  0.000  0.000  0.000  0.000  0.000  0.000  0.000  0.000  0.000  0.000  0.028
   21  0.000  0.004  0.004  0.032  0.000  0.000  0.000  0.000  0.000  0.000  0.000  0.000  0.000  0.000  0.000  0.000  0.040
   22  0.000  0.000  0.003  0.015  0.000  0.000  0.000  0.000  0.000  0.000  0.000  0.000  0.000  0.000  0.000  0.000  0.018
   23  0.000  0.033  0.007  0.002  0.000  0.000  0.000  0.000  0.000  0.000  0.000  0.000  0.000  0.000  0.000  0.000  0.041
   24  0.000  0.019  0.000  0.004  0.000  0.000  0.000  0.000  0.000  0.000  0.000  0.000  0.000  0.000  0.000  0.000  0.023
   25  0.000  0.000  0.000  0.000  0.000  0.004  0.000  0.003  0.000  0.000  0.000  0.000  0.000  0.000  0.000  0.000  0.007
   26  0.000  0.000  0.000  0.000  0.000  0.004  0.000  0.003  0.000  0.000  0.000  0.000  0.000  0.000  0.000  0.000  0.007
   27  0.000  0.000  0.000  0.000  0.002  0.006  0.000  0.000  0.001  0.000  0.000  0.000  0.000  0.000  0.000  0.000  0.009
   28  0.000  0.000  0.000  0.000  0.000  0.002  0.001  0.005  0.001  0.000  0.000  0.000  0.000  0.000  0.000  0.000  0.009
   29  0.000  0.000  0.000  0.000  0.000  0.002  0.000  0.000  0.000  0.000  0.000  0.000  0.000  0.000  0.000  0.000  0.003
   30  0.000  0.000  0.000  0.000  0.000  0.002  0.000  0.000  0.000  0.000  0.000  0.000  0.000  0.000  0.000  0.000  0.003
   31  0.000  0.000  0.000  0.000  0.000  0.000  0.000  0.002  0.000  0.000  0.000  0.000  0.000  0.000  0.000  0.000  0.004
   32  0.000  0.000  0.000  0.000  0.000  0.000  0.000  0.002  0.000  0.000  0.000  0.000  0.000  0.000  0.000  0.000  0.004
   33  0.000  0.000  0.000  0.000  0.002  0.000  0.000  0.001  0.000  0.000  0.000  0.000  0.000  0.000  0.000  0.000  0.004
   34  0.000  0.000  0.000  0.000  0.003  0.002  0.000  0.000  0.000  0.000  0.000  0.000  0.000  0.000  0.000  0.000  0.005
   35  0.000  0.000  0.000  0.000  0.001  0.001  0.000  0.000  0.000  0.000  0.000  0.000  0.000  0.000  0.000  0.000  0.002
   36  0.000  0.000  0.000  0.000  0.006  0.000  0.001  0.002  0.000  0.000  0.000  0.000  0.000  0.000  0.000  0.000  0.008
   37  0.000  0.000  0.000  0.000  0.003  0.002  0.000  0.000  0.000  0.000  0.000  0.000  0.000  0.000  0.000  0.000  0.005
   38  0.000  0.000  0.000  0.000  0.002  0.000  0.000  0.001  0.000  0.000  0.000  0.000  0.000  0.000  0.000  0.000  0.004
   39  0.000  0.000  0.000  0.000  0.003  0.000  0.000  0.003  0.000  0.000  0.000  0.000  0.000  0.000  0.000  0.000  0.007
   40  0.000  0.000  0.000  0.000  0.003  0.000  0.000  0.003  0.000  0.000  0.000  0.000  0.000  0.000  0.000  0.000  0.007
tot    0.000  0.230  0.253  0.212  0.025  0.025  0.002  0.027  0.002  0.001  0.001  0.001  0.000  0.001  0.001  0.001  0.781
```

The filled states of r²SCAN, per eV and atom, summed from VASP's projections with a Gaussian of standard deviation 0.15 eV, and the two spectra in barns per eV and atom, are below. Rows with next to no filled states are left out.

| Binding energy (eV) | O s | O p | In s | In p | In d | In f | At 1.5 keV | At 6 keV |
| --- | --- | --- | --- | --- | --- | --- | --- | --- |
| -0.4 | 0.000 | 0.002 | 0.000 | 0.000 | 0.000 | 0.000 | 18.5 | 0.212 |
| -0.2 | 0.000 | 0.066 | 0.000 | 0.000 | 0.007 | 0.001 | 71.5 | 0.827 |
| 0.0 | 0.000 | 0.414 | 0.000 | 0.002 | 0.042 | 0.007 | 169 | 1.98 |
| 0.2 | 0.001 | 0.799 | 0.001 | 0.006 | 0.080 | 0.014 | 259 | 3.1 |
| 0.4 | 0.002 | 0.784 | 0.002 | 0.012 | 0.076 | 0.014 | 282 | 3.55 |
| 0.6 | 0.003 | 0.622 | 0.002 | 0.019 | 0.055 | 0.012 | 252 | 3.42 |
| 0.8 | 0.004 | 0.520 | 0.002 | 0.027 | 0.041 | 0.012 | 215 | 3.24 |
| 1.0 | 0.004 | 0.507 | 0.003 | 0.035 | 0.036 | 0.012 | 192 | 3.21 |
| 1.2 | 0.004 | 0.467 | 0.004 | 0.040 | 0.029 | 0.012 | 180 | 3.29 |
| 1.4 | 0.004 | 0.477 | 0.004 | 0.049 | 0.027 | 0.012 | 172 | 3.38 |
| 1.6 | 0.004 | 0.428 | 0.004 | 0.050 | 0.023 | 0.011 | 168 | 3.51 |
| 1.8 | 0.004 | 0.428 | 0.006 | 0.056 | 0.023 | 0.010 | 171 | 3.75 |
| 2.0 | 0.005 | 0.457 | 0.008 | 0.065 | 0.025 | 0.010 | 174 | 3.97 |
| 2.2 | 0.005 | 0.378 | 0.009 | 0.058 | 0.022 | 0.008 | 166 | 3.94 |
| 2.4 | 0.005 | 0.330 | 0.011 | 0.055 | 0.019 | 0.006 | 155 | 3.84 |
| 2.6 | 0.006 | 0.303 | 0.013 | 0.053 | 0.017 | 0.006 | 151 | 3.91 |
| 2.8 | 0.007 | 0.286 | 0.017 | 0.053 | 0.018 | 0.005 | 159 | 4.23 |
| 3.0 | 0.009 | 0.353 | 0.021 | 0.070 | 0.023 | 0.006 | 167 | 4.56 |
| 3.2 | 0.007 | 0.298 | 0.019 | 0.062 | 0.018 | 0.005 | 164 | 4.61 |
| 3.4 | 0.007 | 0.257 | 0.022 | 0.056 | 0.017 | 0.004 | 158 | 4.63 |
| 3.6 | 0.009 | 0.259 | 0.032 | 0.057 | 0.017 | 0.004 | 154 | 4.77 |
| 3.8 | 0.009 | 0.242 | 0.042 | 0.050 | 0.015 | 0.004 | 138 | 4.59 |
| 4.0 | 0.006 | 0.123 | 0.038 | 0.018 | 0.008 | 0.002 | 115 | 4.21 |
| 4.2 | 0.006 | 0.104 | 0.052 | 0.008 | 0.008 | 0.002 | 114 | 4.61 |
| 4.4 | 0.009 | 0.162 | 0.088 | 0.011 | 0.013 | 0.003 | 141 | 6.01 |
| 4.6 | 0.010 | 0.193 | 0.110 | 0.013 | 0.015 | 0.003 | 173 | 7.59 |
| 4.8 | 0.009 | 0.221 | 0.135 | 0.013 | 0.017 | 0.004 | 193 | 8.66 |
| 5.0 | 0.006 | 0.230 | 0.148 | 0.012 | 0.017 | 0.003 | 186 | 8.49 |
| 5.2 | 0.003 | 0.169 | 0.112 | 0.009 | 0.013 | 0.002 | 140 | 6.49 |
| 5.4 | 0.001 | 0.058 | 0.039 | 0.003 | 0.004 | 0.001 | 74.6 | 3.49 |
| 5.6 | 0.000 | 0.006 | 0.004 | 0.000 | 0.000 | 0.000 | 25.9 | 1.22 |
| 10.8 | 0.000 | 0.000 | 0.000 | 0.000 | 0.001 | 0.000 | 88.2 | 1.15 |
| 11.0 | 0.005 | 0.000 | 0.000 | 0.000 | 0.035 | 0.000 | 368 | 4.78 |
| 11.2 | 0.033 | 0.002 | 0.001 | 0.001 | 0.246 | 0.000 | 958 | 12.4 |
| 11.4 | 0.074 | 0.006 | 0.002 | 0.002 | 0.601 | 0.001 | 1650 | 21.3 |
| 11.6 | 0.074 | 0.007 | 0.003 | 0.003 | 0.699 | 0.001 | 2160 | 27.9 |
| 11.8 | 0.044 | 0.006 | 0.002 | 0.003 | 0.610 | 0.000 | 3100 | 39.6 |
| 12.0 | 0.036 | 0.008 | 0.001 | 0.003 | 1.261 | 0.000 | 5760 | 73 |
| 12.2 | 0.028 | 0.014 | 0.001 | 0.002 | 3.415 | 0.000 | 10000 | 126 |
| 12.4 | 0.016 | 0.039 | 0.002 | 0.002 | 5.182 | 0.000 | 12900 | 163 |
| 12.6 | 0.008 | 0.068 | 0.003 | 0.002 | 4.590 | 0.000 | 11500 | 146 |
| 12.8 | 0.002 | 0.038 | 0.001 | 0.001 | 1.864 | 0.000 | 6890 | 86.9 |
| 13.0 | 0.000 | 0.005 | 0.000 | 0.000 | 0.222 | 0.000 | 2610 | 32.9 |
| 13.2 | 0.000 | 0.000 | 0.000 | 0.000 | 0.006 | 0.000 | 598 | 7.55 |
| 17.0 | 0.002 | 0.000 | 0.000 | 0.000 | 0.000 | 0.000 | 56.3 | 1.04 |
| 17.2 | 0.046 | 0.000 | 0.000 | 0.001 | 0.005 | 0.001 | 246 | 4.52 |
| 17.4 | 0.345 | 0.000 | 0.001 | 0.012 | 0.042 | 0.005 | 665 | 12.2 |
| 17.6 | 0.910 | 0.000 | 0.004 | 0.033 | 0.120 | 0.009 | 1150 | 21.3 |
| 17.8 | 1.065 | 0.000 | 0.012 | 0.037 | 0.146 | 0.008 | 1350 | 25.2 |
| 18.0 | 0.787 | 0.000 | 0.024 | 0.024 | 0.099 | 0.004 | 1140 | 21.6 |
| 18.2 | 0.464 | 0.000 | 0.027 | 0.013 | 0.040 | 0.002 | 741 | 14.6 |
| 18.4 | 0.233 | 0.000 | 0.021 | 0.005 | 0.010 | 0.001 | 393 | 8.16 |
| 18.6 | 0.096 | 0.000 | 0.011 | 0.001 | 0.002 | 0.000 | 175 | 3.82 |
| 18.8 | 0.021 | 0.000 | 0.003 | 0.000 | 0.000 | 0.000 | 62.4 | 1.41 |
| 19.0 | 0.002 | 0.000 | 0.000 | 0.000 | 0.000 | 0.000 | 16.2 | 0.376 |

The peaks at 1.5 keV are below. A peak's place in LAK is the energy that has the same share of the electrons above it.

| Phase | Binding energy (eV) | In LAK (eV) | Height (b/eV per atom) | Made of |
| --- | --- | --- | --- | --- |
| In2O3 | 0.4 ± <0.1 | 0.4 | 282 | In d 74%, O p 20% |
| In2O3 | 4.9 ± 0.1 | 4.8 | 194 | In s 56%, In d 25% |
| In2O3 | 12.4 ± 0.2 | 12.6 | 12900 | In d 100% |
| In2O3 | 17.8 ± 0.5 | 18.3 | 1350 | O s 71%, In d 26% |

### Cu, a competing phase

In r²SCAN, on a 18×18×18 mesh, the Fermi level is at 5.5950 eV. The settings and the last cycles are below, and then, as a sample of VASP's projections, those of the highest filled band at the first k-point. The atoms are 1 Cu, in that order.

```
ENCUT = 500
ISMEAR = 0
SIGMA = 0.1
METAGGA = R2SCAN
LORBIT = 1
RWIGS = 1.32

       N       E                     dE             d eps       ncg     rms          rms(c)
DAV:   6    -0.108627032731E+02   -0.37436E-05   -0.41282E-05  6180   0.740E-02    0.270E-03
DAV:   7    -0.108627035089E+02   -0.23582E-06   -0.49314E-07  4000   0.890E-03
   1 F= -.10862704E+02 E0= -.10861914E+02  d E =-.157971E-02

band     6 # energy    3.25963702 # occ.  2.00000000
ion      s     py     pz     px    dxy    dyz    dz2    dxz  x2-y2  fy3x2   fxyz   fyz2    fz3   fxz2   fzx2    fx3    tot
    1  0.000  0.000  0.000  0.000  0.000  0.000  0.000  0.000  0.985  0.000  0.000  0.000  0.000  0.000  0.000  0.000  0.985
```

In LAK, on a 18×18×18 mesh, the Fermi level is at 6.0585 eV. The settings and the last cycles are below, and then, as a sample of VASP's projections, those of the highest filled band at the first k-point. The atoms are 1 Cu, in that order.

```
ENCUT = 500
ISMEAR = 0
SIGMA = 0.1
METAGGA = LAK
LORBIT = 1
RWIGS = 1.32

       N       E                     dE             d eps       ncg     rms          rms(c)
DAV:   9     0.114092402642E+02    0.53874E-05   -0.49667E-07  2905   0.930E-03    0.500E-04
DAV:  10     0.114092402618E+02   -0.23604E-08   -0.73793E-08  2775   0.429E-03
   1 F= 0.11409240E+02 E0= 0.11410015E+02  d E =-.154928E-02

band     6 # energy    3.70231202 # occ.  2.00000000
ion      s     py     pz     px    dxy    dyz    dz2    dxz  x2-y2  fy3x2   fxyz   fyz2    fz3   fxz2   fzx2    fx3    tot
    1  0.000  0.000  0.000  0.000  0.000  0.000  0.000  0.000  0.985  0.000  0.000  0.000  0.000  0.000  0.000  0.000  0.985
```

The filled states of r²SCAN, per eV and atom, summed from VASP's projections with a Gaussian of standard deviation 0.15 eV, and the two spectra in barns per eV and atom, are below. Rows with next to no filled states are left out.

| Binding energy (eV) | Cu s | Cu p | Cu d | Cu f | At 1.5 keV | At 6 keV |
| --- | --- | --- | --- | --- | --- | --- |
| -0.4 | 0.000 | 0.001 | 0.001 | 0.000 | 14.9 | 0.205 |
| -0.2 | 0.004 | 0.009 | 0.019 | 0.000 | 53.5 | 0.726 |
| 0.0 | 0.019 | 0.040 | 0.103 | 0.001 | 119 | 1.59 |
| 0.2 | 0.035 | 0.060 | 0.192 | 0.001 | 174 | 2.3 |
| 0.4 | 0.028 | 0.058 | 0.166 | 0.001 | 192 | 2.47 |
| 0.6 | 0.023 | 0.054 | 0.149 | 0.001 | 202 | 2.44 |
| 0.8 | 0.028 | 0.053 | 0.235 | 0.001 | 232 | 2.53 |
| 1.0 | 0.028 | 0.042 | 0.274 | 0.001 | 286 | 2.67 |
| 1.2 | 0.020 | 0.033 | 0.255 | 0.001 | 485 | 3.4 |
| 1.4 | 0.022 | 0.032 | 0.834 | 0.001 | 1050 | 5.81 |
| 1.6 | 0.017 | 0.025 | 2.567 | 0.003 | 1880 | 9.46 |
| 1.8 | 0.011 | 0.024 | 3.670 | 0.006 | 2470 | 12 |
| 2.0 | 0.011 | 0.031 | 3.140 | 0.008 | 2570 | 12.4 |
| 2.2 | 0.012 | 0.042 | 2.909 | 0.010 | 2460 | 12.1 |
| 2.4 | 0.012 | 0.052 | 2.998 | 0.011 | 2360 | 11.8 |
| 2.6 | 0.013 | 0.068 | 2.666 | 0.010 | 2280 | 11.6 |
| 2.8 | 0.016 | 0.078 | 2.562 | 0.010 | 2300 | 12 |
| 3.0 | 0.021 | 0.100 | 3.102 | 0.010 | 2450 | 13 |
| 3.2 | 0.028 | 0.132 | 3.177 | 0.011 | 2480 | 13.4 |
| 3.4 | 0.025 | 0.140 | 2.745 | 0.012 | 2290 | 12.6 |
| 3.6 | 0.017 | 0.129 | 2.333 | 0.011 | 1980 | 10.9 |
| 3.8 | 0.009 | 0.106 | 1.917 | 0.009 | 1690 | 9.26 |
| 4.0 | 0.007 | 0.093 | 1.678 | 0.007 | 1510 | 8.35 |
| 4.2 | 0.016 | 0.096 | 1.689 | 0.006 | 1440 | 8.39 |
| 4.4 | 0.041 | 0.093 | 1.731 | 0.005 | 1390 | 8.86 |
| 4.6 | 0.071 | 0.080 | 1.500 | 0.004 | 1240 | 9.09 |
| 4.8 | 0.098 | 0.070 | 1.057 | 0.003 | 1020 | 9.02 |
| 5.0 | 0.129 | 0.076 | 0.810 | 0.002 | 817 | 8.85 |
| 5.2 | 0.136 | 0.065 | 0.638 | 0.001 | 645 | 8.42 |
| 5.4 | 0.132 | 0.059 | 0.406 | 0.001 | 483 | 7.65 |
| 5.6 | 0.133 | 0.062 | 0.232 | 0.001 | 340 | 6.62 |
| 5.8 | 0.101 | 0.048 | 0.120 | 0.000 | 231 | 5.45 |
| 6.0 | 0.082 | 0.037 | 0.067 | 0.000 | 167 | 4.63 |
| 6.2 | 0.093 | 0.040 | 0.054 | 0.000 | 139 | 4.39 |
| 6.4 | 0.098 | 0.040 | 0.041 | 0.000 | 122 | 4.18 |
| 6.6 | 0.076 | 0.029 | 0.026 | 0.000 | 103 | 3.72 |
| 6.8 | 0.064 | 0.022 | 0.017 | 0.000 | 88.8 | 3.41 |
| 7.0 | 0.082 | 0.027 | 0.016 | 0.000 | 85.2 | 3.43 |
| 7.2 | 0.079 | 0.024 | 0.012 | 0.000 | 80.6 | 3.36 |
| 7.4 | 0.068 | 0.019 | 0.008 | 0.000 | 70.8 | 3.04 |
| 7.6 | 0.055 | 0.014 | 0.005 | 0.000 | 63.2 | 2.8 |
| 7.8 | 0.067 | 0.015 | 0.005 | 0.000 | 61.4 | 2.79 |
| 8.0 | 0.071 | 0.015 | 0.004 | 0.000 | 58.7 | 2.72 |
| 8.2 | 0.051 | 0.010 | 0.002 | 0.000 | 51.8 | 2.45 |
| 8.4 | 0.050 | 0.008 | 0.001 | 0.000 | 47.2 | 2.28 |
| 8.6 | 0.059 | 0.008 | 0.001 | 0.000 | 45.2 | 2.21 |
| 8.8 | 0.047 | 0.006 | 0.001 | 0.000 | 40.8 | 2.03 |
| 9.0 | 0.040 | 0.004 | 0.000 | 0.000 | 36 | 1.81 |
| 9.2 | 0.044 | 0.004 | 0.000 | 0.000 | 32.2 | 1.64 |
| 9.4 | 0.033 | 0.002 | 0.000 | 0.000 | 27.5 | 1.42 |
| 9.6 | 0.029 | 0.001 | 0.000 | 0.000 | 21.8 | 1.14 |
| 9.8 | 0.021 | 0.001 | 0.000 | 0.000 | 15.2 | 0.799 |
| 10.0 | 0.009 | 0.000 | 0.000 | 0.000 | 8.38 | 0.443 |

The peaks at 1.5 keV are below. A peak's place in LAK is the energy that has the same share of the electrons above it.

| Phase | Binding energy (eV) | In LAK (eV) | Height (b/eV per atom) | Made of |
| --- | --- | --- | --- | --- |
| Cu | 1.9 ± <0.1 | 1.9 | 2570 | Cu d 99% |
| Cu | 3.1 ± <0.1 | 3.1 | 2490 | Cu d 96% |

### Ag, a competing phase

In r²SCAN, on a 16×16×16 mesh, the Fermi level is at 7.2713 eV. The settings and the last cycles are below, and then, as a sample of VASP's projections, those of the highest filled band at the first k-point. The atoms are 1 Ag, in that order.

```
ENCUT = 500
ISMEAR = 0
SIGMA = 0.1
METAGGA = R2SCAN
LORBIT = 1
RWIGS = 1.45

       N       E                     dE             d eps       ncg     rms          rms(c)
DAV:   5    -0.192474583659E+02   -0.13212E-04   -0.15757E-05  7764   0.377E-02    0.777E-03
DAV:   6    -0.192474593027E+02   -0.93680E-06   -0.33962E-07  4522   0.669E-03
   1 F= -.19247459E+02 E0= -.19246684E+02  d E =-.155129E-02

band    10 # energy    3.18811588 # occ.  2.00000000
ion      s     py     pz     px    dxy    dyz    dz2    dxz  x2-y2  fy3x2   fxyz   fyz2    fz3   fxz2   fzx2    fx3    tot
    1  0.000  0.000  0.000  0.000  0.000  0.000  0.785  0.000  0.180  0.000  0.000  0.000  0.000  0.000  0.000  0.000  0.965
```

In LAK, on a 16×16×16 mesh, the Fermi level is at 7.8299 eV. The settings and the last cycles are below, and then, as a sample of VASP's projections, those of the highest filled band at the first k-point. The atoms are 1 Ag, in that order.

```
ENCUT = 500
ISMEAR = 0
SIGMA = 0.1
METAGGA = LAK
LORBIT = 1
RWIGS = 1.45

       N       E                     dE             d eps       ncg     rms          rms(c)
DAV:   6     0.293443844492E+02    0.12172E-04   -0.10896E-05  7490   0.455E-02    0.187E-03
DAV:   7     0.293443853566E+02    0.90743E-06   -0.36169E-07  3864   0.619E-03
   1 F= 0.29344385E+02 E0= 0.29345127E+02  d E =-.148283E-02

band    10 # energy    3.46076257 # occ.  2.00000000
ion      s     py     pz     px    dxy    dyz    dz2    dxz  x2-y2  fy3x2   fxyz   fyz2    fz3   fxz2   fzx2    fx3    tot
    1  0.000  0.000  0.000  0.000  0.000  0.000  0.286  0.000  0.680  0.000  0.000  0.000  0.000  0.000  0.000  0.000  0.966
```

The filled states of r²SCAN, per eV and atom, summed from VASP's projections with a Gaussian of standard deviation 0.15 eV, and the two spectra in barns per eV and atom, are below. Rows with next to no filled states are left out.

| Binding energy (eV) | Ag s | Ag p | Ag d | Ag f | At 1.5 keV | At 6 keV |
| --- | --- | --- | --- | --- | --- | --- |
| -0.4 | 0.000 | 0.001 | 0.000 | 0.000 | 16.5 | 0.442 |
| -0.2 | 0.005 | 0.010 | 0.008 | 0.000 | 58.4 | 1.55 |
| 0.0 | 0.021 | 0.040 | 0.034 | 0.001 | 138 | 3.63 |
| 0.2 | 0.045 | 0.078 | 0.072 | 0.001 | 231 | 5.98 |
| 0.4 | 0.066 | 0.090 | 0.107 | 0.001 | 274 | 7 |
| 0.6 | 0.049 | 0.055 | 0.077 | 0.001 | 235 | 5.95 |
| 0.8 | 0.024 | 0.027 | 0.035 | 0.000 | 174 | 4.42 |
| 1.0 | 0.030 | 0.036 | 0.042 | 0.001 | 161 | 4.07 |
| 1.2 | 0.035 | 0.041 | 0.056 | 0.001 | 200 | 4.83 |
| 1.4 | 0.045 | 0.042 | 0.087 | 0.001 | 266 | 6.06 |
| 1.6 | 0.065 | 0.058 | 0.138 | 0.001 | 302 | 6.68 |
| 1.8 | 0.046 | 0.039 | 0.100 | 0.000 | 256 | 5.58 |
| 2.0 | 0.019 | 0.015 | 0.037 | 0.000 | 182 | 3.93 |
| 2.2 | 0.022 | 0.016 | 0.044 | 0.000 | 186 | 3.81 |
| 2.4 | 0.036 | 0.027 | 0.096 | 0.001 | 295 | 5.47 |
| 2.6 | 0.053 | 0.035 | 0.188 | 0.001 | 521 | 8.31 |
| 2.8 | 0.035 | 0.022 | 0.222 | 0.000 | 1140 | 15 |
| 3.0 | 0.012 | 0.009 | 0.840 | 0.001 | 2620 | 31.6 |
| 3.2 | 0.022 | 0.015 | 2.489 | 0.003 | 4600 | 54.6 |
| 3.4 | 0.031 | 0.026 | 3.163 | 0.006 | 5780 | 68.4 |
| 3.6 | 0.021 | 0.028 | 2.532 | 0.007 | 5810 | 68.9 |
| 3.8 | 0.022 | 0.036 | 2.438 | 0.008 | 5640 | 67.2 |
| 4.0 | 0.031 | 0.048 | 2.686 | 0.010 | 5710 | 68.4 |
| 4.2 | 0.031 | 0.055 | 2.706 | 0.011 | 5710 | 68.8 |
| 4.4 | 0.034 | 0.065 | 2.427 | 0.010 | 5620 | 68.1 |
| 4.6 | 0.046 | 0.075 | 2.443 | 0.010 | 5830 | 71 |
| 4.8 | 0.057 | 0.085 | 3.088 | 0.010 | 6210 | 75.7 |
| 5.0 | 0.048 | 0.072 | 2.986 | 0.008 | 6110 | 74.4 |
| 5.2 | 0.043 | 0.057 | 2.378 | 0.007 | 5510 | 67 |
| 5.4 | 0.040 | 0.060 | 2.202 | 0.007 | 4920 | 60.2 |
| 5.6 | 0.041 | 0.065 | 2.013 | 0.007 | 4600 | 56.9 |
| 5.8 | 0.068 | 0.063 | 1.920 | 0.006 | 4610 | 58.4 |
| 6.0 | 0.136 | 0.066 | 2.256 | 0.007 | 4880 | 63.6 |
| 6.2 | 0.218 | 0.065 | 2.462 | 0.006 | 4820 | 64.6 |
| 6.4 | 0.215 | 0.043 | 1.894 | 0.004 | 3930 | 54.2 |
| 6.6 | 0.165 | 0.022 | 1.011 | 0.001 | 2480 | 35.6 |
| 6.8 | 0.093 | 0.010 | 0.296 | 0.000 | 1160 | 18.1 |
| 7.0 | 0.061 | 0.006 | 0.035 | 0.000 | 398 | 7.7 |
| 7.2 | 0.053 | 0.004 | 0.004 | 0.000 | 115 | 3.57 |
| 7.4 | 0.039 | 0.002 | 0.001 | 0.000 | 43 | 2.21 |
| 7.6 | 0.032 | 0.001 | 0.000 | 0.000 | 24.6 | 1.53 |
| 7.8 | 0.018 | 0.000 | 0.000 | 0.000 | 14.5 | 0.94 |

The peaks at 1.5 keV are below. A peak's place in LAK is the energy that has the same share of the electrons above it.

| Phase | Binding energy (eV) | In LAK (eV) | Height (b/eV per atom) | Made of |
| --- | --- | --- | --- | --- |
| Ag | 4.9 ± 0.2 | 5.1 | 6250 | Ag d 98% |
| Ag | 6.1 ± 0.2 | 6.3 | 4940 | Ag d 97% |

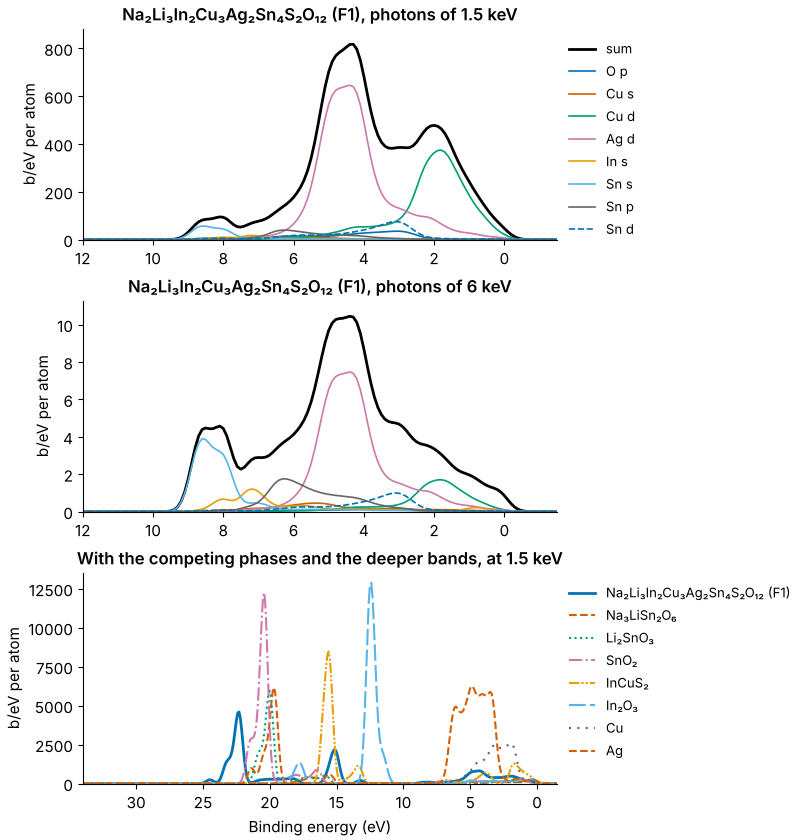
The valence photoemission of Na2Li3In2Cu3Ag2Sn4S2O12 (F1) in r²SCAN without spin–orbit coupling, by orbital at two photon energies, and beside its competing phases. Each crystal's energies are counted from its own valence top, or Fermi level if it has no gap, and lines are drawn 0.6 eV wide. The first two panels are scaled to the upper band, so a deeper peak may run off them.

### Wall times

Each is the whole time from the start to the converged result. Like runs can differ several times over from one machine to another.

```
VASP, r²SCAN, valence states, Na2Li3In2Cu3Ag2Sn4S2O12 (F1-1), 30 atoms, 500 eV, 5×3×3 k-points: 13.6 min on 16 virtual CPU cores (AMD EPYC)
VASP, LAK, valence states, Na2Li3In2Cu3Ag2Sn4S2O12 (F1-1), 30 atoms, 500 eV, 5×3×3 k-points: 13.3 min on 16 virtual CPU cores (AMD EPYC)
VASP, r²SCAN, valence states, Na3LiSn2O6, 12 atoms, 500 eV, 6×6×5 k-points: 2.2 min on 16 virtual CPU cores (AMD EPYC)
VASP, LAK, valence states, Na3LiSn2O6, 12 atoms, 500 eV, 6×6×5 k-points: 2.7 min on 16 virtual CPU cores (AMD EPYC)
VASP, r²SCAN, valence states, Li2SnO3, 12 atoms, 500 eV, 6×6×6 k-points: 1.6 min on 16 virtual CPU cores (AMD EPYC)
VASP, LAK, valence states, Li2SnO3, 12 atoms, 500 eV, 6×6×6 k-points: 1.3 min on 16 virtual CPU cores (AMD EPYC)
VASP, r²SCAN, valence states, SnO2, 6 atoms, 500 eV, 9×6×6 k-points: 1.2 min on 16 virtual CPU cores (AMD EPYC)
VASP, LAK, valence states, SnO2, 6 atoms, 500 eV, 9×6×6 k-points: 0.70 min on 16 virtual CPU cores (AMD EPYC)
VASP, r²SCAN, valence states, InCuS2, 8 atoms, 500 eV, 6×6×5 k-points: 0.82 min on 16 virtual CPU cores (AMD EPYC)
VASP, LAK, valence states, InCuS2, 8 atoms, 500 eV, 6×6×5 k-points: 1.0 min on 16 virtual CPU cores (AMD EPYC)
VASP, r²SCAN, valence states, In2O3, 40 atoms, 500 eV, 4×4×4 k-points: 6.3 min on 16 virtual CPU cores (AMD EPYC)
VASP, LAK, valence states, In2O3, 40 atoms, 500 eV, 4×4×4 k-points: 8.0 min on 16 virtual CPU cores (AMD EPYC)
VASP, r²SCAN, valence states, Cu, 1 atoms, 500 eV, 18×18×18 k-points: 0.23 min on 16 virtual CPU cores (Intel(R) Xeon(R) Processor)
VASP, LAK, valence states, Cu, 1 atoms, 500 eV, 18×18×18 k-points: 0.35 min on 16 virtual CPU cores (AMD EPYC)
VASP, r²SCAN, valence states, Ag, 1 atoms, 500 eV, 16×16×16 k-points: 0.22 min on 16 virtual CPU cores (AMD EPYC)
VASP, LAK, valence states, Ag, 1 atoms, 500 eV, 16×16×16 k-points: 0.13 min on 16 virtual CPU cores (AMD EPYC)
```

## X-ray absorption at the K edges of Na2Li3In2Cu3Ag2Sn4S2O12, polymorph F1

At a K edge an X-ray lifts a 1s electron into the empty states that have p character at the same atom. The edge's place follows the atom's charge, and its shape the neighbours' arrangement, so it is a fingerprint of the site that needs no long-range order. An electron-loss spectrum at small angles has the same shape.

The hole pulls those states down, so it is put in. For each absorbing site a supercell is converged in r²SCAN at a cutoff of 450 eV, with the atoms held and one electron taken from that atom's 1s shell. With that density held, many more bands are found on a mesh at least as fine, and VASP sums the dipole transitions into the imaginary permittivity ε₂. It prints that multiplied by the factor CH_AMPLIFICATION, and the cross-section is σ = ωε₂V/c, with V the supercell's volume.

A transition's energy is the cost of making the hole, plus the empty level's own energy, which in a metal is counted from the Fermi level. That holds a constant of the absorber's PAW file, so only differences between crystals have meaning. The absorbing atom can have a fuller PAW file than the others, with its hole or without, so one supercell's energy and count of electrons can differ from one absorbing element to the next. The holes are made on sites that are picked to differ in the ground state's core levels and in neighbours, and each stands for the sites that are most like it in both. Quadrupole transitions, spin–orbit coupling, vibrations, multiplets and the hole's lifetime are left out.

Ordering of polymorph F1: F1-1, P1, 30 atoms, standing for orderings with 100% of the polymorph's weight at 300 K. Taken as metals: Cu, Ag.

For reference, Na3LiSn2O6, Li2SnO3, SnO2, InCuS2, In2O3, Cu and Ag are relaxed in the same way and put through the same calculation. They made up the lowest mixture of competing phases at 0 K in the learned potential of the structure search. DFT may favour another mixture, so a sample that split could hold other phases, with other spectra.

### Na2Li3In2Cu3Ag2Sn4S2O12, polymorph F1, ordering F1-1

Within 0.02 Å its space group is P1, and its cell of 30 atoms has these vectors in Å, which fix x, y and z: a₁ = (5.3657, -0.0098, -0.0038); a₂ = (-0.2631, 8.9763, -0.0197); a₃ = (-0.0319, -3.2883, 8.7853). Each atom's number in VASP's tables for this cell (a supercell has its own), its site and its fractional coordinates are:

(This output is printed above, under “Field gradients at the nuclei of Na2Li3In2Cu3Ag2Sn4S2O12, polymorph F1”.)

(This table is printed above, under “Field gradients at the nuclei of Na2Li3In2Cu3Ag2Sn4S2O12, polymorph F1”.)

Its holes are made in a supercell of 60 atoms, in which a hole's images lie at least 10.3 Å away. The electron leaves the cell, whose charge a uniform background cancels.

With this electronic permittivity, from r²SCAN for independent particles, the images' energy is 0.331 eV.

```
  frequency dependent      REAL DIELECTRIC FUNCTION (independent particle, no local field effects) density-density
     E(ev)        X           Y           Z
  ------------------------------------------------
    0.000000    9.020532    5.256082    6.095355
```

Only the diagonal is shown and used.

A hole in Li1's 1s shell, on a 3×3×3 mesh. The settings with the hole are below, and then the last cycles without it and with it.

(This output is printed above, under “Core-level photoemission of Na2Li3In2Cu3Ag2Sn4S2O12, polymorph F1”.)

The transitions use 656 bands on a 3×3×3 mesh, and are amplified 70 times. These are VASP's rows round the strongest, with the energy in eV on its own scale and ε₂ along xx, yy and zz, cut of the off-diagonal columns, which aren't used:

```
     61.011262867141      0.072729503297      0.599186622600      0.151331620261
     61.028875242131      0.071683509877      0.655244120400      0.164116674163
     61.046487617121      0.064396159214      0.707331303926      0.168578307225
     61.064099992111      0.054603823934      0.769868579680      0.171943568320
     61.081712367101      0.046562165165      0.843021546976      0.179341054965
     61.099324742091      0.042310087717      0.904867675224      0.188571575054
     61.116937117081      0.042095721399      0.933335226823      0.194481585937
     61.134549492071      0.045263655593      0.923833743211      0.194354988600
     61.152161867061      0.050182902355      0.881375187219      0.187800673328
     61.169774242051      0.054448744890      0.810347473817      0.175459059661
     61.187386617042      0.056319065676      0.723920463311      0.160808090240
     61.204998992032      0.055990062719      0.651644748003      0.150202723300
     61.222611367022      0.054816987167      0.618672876591      0.146940043002
```

In the strongest row the mean of xx, yy and zz is 0.39, so before any further broadening σ = 61.1 eV × (0.39/70) × 846 Å³/(ħc = 1973.3 eV Å) = 14.6 Mb, as 1 Å² is 100 Mb. The table's scale differs from the bands' by a constant, and on theirs that row is at 8.90 eV.

With the PAW file's arbitrary constant, the hole changes the energy by (-724.259) − (-727.541) = 3.282 eV, and the lowest empty level is at 5.256 eV. So on the scale with that constant, which isn't the photon's energy, the transitions begin at 8.538 eV. This site stands for Li1.

A hole in Li2's 1s shell, on a 3×3×3 mesh. The settings with the hole are below, and then the last cycles without it and with it.

(This output is printed above, under “Core-level photoemission of Na2Li3In2Cu3Ag2Sn4S2O12, polymorph F1”.)

The transitions use 656 bands on a 3×3×3 mesh, and are amplified 70 times. These are VASP's rows round the strongest, with the energy in eV on its own scale and ε₂ along xx, yy and zz, cut of the off-diagonal columns, which aren't used:

```
     61.265235246670      0.064672529979      1.268582644611      0.317423497366
     61.282813353655      0.062683224259      1.258784109023      0.320411553466
     61.300391460639      0.059342523308      1.213732875095      0.324833063172
     61.317969567624      0.056722660979      1.213050150415      0.337341038731
     61.335547674609      0.057385751899      1.312668688379      0.365070776710
     61.353125781594      0.060600220559      1.468210459171      0.398694217551
     61.370703888578      0.062303717905      1.562328277818      0.414440198577
     61.388281995563      0.060141307748      1.522579217053      0.399267252297
     61.405860102548      0.057187712472      1.385537409495      0.364986835970
     61.423438209533      0.058529487067      1.236308320631      0.331900422549
     61.441016316518      0.064767953453      1.120920610394      0.307737797107
     61.458594423502      0.071335111020      1.029531696931      0.287507757706
     61.476172530487      0.074210115106      0.930034686602      0.264488379212
```

In the strongest row the mean of xx, yy and zz is 0.68, so before any further broadening σ = 61.4 eV × (0.68/70) × 846 Å³/(ħc = 1973.3 eV Å) = 25.5 Mb, as 1 Å² is 100 Mb. The table's scale differs from the bands' by a constant, and on theirs that row is at 9.16 eV.

With the PAW file's arbitrary constant, the hole changes the energy by (-724.418) − (-727.544) = 3.125 eV, and the lowest empty level is at 5.302 eV. So on the scale with that constant, which isn't the photon's energy, the transitions begin at 8.427 eV. This site stands for Li2.

A hole in Li3's 1s shell, on a 3×3×3 mesh. The settings with the hole are below, and then the last cycles without it and with it.

(This output is printed above, under “Core-level photoemission of Na2Li3In2Cu3Ag2Sn4S2O12, polymorph F1”.)

The transitions use 656 bands on a 3×3×3 mesh, and are amplified 70 times. These are VASP's rows round the strongest, with the energy in eV on its own scale and ε₂ along xx, yy and zz, cut of the off-diagonal columns, which aren't used:

```
     65.241087533852      0.292619797563      0.117126130143      0.134766156113
     65.258685677689      0.288053664315      0.115029391947      0.119779527059
     65.276283821526      0.288264100690      0.116472108748      0.122700079388
     65.293881965363      0.300249670064      0.127922863039      0.150468550150
     65.311480109200      0.328994433967      0.151383142982      0.199208422455
     65.329078253037      0.364262424334      0.177184304625      0.252572904571
     65.346676396874      0.382699597646      0.188737229906      0.290837545157
     65.364274540710      0.367498695279      0.177575799589      0.304373526512
     65.381872684547      0.323083887821      0.152041701356      0.300623373801
     65.399470828384      0.270186208267      0.130622257621      0.299800861842
     65.417068972221      0.229693681747      0.127837122715      0.318407639779
     65.434667116058      0.210740481869      0.144146744343      0.349797817084
     65.452265259895      0.209505744754      0.165917164828      0.365026858765
```

In the strongest row the mean of xx, yy and zz is 0.287, so before any further broadening σ = 65.3 eV × (0.287/70) × 846 Å³/(ħc = 1973.3 eV Å) = 11.5 Mb, as 1 Å² is 100 Mb. The table's scale differs from the bands' by a constant, and on theirs that row is at 13.13 eV.

With the PAW file's arbitrary constant, the hole changes the energy by (-724.220) − (-727.542) = 3.322 eV, and the lowest empty level is at 5.306 eV. So on the scale with that constant, which isn't the photon's energy, the transitions begin at 8.628 eV. This site stands for Li3.

A hole in O2's 1s shell, on a 3×3×3 mesh. The settings with the hole are below, and then the last cycles without it and with it.

(This output is printed above, under “Core-level photoemission of Na2Li3In2Cu3Ag2Sn4S2O12, polymorph F1”.)

The transitions use 656 bands on a 3×3×3 mesh, and are amplified 10000 times. These are VASP's rows round the strongest, with the energy in eV on its own scale and ε₂ along xx, yy and zz, cut of the off-diagonal columns, which aren't used:

```
    522.234379307180      0.186413166554      2.219985255046      1.187604722459
    522.255161559233      0.156862040645      2.018168884541      1.215979459255
    522.275943811286      0.122998660148      1.778949103861      1.275268730724
    522.296726063340      0.106942997560      1.648516722878      1.481644912765
    522.317508315393      0.111547586827      1.589412564165      1.844908443782
    522.338290567446      0.131605956089      1.483978757230      2.198439715696
    522.359072819499      0.163842193441      1.318716500112      2.345143716503
    522.379855071552      0.201044688907      1.165684803166      2.231211120947
    522.400637323605      0.231756760087      1.075817370122      2.001005707973
    522.421419575658      0.249443260248      1.057540251539      1.864592413996
    522.442201827711      0.251667879311      1.073592676332      1.880250297170
    522.462984079764      0.233401988536      1.041887164923      1.909200531329
    522.483766331817      0.191031834342      0.894689829989      1.755147278395
```

In the strongest row the mean of xx, yy and zz is 1.28, so before any further broadening σ = 522.4 eV × (1.28/10000) × 846 Å³/(ħc = 1973.3 eV Å) = 2.86 Mb, as 1 Å² is 100 Mb. The table's scale differs from the bands' by a constant, and on theirs that row is at 7.66 eV.

With the PAW file's arbitrary constant, the hole changes the energy by (-858.296) − (-727.552) = -130.744 eV, and the lowest empty level is at 5.214 eV. So on the scale with that constant, which isn't the photon's energy, the transitions begin at -125.530 eV. This site stands for O2.

A hole in O4's 1s shell, on a 3×3×3 mesh. The settings with the hole are below, and then the last cycles without it and with it.

(This output is printed above, under “Core-level photoemission of Na2Li3In2Cu3Ag2Sn4S2O12, polymorph F1”.)

The transitions use 656 bands on a 3×3×3 mesh, and are amplified 10000 times. These are VASP's rows round the strongest, with the energy in eV on its own scale and ε₂ along xx, yy and zz, cut of the off-diagonal columns, which aren't used:

```
    522.274449247952      0.212546844968      0.151610217880      0.353673554339
    522.295245614109      0.233542268877      0.136443718766      0.346418479665
    522.316041980266      0.316762392796      0.150277577414      0.411905765973
    522.336838346423      0.494740867207      0.207380443397      0.601856051495
    522.357634712580      0.760139738390      0.276041146530      0.812773230010
    522.378431078737      1.067632156890      0.309673504588      0.872213817949
    522.399227444894      1.316723445341      0.295241623043      0.741847519154
    522.420023811051      1.383740130003      0.257912201481      0.546468232276
    522.440820177208      1.237390139488      0.226568883821      0.415963412354
    522.461616543365      0.995024840534      0.211092561360      0.376927572921
    522.482412909522      0.820309758031      0.210953728123      0.375227945588
    522.503209275679      0.792846027559      0.230920628209      0.352107855046
    522.524005641836      0.893105031708      0.280195320081      0.298296785410
```

In the strongest row the mean of xx, yy and zz is 0.785, so before any further broadening σ = 522.4 eV × (0.785/10000) × 846 Å³/(ħc = 1973.3 eV Å) = 1.76 Mb, as 1 Å² is 100 Mb. The table's scale differs from the bands' by a constant, and on theirs that row is at 7.70 eV.

With the PAW file's arbitrary constant, the hole changes the energy by (-858.399) − (-727.551) = -130.848 eV, and the lowest empty level is at 5.230 eV. So on the scale with that constant, which isn't the photon's energy, the transitions begin at -125.618 eV. This site stands for O4.

A hole in O5's 1s shell, on a 3×3×3 mesh. The settings with the hole are below, and then the last cycles without it and with it.

(This output is printed above, under “Core-level photoemission of Na2Li3In2Cu3Ag2Sn4S2O12, polymorph F1”.)

The transitions use 656 bands on a 3×3×3 mesh, and are amplified 10000 times. These are VASP's rows round the strongest, with the energy in eV on its own scale and ε₂ along xx, yy and zz, cut of the off-diagonal columns, which aren't used:

```
    522.121205880540      0.147683945187      0.526713571986      0.831295031919
    522.141904523827      0.116855092770      0.425913617724      0.696410742519
    522.162603167114      0.112257908794      0.324914667026      0.841625671359
    522.183301810401      0.139788134439      0.290849995563      1.279257538649
    522.204000453689      0.180370507220      0.339775268818      1.783485584963
    522.224699096976      0.206548680848      0.425610511097      2.072252708917
    522.245397740263      0.205152095581      0.486381521227      2.050290464932
    522.266096383550      0.180255822068      0.495305088932      1.812609598656
    522.286795026837      0.143173567909      0.462071390116      1.488858937706
    522.307493670125      0.107996875231      0.404143446217      1.184187995268
    522.328192313412      0.089202218606      0.343260858743      0.997457061168
    522.348890956699      0.090804226534      0.301977494714      0.949579742917
    522.369589599986      0.098810093178      0.281328297179      0.924305730514
```

In the strongest row the mean of xx, yy and zz is 0.914, so before any further broadening σ = 522.2 eV × (0.914/10000) × 846 Å³/(ħc = 1973.3 eV Å) = 2.05 Mb, as 1 Å² is 100 Mb. The table's scale differs from the bands' by a constant, and on theirs that row is at 7.54 eV.

With the PAW file's arbitrary constant, the hole changes the energy by (-858.791) − (-727.552) = -131.239 eV, and the lowest empty level is at 5.221 eV. So on the scale with that constant, which isn't the photon's energy, the transitions begin at -126.018 eV. This site stands for O5.

A hole in O9's 1s shell, on a 3×3×3 mesh. The settings with the hole are below, and then the last cycles without it and with it.

(This output is printed above, under “Core-level photoemission of Na2Li3In2Cu3Ag2Sn4S2O12, polymorph F1”.)

The transitions use 656 bands on a 3×3×3 mesh, and are amplified 10000 times. These are VASP's rows round the strongest, with the energy in eV on its own scale and ε₂ along xx, yy and zz, cut of the off-diagonal columns, which aren't used:

```
    522.326260585268      0.576180912837      0.587974252218      0.113259939307
    522.346987591531      0.496444720402      0.582691625151      0.108966808768
    522.367714597795      0.551662668377      0.625348066289      0.141950263450
    522.388441604058      0.765020162663      0.700079404494      0.220494522083
    522.409168610321      1.132045412306      0.815401122409      0.332206593751
    522.429895616585      1.540814212177      0.917900261851      0.433402171670
    522.450622622848      1.828151255540      0.921974006343      0.481530514409
    522.471349629112      1.908282033759      0.821734714796      0.472252930650
    522.492076635375      1.792992864301      0.688342787956      0.427213683518
    522.512803641638      1.547697293710      0.593883317204      0.367122008414
    522.533530647902      1.273989096303      0.569824588791      0.308761583263
    522.554257654165      1.066544585855      0.588523381041      0.263612338172
    522.574984660428      0.955790132228      0.591023495948      0.232328689987
```

In the strongest row the mean of xx, yy and zz is 1.08, so before any further broadening σ = 522.5 eV × (1.08/10000) × 846 Å³/(ħc = 1973.3 eV Å) = 2.41 Mb, as 1 Å² is 100 Mb. The table's scale differs from the bands' by a constant, and on theirs that row is at 7.75 eV.

With the PAW file's arbitrary constant, the hole changes the energy by (-858.994) − (-727.556) = -131.439 eV, and the lowest empty level is at 5.260 eV. So on the scale with that constant, which isn't the photon's energy, the transitions begin at -126.179 eV. This site stands for O6, O7, O8, O9.

A hole in O10's 1s shell, on a 3×3×3 mesh. The settings with the hole are below, and then the last cycles without it and with it.

(This output is printed above, under “Core-level photoemission of Na2Li3In2Cu3Ag2Sn4S2O12, polymorph F1”.)

The transitions use 656 bands on a 3×3×3 mesh, and are amplified 10000 times. These are VASP's rows round the strongest, with the energy in eV on its own scale and ε₂ along xx, yy and zz, cut of the off-diagonal columns, which aren't used:

```
    522.543440875060      1.784271315650      1.120556755176      0.561930822977
    522.564200369336      1.517774716406      0.857921621844      0.483495887805
    522.584959863612      1.351029904285      0.596620960802      0.402300270413
    522.605719357888      1.487459166569      0.453938914788      0.357497052237
    522.626478852164      1.991494563217      0.438058406389      0.371729728275
    522.647238346441      2.678225751482      0.462915913027      0.423990217597
    522.667997840717      3.074551652805      0.436824534001      0.447504266292
    522.688757334993      2.803678127197      0.351821438233      0.394561510532
    522.709516829269      2.009236972156      0.272883334115      0.289858073676
    522.730276323545      1.175509956263      0.252730893370      0.195369920776
    522.751035817821      0.624881946680      0.283897461281      0.145098889834
    522.771795312097      0.359213678015      0.317064632513      0.130217959110
    522.792554806373      0.255291151859      0.309722095280      0.129119421672
```

In the strongest row the mean of xx, yy and zz is 1.32, so before any further broadening σ = 522.7 eV × (1.32/10000) × 846 Å³/(ħc = 1973.3 eV Å) = 2.96 Mb, as 1 Å² is 100 Mb. The table's scale differs from the bands' by a constant, and on theirs that row is at 7.96 eV.

With the PAW file's arbitrary constant, the hole changes the energy by (-858.239) − (-727.549) = -130.689 eV, and the lowest empty level is at 5.108 eV. So on the scale with that constant, which isn't the photon's energy, the transitions begin at -125.581 eV. This site stands for O10.

A hole in O11's 1s shell, on a 3×3×3 mesh. The settings with the hole are below, and then the last cycles without it and with it.

(This output is printed above, under “Core-level photoemission of Na2Li3In2Cu3Ag2Sn4S2O12, polymorph F1”.)

The transitions use 656 bands on a 3×3×3 mesh, and are amplified 10000 times. These are VASP's rows round the strongest, with the energy in eV on its own scale and ε₂ along xx, yy and zz, cut of the off-diagonal columns, which aren't used:

```
    522.403891231899      0.161356859790      0.679859073740      1.005216007353
    522.424638190350      0.118746192494      0.585732491430      0.788478900921
    522.445385148802      0.104759291053      0.690741327691      0.808123866691
    522.466132107253      0.120697845975      1.039149617401      1.077091995957
    522.486879065705      0.158935560495      1.475683850797      1.486335162804
    522.507626024156      0.197909161352      1.738620227121      1.894995928012
    522.528372982607      0.214719395116      1.672747067732      2.168758198623
    522.549119941059      0.202164759856      1.352619491270      2.191111302570
    522.569866899510      0.175517843284      1.001159088191      1.964033060982
    522.590613857962      0.160539714178      0.806923173877      1.665442432900
    522.611360816413      0.166635335489      0.789361796534      1.465355321270
    522.632107774865      0.177107722831      0.814379916226      1.337992250500
    522.652854733316      0.172054826426      0.746071069013      1.157126137024
```

In the strongest row the mean of xx, yy and zz is 1.35, so before any further broadening σ = 522.5 eV × (1.35/10000) × 846 Å³/(ħc = 1973.3 eV Å) = 3.03 Mb, as 1 Å² is 100 Mb. The table's scale differs from the bands' by a constant, and on theirs that row is at 7.82 eV.

With the PAW file's arbitrary constant, the hole changes the energy by (-858.361) − (-727.555) = -130.806 eV, and the lowest empty level is at 5.158 eV. So on the scale with that constant, which isn't the photon's energy, the transitions begin at -125.649 eV. This site stands for O11.

A hole in O12's 1s shell, on a 3×3×3 mesh. The settings with the hole are below, and then the last cycles without it and with it.

(This output is printed above, under “Core-level photoemission of Na2Li3In2Cu3Ag2Sn4S2O12, polymorph F1”.)

The transitions use 656 bands on a 3×3×3 mesh, and are amplified 10000 times. These are VASP's rows round the strongest, with the energy in eV on its own scale and ε₂ along xx, yy and zz, cut of the off-diagonal columns, which aren't used:

```
    522.213708090867      0.667240824000      0.665066992979      0.634771981050
    522.234395618879      0.722504122682      0.659986063962      0.782205693813
    522.255083146891      0.732983403018      0.581862137189      0.862178408909
    522.275770674903      0.814168509980      0.478415021876      0.932533261084
    522.296458202915      1.024117421666      0.384577305086      1.054299282889
    522.317145730927      1.272505910991      0.313142790172      1.196612605891
    522.337833258940      1.411053530696      0.263499345964      1.269040494817
    522.358520786952      1.374562623470      0.229649224643      1.216889781971
    522.379208314964      1.179802563889      0.201560718742      1.041621734791
    522.399895842976      0.881906235101      0.178319990983      0.795756153739
    522.420583370988      0.588354559636      0.179591052574      0.580461749056
    522.441270899000      0.407908658205      0.219512460938      0.467267923587
    522.461958427012      0.359966752176      0.280395168736      0.435266162832
```

In the strongest row the mean of xx, yy and zz is 0.981, so before any further broadening σ = 522.3 eV × (0.981/10000) × 846 Å³/(ħc = 1973.3 eV Å) = 2.2 Mb, as 1 Å² is 100 Mb. The table's scale differs from the bands' by a constant, and on theirs that row is at 7.63 eV.

With the PAW file's arbitrary constant, the hole changes the energy by (-858.585) − (-727.549) = -131.036 eV, and the lowest empty level is at 5.202 eV. So on the scale with that constant, which isn't the photon's energy, the transitions begin at -125.834 eV. This site stands for O1, O3, O12.

A hole in Na1's 1s shell, on a 3×3×3 mesh. The settings with the hole are below, and then the last cycles without it and with it.

(This output is printed above, under “Core-level photoemission of Na2Li3In2Cu3Ag2Sn4S2O12, polymorph F1”.)

The transitions use 656 bands on a 3×3×3 mesh, and are amplified 40000 times. These are VASP's rows round the strongest, with the energy in eV on its own scale and ε₂ along xx, yy and zz, cut of the off-diagonal columns, which aren't used:

```
   1047.325315939123      0.122155708931      0.334174009594      0.138882335819
   1047.350466991287      0.127742089714      0.314636424846      0.146754930225
   1047.375618043452      0.143114215769      0.329756406990      0.182824641882
   1047.400769095616      0.141091221211      0.399927049735      0.210379662433
   1047.425920147780      0.121770642894      0.524280147483      0.215846824548
   1047.451071199944      0.110265052800      0.656330659713      0.213686364475
   1047.476222252109      0.111152852261      0.689093793276      0.210004820307
   1047.501373304273      0.105580580190      0.589536409351      0.200614281105
   1047.526524356437      0.088168770243      0.464781765096      0.195806274105
   1047.551675408601      0.074750675195      0.391862199837      0.207652998375
   1047.576826460765      0.077084983518      0.346502281791      0.224368847712
   1047.601977512929      0.097139561222      0.322922906150      0.239685510787
   1047.627128565094      0.126642437508      0.340893707707      0.267383988786
```

In the strongest row the mean of xx, yy and zz is 0.337, so before any further broadening σ = 1047.5 eV × (0.337/40000) × 846 Å³/(ħc = 1973.3 eV Å) = 0.378 Mb, as 1 Å² is 100 Mb. The table's scale differs from the bands' by a constant, and on theirs that row is at 13.73 eV.

With the PAW file's arbitrary constant, the hole changes the energy by (-913.486) − (-727.517) = -185.969 eV, and the lowest empty level is at 5.362 eV. So on the scale with that constant, which isn't the photon's energy, the transitions begin at -180.607 eV. This site stands for Na1.

A hole in Na2's 1s shell, on a 3×3×3 mesh. The settings with the hole are below, and then the last cycles without it and with it.

(This output is printed above, under “Core-level photoemission of Na2Li3In2Cu3Ag2Sn4S2O12, polymorph F1”.)

The transitions use 656 bands on a 3×3×3 mesh, and are amplified 40000 times. These are VASP's rows round the strongest, with the energy in eV on its own scale and ε₂ along xx, yy and zz, cut of the off-diagonal columns, which aren't used:

```
   1044.879116961504      0.315621396048      0.175915734771      0.550579389930
   1044.904277628080      0.269968410084      0.155461185267      0.401831010664
   1044.929438294655      0.215229043610      0.126872726436      0.251531953512
   1044.954598961231      0.226431402131      0.110017983382      0.206626228937
   1044.979759627807      0.333714747338      0.112710095067      0.280175667083
   1045.004920294382      0.459686514700      0.129219208061      0.410603482530
   1045.030080960958      0.480582873463      0.144562633882      0.485477015106
   1045.055241627534      0.390060364057      0.142097406250      0.443320931575
   1045.080402294109      0.282030829290      0.124874996858      0.346651073130
   1045.105562960685      0.208146886588      0.107781105766      0.273506638943
   1045.130723627261      0.185248483058      0.098821101939      0.226932706189
   1045.155884293836      0.238308444791      0.098780403797      0.193336267672
   1045.181044960412      0.339270378778      0.109672253289      0.180451351434
```

In the strongest row the mean of xx, yy and zz is 0.37, so before any further broadening σ = 1045.0 eV × (0.37/40000) × 846 Å³/(ħc = 1973.3 eV Å) = 0.414 Mb, as 1 Å² is 100 Mb. The table's scale differs from the bands' by a constant, and on theirs that row is at 11.28 eV.

With the PAW file's arbitrary constant, the hole changes the energy by (-913.532) − (-727.523) = -186.009 eV, and the lowest empty level is at 5.372 eV. So on the scale with that constant, which isn't the photon's energy, the transitions begin at -180.636 eV. This site stands for Na2.

A hole in S1's 1s shell, on a 3×3×3 mesh. The settings with the hole are below, and then the last cycles without it and with it.

```
ENCUT = 450
LREAL = Auto
NBANDS = 175
ISMEAR = 0
SIGMA = 0.03
METAGGA = R2SCAN
ICORELEVEL = 2
CLNT = 4
CLN = 1
CLL = 0
CLZ = 1
NELECT = 332.0

       N       E                     dE             d eps       ncg     rms          rms(c)
DAV:   9    -0.727556082228E+03   -0.41473E-04   -0.86358E-04  6112   0.279E-01    0.361E-02
DAV:  10    -0.727556084955E+03   -0.27263E-05   -0.17933E-04  3416   0.136E-01
   1 F= -.72755608E+03 E0= -.72755608E+03  d E =-.243092E-17
the core state eigenenergies are
  35-  1s  -2426.3839  2s   -210.4921  2p   -155.1034

       N       E                     dE             d eps       ncg     rms          rms(c)
DAV:  15    -0.681978376002E+03   -0.48602E-04   -0.10118E-03  6728   0.122E-01    0.631E-02
DAV:  16    -0.681978323671E+03    0.52332E-04   -0.25612E-04  4136   0.823E-02
   1 F= -.68197832E+03 E0= -.68197832E+03  d E =-.109531E-10
```

The transitions use 656 bands on a 3×3×3 mesh, and are amplified 200000 times. These are VASP's rows round the strongest, with the energy in eV on its own scale and ε₂ along xx, yy and zz, cut of the off-diagonal columns, which aren't used:

```
   2411.036079624119      0.000415539428      0.179834431431      0.006491691457
   2411.058591123227      0.000440600023      0.087474847167      0.002383780479
   2411.081102622336      0.001706648546      0.169762388776      0.001820072669
   2411.103614121444      0.006035740791      0.573339179393      0.005130661711
   2411.126125620553      0.014834254062      1.424189157604      0.013402708802
   2411.148637119661      0.025642986615      2.470926484882      0.026068562947
   2411.171148618770      0.033024851223      3.101097028828      0.039626685351
   2411.193660117878      0.035183778187      3.040940657764      0.049631116299
   2411.216171616986      0.034637216279      2.636939047328      0.051577136775
   2411.238683116095      0.032138470129      2.287086808703      0.043500363460
   2411.261194615203      0.027062624188      2.098664807313      0.031219525194
   2411.283706114312      0.022987613767      2.048461334560      0.025295337375
   2411.306217613420      0.025916187267      2.101097383914      0.031223377877
```

In the strongest row the mean of xx, yy and zz is 1.06, so before any further broadening σ = 2411.2 eV × (1.06/200000) × 846 Å³/(ħc = 1973.3 eV Å) = 0.546 Mb, as 1 Å² is 100 Mb. The table's scale differs from the bands' by a constant, and on theirs that row is at 5.31 eV.

With the PAW file's arbitrary constant, the hole changes the energy by (-681.978) − (-727.556) = 45.578 eV, and the lowest empty level is at 5.121 eV. So on the scale with that constant, which isn't the photon's energy, the transitions begin at 50.699 eV. This site stands for S1.

A hole in S2's 1s shell, on a 3×3×3 mesh. The settings with the hole are below, and then the last cycles without it and with it.

```
ENCUT = 450
LREAL = Auto
NBANDS = 175
ISMEAR = 0
SIGMA = 0.03
METAGGA = R2SCAN
ICORELEVEL = 2
CLNT = 4
CLN = 1
CLL = 0
CLZ = 1
NELECT = 332.0

       N       E                     dE             d eps       ncg     rms          rms(c)
DAV:   9    -0.727550153026E+03   -0.51863E-04   -0.10225E-03  6928   0.270E-01    0.392E-02
DAV:  10    -0.727550148840E+03    0.41863E-05   -0.15652E-04  3376   0.139E-01
   1 F= -.72755015E+03 E0= -.72755015E+03  d E =-.222356E-17
the core state eigenenergies are
  35-  1s  -2425.9221  2s   -209.9603  2p   -154.5766

       N       E                     dE             d eps       ncg     rms          rms(c)
DAV:  17    -0.682365480904E+03    0.14275E-03   -0.33293E-04  4296   0.107E-01    0.697E-02
DAV:  18    -0.682365458955E+03    0.21950E-04   -0.39274E-04  4960   0.625E-02
   1 F= -.68236546E+03 E0= -.68236546E+03  d E =-.936350E-18
```

The transitions use 656 bands on a 3×3×3 mesh, and are amplified 200000 times. These are VASP's rows round the strongest, with the energy in eV on its own scale and ε₂ along xx, yy and zz, cut of the off-diagonal columns, which aren't used:

```
   2417.689578884688      0.414286719757      0.661044736687      0.367149837404
   2417.712091508219      0.426619049215      0.664018932687      0.365148184110
   2417.734604131750      0.372537749551      0.596352691122      0.328192720763
   2417.757116755281      0.326802451671      0.595925982388      0.291221484975
   2417.779629378811      0.345273505441      0.701335481082      0.282481148312
   2417.802142002342      0.410012503617      0.818469127573      0.294935920239
   2417.824654625873      0.467847730439      0.857446543164      0.305018952694
   2417.847167249404      0.470526664444      0.808229913878      0.295681955019
   2417.869679872935      0.401063876798      0.721606875990      0.262187799462
   2417.892192496466      0.303299581526      0.666822793883      0.216353231654
   2417.914705119997      0.242301933813      0.674471939310      0.183095620664
   2417.937217743527      0.237784129069      0.722887401246      0.188315052098
   2417.959730367058      0.269685679738      0.767308549588      0.246145733930
```

In the strongest row the mean of xx, yy and zz is 0.543, so before any further broadening σ = 2417.8 eV × (0.543/200000) × 846 Å³/(ħc = 1973.3 eV Å) = 0.282 Mb, as 1 Å² is 100 Mb. The table's scale differs from the bands' by a constant, and on theirs that row is at 11.96 eV.

With the PAW file's arbitrary constant, the hole changes the energy by (-682.365) − (-727.550) = 45.185 eV, and the lowest empty level is at 5.389 eV. So on the scale with that constant, which isn't the photon's energy, the transitions begin at 50.574 eV. This site stands for S2.

A hole in Cu1's 1s shell, on a 3×3×3 mesh. The settings with the hole are below, and then the last cycles without it and with it.

```
ENCUT = 450
LREAL = Auto
NBANDS = 175
ISMEAR = 0
SIGMA = 0.03
METAGGA = R2SCAN
ICORELEVEL = 2
CLNT = 5
CLN = 1
CLL = 0
CLZ = 1
NELECT = 332.0

       N       E                     dE             d eps       ncg     rms          rms(c)
DAV:   9    -0.727588856880E+03   -0.75345E-04   -0.13636E-03  8208   0.201E-01    0.508E-02
DAV:  10    -0.727588862274E+03   -0.53938E-05   -0.18622E-04  3656   0.170E-01
   1 F= -.72758886E+03 E0= -.72758886E+03  d E =-.458584E-17
the core state eigenenergies are
  39-  1s  -8904.7677  2s  -1075.1665  2p   -930.8187  3s   -115.2278  3p    -71.8499

       N       E                     dE             d eps       ncg     rms          rms(c)
DAV:  16    -0.787778943835E+03    0.13022E-03   -0.56966E-04  6248   0.138E-01    0.104E-01
DAV:  17    -0.787778889198E+03    0.54637E-04   -0.43390E-04  4920   0.115E-01
   1 F= -.78777889E+03 E0= -.78777889E+03  d E =-.105734E-19
```

The transitions use 656 bands on a 3×3×3 mesh, and are amplified 3e+06 times. These are VASP's rows round the strongest, with the energy in eV on its own scale and ε₂ along xx, yy and zz, cut of the off-diagonal columns, which aren't used:

```
   8869.944318800250      0.285704831436      0.422753652703      0.258327552103
   8869.968371411880      0.316457041241      0.491832083339      0.277298205878
   8869.992424023509      0.344673010903      0.506837692112      0.251824627888
   8870.016476635139      0.362534673360      0.524350657756      0.226433632206
   8870.040529246768      0.396458454036      0.624365365345      0.255000079722
   8870.064581858398      0.454455594033      0.726141723031      0.323433887768
   8870.088634470027      0.502113828924      0.694874554223      0.378866758572
   8870.112687081655      0.495005180648      0.560015277385      0.395764518921
   8870.136739693286      0.434775806033      0.463161636419      0.388192575333
   8870.160792304914      0.383514754520      0.484482084949      0.389712171308
   8870.184844916545      0.374660970904      0.590706171200      0.400531869745
   8870.208897528173      0.365269603471      0.651004009567      0.367237340323
   8870.232950139804      0.335343922608      0.576913150890      0.281349004516
```

In the strongest row the mean of xx, yy and zz is 0.525, so before any further broadening σ = 8870.1 eV × (0.525/3e+06) × 846 Å³/(ħc = 1973.3 eV Å) = 0.0665 Mb, as 1 Å² is 100 Mb. The table's scale differs from the bands' by a constant, and on theirs that row is at 19.65 eV.

With the PAW file's arbitrary constant, the hole changes the energy by (-787.779) − (-727.589) = -60.190 eV, and the lowest empty level is at 5.230 eV. So on the scale with that constant, which isn't the photon's energy, the transitions begin at -54.960 eV. This site stands for Cu1.

A hole in Cu2's 1s shell, on a 3×3×3 mesh. The settings with the hole are below, and then the last cycles without it and with it.

```
ENCUT = 450
LREAL = Auto
NBANDS = 175
ISMEAR = 0
SIGMA = 0.03
METAGGA = R2SCAN
ICORELEVEL = 2
CLNT = 5
CLN = 1
CLL = 0
CLZ = 1
NELECT = 332.0

       N       E                     dE             d eps       ncg     rms          rms(c)
DAV:   9    -0.727589327152E+03   -0.78051E-04   -0.11394E-03  7864   0.247E-01    0.479E-02
DAV:  10    -0.727589327312E+03   -0.15966E-06   -0.19639E-04  3624   0.205E-01
   1 F= -.72758933E+03 E0= -.72758933E+03  d E =-.200530E-17
the core state eigenenergies are
  39-  1s  -8904.6756  2s  -1075.0636  2p   -930.7170  3s   -115.1222  3p    -71.7457

       N       E                     dE             d eps       ncg     rms          rms(c)
DAV:  17    -0.787776675758E+03   -0.22367E-04   -0.93039E-04  6632   0.119E-01    0.661E-02
DAV:  18    -0.787776646419E+03    0.29340E-04   -0.11386E-04  2984   0.744E-02
   1 F= -.78777665E+03 E0= -.78777665E+03  d E =-.151622E-14
```

The transitions use 656 bands on a 3×3×3 mesh, and are amplified 3e+06 times. These are VASP's rows round the strongest, with the energy in eV on its own scale and ε₂ along xx, yy and zz, cut of the off-diagonal columns, which aren't used:

```
   8866.874734732570      0.450281045455      0.214357698353      0.419917592617
   8866.898789513802      0.487072004668      0.249065141286      0.440133575603
   8866.922844295035      0.535452769790      0.263310785383      0.431007597125
   8866.946899076267      0.588549830865      0.262804039021      0.412764107394
   8866.970953857501      0.645820807822      0.275178324691      0.447904924499
   8866.995008638733      0.707240346151      0.310331224531      0.553132985103
   8867.019063419966      0.744525216210      0.341589907005      0.654875193488
   8867.043118201198      0.696971016438      0.345823098448      0.651858219582
   8867.067172982432      0.558517775810      0.339909779565      0.543017847192
   8867.091227763663      0.404446908315      0.345643532508      0.419842507558
   8867.115282544897      0.313828524321      0.350836642613      0.337838359945
   8867.139337326129      0.315477576879      0.347108122624      0.308884567156
   8867.163392107363      0.367112446037      0.356493300067      0.340581919231
```

In the strongest row the mean of xx, yy and zz is 0.58, so before any further broadening σ = 8867.0 eV × (0.58/3e+06) × 846 Å³/(ħc = 1973.3 eV Å) = 0.0735 Mb, as 1 Å² is 100 Mb. The table's scale differs from the bands' by a constant, and on theirs that row is at 16.58 eV.

With the PAW file's arbitrary constant, the hole changes the energy by (-787.777) − (-727.589) = -60.187 eV, and the lowest empty level is at 5.300 eV. So on the scale with that constant, which isn't the photon's energy, the transitions begin at -54.887 eV. This site stands for Cu2.

A hole in Cu3's 1s shell, on a 3×3×3 mesh. The settings with the hole are below, and then the last cycles without it and with it.

```
ENCUT = 450
LREAL = Auto
NBANDS = 175
ISMEAR = 0
SIGMA = 0.03
METAGGA = R2SCAN
ICORELEVEL = 2
CLNT = 5
CLN = 1
CLL = 0
CLZ = 1
NELECT = 332.0

       N       E                     dE             d eps       ncg     rms          rms(c)
DAV:  12    -0.727589555406E+03   -0.15982E-04   -0.12852E-03  7824   0.199E-01    0.375E-02
DAV:  13    -0.727589545660E+03    0.97457E-05   -0.11294E-04  3088   0.752E-02
   1 F= -.72758955E+03 E0= -.72758955E+03  d E =-.981570E-19
the core state eigenenergies are
  39-  1s  -8904.4694  2s  -1074.8578  2p   -930.5106  3s   -114.9365  3p    -71.5593

       N       E                     dE             d eps       ncg     rms          rms(c)
DAV:  26    -0.788083666305E+03    0.24725E-03   -0.56490E-04  5688   0.136E-01    0.365E-01
DAV:  27    -0.788083650543E+03    0.15762E-04   -0.65127E-05  2712   0.391E-02
   1 F= -.78808365E+03 E0= -.78808365E+03  d E =-.366426E-11
```

The transitions use 656 bands on a 3×3×3 mesh, and are amplified 3e+06 times. These are VASP's rows round the strongest, with the energy in eV on its own scale and ε₂ along xx, yy and zz, cut of the off-diagonal columns, which aren't used:

```
   8861.830031523661      0.355185659917      0.237054995906      0.387623964563
   8861.854085841913      0.360055354001      0.258098690246      0.426962045304
   8861.878140160165      0.343017797138      0.280111085235      0.437497798520
   8861.902194478416      0.336291008140      0.289288187577      0.486385390874
   8861.926248796666      0.380545145518      0.300120503441      0.619980783929
   8861.950303114918      0.476464665389      0.330694556302      0.776878312438
   8861.974357433170      0.556924078382      0.359732847698      0.813970664162
   8861.998411751421      0.565429947427      0.357066006331      0.706302585487
   8862.022466069671      0.538960414842      0.328987671860      0.590852518458
   8862.046520387923      0.523343631360      0.288904735688      0.532546739066
   8862.070574706175      0.494194115441      0.243569595863      0.456743271706
   8862.094629024426      0.435198373380      0.210177367301      0.332579682919
   8862.118683342676      0.385190679159      0.198894167643      0.226648029682
```

In the strongest row the mean of xx, yy and zz is 0.577, so before any further broadening σ = 8862.0 eV × (0.577/3e+06) × 846 Å³/(ħc = 1973.3 eV Å) = 0.073 Mb, as 1 Å² is 100 Mb. The table's scale differs from the bands' by a constant, and on theirs that row is at 11.53 eV.

With the PAW file's arbitrary constant, the hole changes the energy by (-788.084) − (-727.590) = -60.494 eV, and the lowest empty level is at 5.307 eV. So on the scale with that constant, which isn't the photon's energy, the transitions begin at -55.187 eV. This site stands for Cu3.

A hole in Ag1's 1s shell, on a 3×3×3 mesh. The settings with the hole are below, and then the last cycles without it and with it.

```
ENCUT = 450
LREAL = Auto
NBANDS = 179
ISMEAR = 0
SIGMA = 0.03
NELECT = 340.0
METAGGA = R2SCAN
ICORELEVEL = 2
CLNT = 6
CLN = 1
CLL = 0
CLZ = 1

       N       E                     dE             d eps       ncg     rms          rms(c)
DAV:   9    -0.725438404024E+03   -0.92608E-05   -0.21271E-03  8120   0.325E-01    0.535E-02
DAV:  10    -0.725438428175E+03   -0.24151E-04   -0.34804E-04  4352   0.176E-01
   1 F= -.72543843E+03 E0= -.72543843E+03  d E =-.327484E-14
the core state eigenenergies are
  45-  1s -25427.2659  2s  -3760.7780  2p  -3378.4406  3s   -693.5625  3p   -566.7308
       3d   -366.6684

       N       E                     dE             d eps       ncg     rms          rms(c)
DAV:  15    -0.715530303318E+03   -0.46795E-04   -0.10850E-03  6632   0.119E-01    0.459E-02
DAV:  16    -0.715530295142E+03    0.81762E-05   -0.14042E-04  3568   0.521E-02
   1 F= -.71553030E+03 E0= -.71553030E+03  d E =-.236409E-12
```

The transitions use 656 bands on a 3×3×3 mesh, and are amplified 2e+07 times. These are VASP's rows round the strongest, with the energy in eV on its own scale and ε₂ along xx, yy and zz, cut of the off-diagonal columns, which aren't used:

```
  25327.345532829590      0.100418380445      0.045163795552      0.104972017181
  25327.371076579278      0.102742638069      0.045425156600      0.068056314423
  25327.396620328964      0.139739258757      0.054952662169      0.045463792677
  25327.422164078649      0.258788629686      0.089428897770      0.044482061156
  25327.447707828338      0.499994940904      0.147744316177      0.085110987423
  25327.473251578023      0.788844831709      0.207367705831      0.167596304000
  25327.498795327709      0.938056296624      0.231588737664      0.242806058266
  25327.524339077398      0.843136925171      0.201139044235      0.265105303810
  25327.549882827083      0.620012821121      0.144550539647      0.243098734268
  25327.575426576768      0.413047221900      0.095256831378      0.205130218520
  25327.600970326457      0.284373821901      0.060789439481      0.195612914063
  25327.626514076142      0.264567729228      0.044580298858      0.250308786454
  25327.652057825828      0.286607638668      0.040311423305      0.303810359169
```

In the strongest row the mean of xx, yy and zz is 0.471, so before any further broadening σ = 25327.5 eV × (0.471/2e+07) × 846 Å³/(ħc = 1973.3 eV Å) = 0.0255 Mb, as 1 Å² is 100 Mb. The table's scale differs from the bands' by a constant, and on theirs that row is at 5.78 eV.

With the PAW file's arbitrary constant, the hole changes the energy by (-715.530) − (-725.438) = 9.908 eV, and the lowest empty level is at 5.239 eV. So on the scale with that constant, which isn't the photon's energy, the transitions begin at 15.147 eV. This site stands for Ag1.

A hole in Ag2's 1s shell, on a 3×3×3 mesh. The settings with the hole are below, and then the last cycles without it and with it.

```
ENCUT = 450
LREAL = Auto
NBANDS = 179
ISMEAR = 0
SIGMA = 0.03
NELECT = 340.0
METAGGA = R2SCAN
ICORELEVEL = 2
CLNT = 6
CLN = 1
CLL = 0
CLZ = 1

       N       E                     dE             d eps       ncg     rms          rms(c)
DAV:   9    -0.725436045266E+03   -0.84057E-04   -0.12277E-03  4448   0.239E-01    0.430E-02
DAV:  10    -0.725436070743E+03   -0.25477E-04   -0.32560E-04  3880   0.203E-01
   1 F= -.72543607E+03 E0= -.72543607E+03  d E =-.362563E-65
the core state eigenenergies are
  45-  1s -25427.4733  2s  -3761.0009  2p  -3378.6642  3s   -693.7629  3p   -566.9314
       3d   -366.8719

       N       E                     dE             d eps       ncg     rms          rms(c)
DAV:  12    -0.715314378677E+03    0.11112E-05   -0.21495E-03  7368   0.318E-01    0.116E-01
DAV:  13    -0.715314383417E+03   -0.47395E-05   -0.47977E-04  5344   0.116E-01
   1 F= -.71531438E+03 E0= -.71531438E+03  d E =-.396873E-27
```

The transitions use 656 bands on a 3×3×3 mesh, and are amplified 2e+07 times. These are VASP's rows round the strongest, with the energy in eV on its own scale and ε₂ along xx, yy and zz, cut of the off-diagonal columns, which aren't used:

```
  25327.327738173084      0.191447147665      0.476587502497      0.068762255501
  25327.353284057812      0.166476369846      0.488395758681      0.055762360392
  25327.378829942536      0.123729316984      0.380343582871      0.047439917715
  25327.404375827264      0.123758079703      0.304631773055      0.069373325640
  25327.429921711988      0.199167674696      0.393863994179      0.144840247901
  25327.455467596716      0.322796250592      0.536876896851      0.269237758734
  25327.481013481440      0.419140055338      0.566183372874      0.384243056386
  25327.506559366167      0.419768004811      0.529066748072      0.408821864933
  25327.532105250892      0.361824051978      0.530931853423      0.343539048847
  25327.557651135619      0.321528697427      0.493060202038      0.259743387487
  25327.583197020344      0.290652971966      0.366665252649      0.196380436353
  25327.608742905071      0.269800454165      0.295672528161      0.174672624124
  25327.634288789795      0.300395977718      0.349793160907      0.208337049929
```

In the strongest row the mean of xx, yy and zz is 0.457, so before any further broadening σ = 25327.5 eV × (0.457/2e+07) × 846 Å³/(ħc = 1973.3 eV Å) = 0.0248 Mb, as 1 Å² is 100 Mb. The table's scale differs from the bands' by a constant, and on theirs that row is at 5.76 eV.

With the PAW file's arbitrary constant, the hole changes the energy by (-715.314) − (-725.436) = 10.122 eV, and the lowest empty level is at 5.256 eV. So on the scale with that constant, which isn't the photon's energy, the transitions begin at 15.378 eV. This site stands for Ag2.

A hole in In1's 1s shell, on a 3×3×3 mesh. The settings with the hole are below, and then the last cycles without it and with it.

```
ENCUT = 450
LREAL = Auto
NBANDS = 180
ISMEAR = 0
SIGMA = 0.03
NELECT = 342.0
METAGGA = R2SCAN
ICORELEVEL = 2
CLNT = 7
CLN = 1
CLL = 0
CLZ = 1

       N       E                     dE             d eps       ncg     rms          rms(c)
DAV:  10    -0.727560093519E+03   -0.51347E-05   -0.91141E-04  7480   0.255E-01    0.414E-02
DAV:  11    -0.727560104035E+03   -0.10516E-04   -0.13286E-04  3364   0.133E-01
   1 F= -.72756010E+03 E0= -.72756010E+03  d E =-.222868E-20
the core state eigenenergies are
  49-  1s -27854.6723  2s  -4187.9942  2p  -3764.1556  3s   -798.5152  3p   -658.4900
       3d   -441.1319  4s   -118.1940  4p    -75.9849

       N       E                     dE             d eps       ncg     rms          rms(c)
DAV:  15    -0.453503306062E+03    0.40888E-04   -0.22903E-03  8776   0.168E-01    0.568E-02
DAV:  16    -0.453503277994E+03    0.28068E-04   -0.30076E-04  4272   0.171E-01
   1 F= -.45350328E+03 E0= -.45350328E+03  d E =-.342269E-15
```

The transitions use 656 bands on a 3×3×3 mesh, and are amplified 3e+07 times. These are VASP's rows round the strongest, with the energy in eV on its own scale and ε₂ along xx, yy and zz, cut of the off-diagonal columns, which aren't used:

```
  27753.686620606779      0.165419648445      0.531174146545      0.519086314029
  27753.711287743055      0.129986106511      0.320326936171      0.452830543184
  27753.735954879328      0.144063432093      0.191173473777      0.496793703742
  27753.760622015605      0.273560196062      0.272041797663      0.661729021386
  27753.785289151878      0.522009916035      0.490867153422      0.814190121370
  27753.809956288151      0.820704902450      0.625376070877      0.893678149635
  27753.834623424427      1.072314812436      0.541878824824      0.946912718084
  27753.859290560700      1.169928700713      0.360736157662      0.993900422313
  27753.883957696977      1.046350879911      0.251018620569      0.946367766420
  27753.908624833250      0.819028191157      0.266657168443      0.840964229343
  27753.933291969523      0.637547857630      0.378582610322      0.886921630585
  27753.957959105799      0.497341831778      0.488051781172      1.051603894875
  27753.982626242072      0.392640362090      0.489478539687      1.056251632491
```

In the strongest row the mean of xx, yy and zz is 0.854, so before any further broadening σ = 27753.8 eV × (0.854/3e+07) × 846 Å³/(ħc = 1973.3 eV Å) = 0.0338 Mb, as 1 Å² is 100 Mb. The table's scale differs from the bands' by a constant, and on theirs that row is at 5.83 eV.

With the PAW file's arbitrary constant, the hole changes the energy by (-453.503) − (-727.560) = 274.057 eV, and the lowest empty level is at 5.188 eV. So on the scale with that constant, which isn't the photon's energy, the transitions begin at 279.245 eV. This site stands for In1.

A hole in In2's 1s shell, on a 3×3×3 mesh. The settings with the hole are below, and then the last cycles without it and with it.

```
ENCUT = 450
LREAL = Auto
NBANDS = 180
ISMEAR = 0
SIGMA = 0.03
NELECT = 342.0
METAGGA = R2SCAN
ICORELEVEL = 2
CLNT = 7
CLN = 1
CLL = 0
CLZ = 1

       N       E                     dE             d eps       ncg     rms          rms(c)
DAV:  10    -0.727698768216E+03   -0.49779E-04   -0.15702E-03  9552   0.263E-01    0.608E-02
DAV:  11    -0.727698753501E+03    0.14715E-04   -0.18482E-04  3532   0.184E-01
   1 F= -.72769875E+03 E0= -.72769875E+03  d E =-.242498E-12
the core state eigenenergies are
  49-  1s -27854.8819  2s  -4188.1726  2p  -3764.3317  3s   -798.7582  3p   -658.7325
       3d   -441.3659  4s   -118.5760  4p    -76.3850

       N       E                     dE             d eps       ncg     rms          rms(c)
DAV:  19    -0.452758719273E+03   -0.83723E-04   -0.13517E-03  7948   0.149E-01    0.638E-02
DAV:  20    -0.452758666869E+03    0.52404E-04   -0.75587E-05  3120   0.584E-02
   1 F= -.45275867E+03 E0= -.45275860E+03  d E =-.134885E-03
```

The transitions use 656 bands on a 3×3×3 mesh, and are amplified 3e+07 times. These are VASP's rows round the strongest, with the energy in eV on its own scale and ε₂ along xx, yy and zz, cut of the off-diagonal columns, which aren't used:

```
  27756.618947425195      0.778489490944      2.389693383033      0.451270086531
  27756.643628970669      0.743572171297      2.246490054109      0.503273100839
  27756.668310516143      0.672362267263      2.336787078375      0.686374437292
  27756.692992061617      0.574285682042      2.790384174211      0.895706082532
  27756.717673607087      0.467479483360      3.577008538537      1.003483073702
  27756.742355152561      0.397056790982      4.412093305954      0.967481140721
  27756.767036698035      0.373621911480      4.792129309734      0.818814437253
  27756.791718243509      0.387450676894      4.630569723916      0.649750306091
  27756.816399788982      0.439772280794      4.246484042332      0.562113001439
  27756.841081334456      0.507199890335      3.694893012357      0.566375251485
  27756.865762879930      0.519262215614      2.902695038243      0.553264468782
  27756.890444425400      0.435484426325      2.090477284190      0.446347435140
  27756.915125970874      0.329573060065      1.574979749712      0.323543959389
```

In the strongest row the mean of xx, yy and zz is 1.99, so before any further broadening σ = 27756.8 eV × (1.99/3e+07) × 846 Å³/(ħc = 1973.3 eV Å) = 0.0791 Mb, as 1 Å² is 100 Mb. The table's scale differs from the bands' by a constant, and on theirs that row is at 8.76 eV.

With the PAW file's arbitrary constant, the hole changes the energy by (-452.759) − (-727.699) = 274.940 eV, and the lowest empty level is at 4.753 eV. So on the scale with that constant, which isn't the photon's energy, the transitions begin at 279.693 eV. This site stands for In2.

A hole in Sn1's 1s shell, on a 3×3×3 mesh. The settings with the hole are below, and then the last cycles without it and with it.

```
ENCUT = 450
LREAL = Auto
NBANDS = 180
ISMEAR = 0
SIGMA = 0.03
NELECT = 342.0
METAGGA = R2SCAN
ICORELEVEL = 2
CLNT = 8
CLN = 1
CLL = 0
CLZ = 1

       N       E                     dE             d eps       ncg     rms          rms(c)
DAV:   9    -0.727427802284E+03    0.61255E-06   -0.24895E-03  9456   0.418E-01    0.610E-02
DAV:  10    -0.727427790370E+03    0.11914E-04   -0.41156E-04  4536   0.243E-01
   1 F= -.72742779E+03 E0= -.72742779E+03  d E =-.143677E-11
the core state eigenenergies are
  53-  1s -29116.4745  2s  -4413.0933  2p  -3966.9003  3s   -855.3964  3p   -708.3714
       3d   -482.0887  4s   -132.8309  4p    -87.9332

       N       E                     dE             d eps       ncg     rms          rms(c)
DAV:  12    -0.473152501737E+03   -0.12945E-02   -0.23426E-03  9316   0.350E-01    0.842E-02
DAV:  13    -0.473152512446E+03   -0.10709E-04   -0.33672E-04  4468   0.155E-01
   1 F= -.47315251E+03 E0= -.47315251E+03  d E =-.113539E-16
```

The transitions use 656 bands on a 3×3×3 mesh, and are amplified 3e+07 times. These are VASP's rows round the strongest, with the energy in eV on its own scale and ε₂ along xx, yy and zz, cut of the off-diagonal columns, which aren't used:

```
  29016.937231359578      1.033208724848      0.961307399973      1.109921667430
  29016.962002388573      1.031631821229      0.748011332062      1.277395600932
  29016.986773417571      0.937319727016      0.690666595179      1.343667939663
  29017.011544446566      0.902383769533      1.055302319704      1.379431152463
  29017.036315475565      0.940856308043      1.878513901992      1.374928466833
  29017.061086504560      1.013182386360      2.895433002714      1.254691601681
  29017.085857533559      1.132451389438      3.643695116260      1.061419195447
  29017.110628562554      1.183091050115      3.667420678480      0.879915434818
  29017.135399591549      1.019776393358      3.006038988465      0.750124720905
  29017.160170620547      0.802121190517      2.336398564239      0.767069886062
  29017.184941649542      0.793717109740      2.189766129116      0.945569389267
  29017.209712678541      0.950130051514      2.350519645283      1.091151564912
  29017.234483707536      1.012362276476      2.353547371940      1.107049247044
```

In the strongest row the mean of xx, yy and zz is 1.95, so before any further broadening σ = 29017.1 eV × (1.95/3e+07) × 846 Å³/(ħc = 1973.3 eV Å) = 0.0806 Mb, as 1 Å² is 100 Mb. The table's scale differs from the bands' by a constant, and on theirs that row is at 9.68 eV.

With the PAW file's arbitrary constant, the hole changes the energy by (-473.153) − (-727.428) = 254.275 eV, and the lowest empty level is at 5.054 eV. So on the scale with that constant, which isn't the photon's energy, the transitions begin at 259.330 eV. This site stands for Sn1.

A hole in Sn2's 1s shell, on a 3×3×3 mesh. The settings with the hole are below, and then the last cycles without it and with it.

```
ENCUT = 450
LREAL = Auto
NBANDS = 180
ISMEAR = 0
SIGMA = 0.03
NELECT = 342.0
METAGGA = R2SCAN
ICORELEVEL = 2
CLNT = 8
CLN = 1
CLL = 0
CLZ = 1

       N       E                     dE             d eps       ncg     rms          rms(c)
DAV:   9    -0.727431623479E+03    0.38083E-05   -0.23042E-03  9552   0.392E-01    0.611E-02
DAV:  10    -0.727431611917E+03    0.11561E-04   -0.36800E-04  4496   0.230E-01
   1 F= -.72743161E+03 E0= -.72743161E+03  d E =-.128708E-13
the core state eigenenergies are
  53-  1s -29116.4535  2s  -4413.0658  2p  -3966.8736  3s   -855.3596  3p   -708.3345
       3d   -482.0527  4s   -132.7767  4p    -87.8765

       N       E                     dE             d eps       ncg     rms          rms(c)
DAV:  14    -0.473181141349E+03   -0.21799E-03   -0.45481E-03  8268   0.241E-01    0.672E-02
DAV:  15    -0.473181126759E+03    0.14590E-04   -0.15186E-04  3472   0.949E-02
   1 F= -.47318113E+03 E0= -.47318113E+03  d E =-.103217E-15
```

The transitions use 656 bands on a 3×3×3 mesh, and are amplified 3e+07 times. These are VASP's rows round the strongest, with the energy in eV on its own scale and ε₂ along xx, yy and zz, cut of the off-diagonal columns, which aren't used:

```
  29017.312361664437      1.191592079552      2.167592224215      0.873318489819
  29017.337131037377      1.199955376681      2.117908299731      0.661718227892
  29017.361900410313      1.232180159513      1.803693245491      0.560755652333
  29017.386669783253      1.420883869645      1.444340308039      0.589450456834
  29017.411439156193      1.956306907571      1.279780486279      0.759401310249
  29017.436208529129      2.740876833887      1.364404891060      0.978119551355
  29017.460977902068      3.282178885344      1.510666178752      1.044963446731
  29017.485747275008      3.129489656819      1.436232864144      0.884699553995
  29017.510516647944      2.458049594246      1.112111497618      0.719412319520
  29017.535286020884      1.901773667848      0.769050306221      0.785847637478
  29017.560055393824      1.784380541491      0.563711737264      1.015097757089
  29017.584824766760      1.835865018651      0.451191587822      1.155682759598
  29017.609594139700      1.689009401303      0.362615180113      1.060342734557
```

In the strongest row the mean of xx, yy and zz is 1.95, so before any further broadening σ = 29017.5 eV × (1.95/3e+07) × 846 Å³/(ħc = 1973.3 eV Å) = 0.0807 Mb, as 1 Å² is 100 Mb. The table's scale differs from the bands' by a constant, and on theirs that row is at 10.06 eV.

With the PAW file's arbitrary constant, the hole changes the energy by (-473.181) − (-727.432) = 254.250 eV, and the lowest empty level is at 5.105 eV. So on the scale with that constant, which isn't the photon's energy, the transitions begin at 259.356 eV. This site stands for Sn2, Sn4.

A hole in Sn3's 1s shell, on a 3×3×3 mesh. The settings with the hole are below, and then the last cycles without it and with it.

```
ENCUT = 450
LREAL = Auto
NBANDS = 180
ISMEAR = 0
SIGMA = 0.03
NELECT = 342.0
METAGGA = R2SCAN
ICORELEVEL = 2
CLNT = 8
CLN = 1
CLL = 0
CLZ = 1

       N       E                     dE             d eps       ncg     rms          rms(c)
DAV:   9    -0.727429767279E+03    0.28053E-04   -0.24522E-03  9556   0.390E-01    0.652E-02
DAV:  10    -0.727429739083E+03    0.28196E-04   -0.44395E-04  4640   0.254E-01
   1 F= -.72742974E+03 E0= -.72742974E+03  d E =-.128386E-18
the core state eigenenergies are
  53-  1s -29116.3051  2s  -4412.9246  2p  -3966.7315  3s   -855.2297  3p   -708.2047
       3d   -481.9218  4s   -132.6678  4p    -87.7706

       N       E                     dE             d eps       ncg     rms          rms(c)
DAV:  15    -0.473292126457E+03   -0.53199E-04   -0.20111E-03  7156   0.171E-01    0.770E-02
DAV:  16    -0.473292083336E+03    0.43121E-04   -0.12351E-04  3288   0.883E-02
   1 F= -.47329208E+03 E0= -.47329208E+03  d E =-.112503E-10
```

The transitions use 656 bands on a 3×3×3 mesh, and are amplified 3e+07 times. These are VASP's rows round the strongest, with the energy in eV on its own scale and ε₂ along xx, yy and zz, cut of the off-diagonal columns, which aren't used:

```
  29017.359979198329      1.561645654003      2.473815648950      1.264811075958
  29017.384749398072      1.743009340952      2.585301727647      1.427370949353
  29017.409519597815      1.746568304052      2.281837717029      1.433838072715
  29017.434289797562      1.667996559597      1.736359809851      1.199655955390
  29017.459059997305      1.986794238194      1.362004301662      0.980094386923
  29017.483830197049      2.866476728372      1.323386502508      1.062996257502
  29017.508600396792      3.560486541890      1.397738772576      1.323291235895
  29017.533370596539      3.256004830829      1.340971875034      1.361110236588
  29017.558140796282      2.241950662474      1.263282862285      1.108554464743
  29017.582910996025      1.388583618944      1.344818542044      0.878337207664
  29017.607681195772      1.040604610337      1.476401418968      0.862886620802
  29017.632451395515      1.028539285042      1.515257703966      0.984100854256
  29017.657221595258      1.150965658633      1.459009017130      1.045880013660
```

In the strongest row the mean of xx, yy and zz is 2.09, so before any further broadening σ = 29017.5 eV × (2.09/3e+07) × 846 Å³/(ħc = 1973.3 eV Å) = 0.0868 Mb, as 1 Å² is 100 Mb. The table's scale differs from the bands' by a constant, and on theirs that row is at 10.10 eV.

With the PAW file's arbitrary constant, the hole changes the energy by (-473.292) − (-727.430) = 254.138 eV, and the lowest empty level is at 5.076 eV. So on the scale with that constant, which isn't the photon's energy, the transitions begin at 259.214 eV. This site stands for Sn3.

### Na3LiSn2O6, a competing phase

Within 0.02 Å its space group is C2/m, and its cell of 12 atoms has these vectors in Å, which fix x, y and z: a₁ = (2.7044, -4.6823, 0.0013); a₂ = (2.7044, 4.6823, 0.0013); a₃ = (-1.7998, 0.0000, 5.3582). Each atom's number in VASP's tables for this cell (a supercell has its own), its site and its fractional coordinates are:

(This output is printed above, under “Field gradients at the nuclei of Na2Li3In2Cu3Ag2Sn4S2O12, polymorph F1”.)

(This table is printed above, under “Field gradients at the nuclei of Na2Li3In2Cu3Ag2Sn4S2O12, polymorph F1”.)

Its holes are made in a supercell of 48 atoms, in which a hole's images lie at least 8.4 Å away. The electron leaves the cell, whose charge a uniform background cancels.

With this electronic permittivity, from r²SCAN for independent particles, the images' energy is 0.797 eV.

(This output is printed above, under “Core-level photoemission of Na2Li3In2Cu3Ag2Sn4S2O12, polymorph F1”.)

A hole in Li1's 1s shell, on a 3×3×2 mesh. The settings with the hole are below, and then the last cycles without it and with it.

(This output is printed above, under “Core-level photoemission of Na2Li3In2Cu3Ag2Sn4S2O12, polymorph F1”.)

The transitions use 416 bands on a 4×4×3 mesh, and are amplified 70 times. These are VASP's rows round the strongest, with the energy in eV on its own scale and ε₂ along xx, yy and zz, cut of the off-diagonal columns, which aren't used:

```
     62.129829219204      1.385223956907      1.298367585664      0.051733772687
     62.147051081371      1.721412703484      1.386320071268      0.073618232820
     62.164272943537      2.001384553931      1.690612816435      0.116743495309
     62.181494805703      2.148644227759      2.163850719398      0.195480311075
     62.198716667869      2.141146463768      2.657746567298      0.325634947808
     62.215938530036      2.016435265424      2.993978863729      0.501881958489
     62.233160392202      1.839831346877      3.040388491851      0.677449481147
     62.250382254368      1.656786815235      2.775964324535      0.783410151198
     62.267604116535      1.476136231604      2.313528205366      0.784317575421
     62.284825978701      1.299300226393      1.845872004448      0.707728934376
     62.302047840867      1.145408149143      1.535824724432      0.609150007421
     62.319269703034      1.032102991194      1.423957806404      0.521333197744
     62.336491565200      0.948779402539      1.429279002957      0.450936288525
```

In the strongest row the mean of xx, yy and zz is 1.85, so before any further broadening σ = 62.2 eV × (1.85/70) × 543 Å³/(ħc = 1973.3 eV Å) = 45.3 Mb, as 1 Å² is 100 Mb. The table's scale differs from the bands' by a constant, and on theirs that row is at 10.02 eV.

With the PAW file's arbitrary constant, the hole changes the energy by (-487.962) − (-491.524) = 3.561 eV, and the lowest empty level is at 5.694 eV. So on the scale with that constant, which isn't the photon's energy, the transitions begin at 9.256 eV. This site stands for Li1.

A hole in O1's 1s shell, on a 3×3×2 mesh. The settings with the hole are below, and then the last cycles without it and with it.

(This output is printed above, under “Core-level photoemission of Na2Li3In2Cu3Ag2Sn4S2O12, polymorph F1”.)

The transitions use 416 bands on a 4×4×3 mesh, and are amplified 10000 times. These are VASP's rows round the strongest, with the energy in eV on its own scale and ε₂ along xx, yy and zz, cut of the off-diagonal columns, which aren't used:

```
    521.974074088536      1.335016530288      0.617811212242      0.151451657334
    521.994619911677      1.578074904219      0.617705182506      0.123340766187
    522.015165734818      1.860300659114      0.669883945876      0.116015588765
    522.035711557959      2.188289384907      0.809232967702      0.148011090018
    522.056257381100      2.574025282595      1.032593567046      0.227553860040
    522.076803204241      2.866575359576      1.230253377869      0.333100962001
    522.097349027382      2.837110571305      1.253281652752      0.415390528896
    522.117894850523      2.496540512729      1.090016073684      0.442072147464
    522.138440673664      2.132187372842      0.887497819673      0.425896386336
    522.158986496805      1.955657544405      0.768587812076      0.390807097383
    522.179532319946      1.914568075823      0.729248769625      0.343883849676
    522.200078143087      1.893194349298      0.725433078809      0.292987361304
    522.220623966228      1.851761132555      0.736000953844      0.250733240029
```

In the strongest row the mean of xx, yy and zz is 1.5, so before any further broadening σ = 522.1 eV × (1.5/10000) × 543 Å³/(ħc = 1973.3 eV Å) = 2.16 Mb, as 1 Å² is 100 Mb. The table's scale differs from the bands' by a constant, and on theirs that row is at 7.39 eV.

With the PAW file's arbitrary constant, the hole changes the energy by (-622.833) − (-491.529) = -131.304 eV, and the lowest empty level is at 5.614 eV. So on the scale with that constant, which isn't the photon's energy, the transitions begin at -125.691 eV. This site stands for O1, O2.

A hole in Na2's 1s shell, on a 3×3×2 mesh. The settings with the hole are below, and then the last cycles without it and with it.

(This output is printed above, under “Core-level photoemission of Na2Li3In2Cu3Ag2Sn4S2O12, polymorph F1”.)

The transitions use 416 bands on a 4×4×3 mesh, and are amplified 40000 times. These are VASP's rows round the strongest, with the energy in eV on its own scale and ε₂ along xx, yy and zz, cut of the off-diagonal columns, which aren't used:

```
   1043.568082855287      0.622136086113      0.065495552370      0.142152393406
   1043.593065234338      0.970334673421      0.101534186659      0.153209651276
   1043.618047613389      1.190666331604      0.173120391117      0.164476613239
   1043.643029992440      1.183567337870      0.337348877158      0.160858021983
   1043.668012371491      1.199440756378      0.598824877573      0.167450513685
   1043.692994750542      1.430003831156      0.817715303292      0.171226106406
   1043.717977129593      1.689819220912      0.892545020271      0.144125283222
   1043.742959508643      1.751649952346      0.858583144385      0.111598597888
   1043.767941887694      1.646752470926      0.740424624087      0.110925765147
   1043.792924266745      1.469908494673      0.552066263845      0.123695934989
   1043.817906645796      1.262723506736      0.392573181970      0.108020689263
   1043.842889024847      1.141713155846      0.386682074542      0.067475513555
   1043.867871403898      1.147770017446      0.524769875832      0.038948412277
```

In the strongest row the mean of xx, yy and zz is 0.909, so before any further broadening σ = 1043.7 eV × (0.909/40000) × 543 Å³/(ħc = 1973.3 eV Å) = 0.652 Mb, as 1 Å² is 100 Mb. The table's scale differs from the bands' by a constant, and on theirs that row is at 9.97 eV.

With the PAW file's arbitrary constant, the hole changes the energy by (-678.227) − (-491.436) = -186.791 eV, and the lowest empty level is at 5.607 eV. So on the scale with that constant, which isn't the photon's energy, the transitions begin at -181.184 eV. This site stands for Na1, Na2.

A hole in Sn1's 1s shell, on a 3×3×2 mesh. The settings with the hole are below, and then the last cycles without it and with it.

```
ENCUT = 450
LREAL = Auto
NBANDS = 109
ISMEAR = 0
SIGMA = 0.03
NELECT = 202.0
METAGGA = R2SCAN
ICORELEVEL = 2
CLNT = 4
CLN = 1
CLL = 0
CLZ = 1

       N       E                     dE             d eps       ncg     rms          rms(c)
DAV:   7    -0.491403292419E+03    0.49576E-04   -0.46552E-04  2630   0.166E-01    0.292E-02
DAV:   8    -0.491403295677E+03   -0.32580E-05   -0.91798E-05  1564   0.862E-02
   1 F= -.49140330E+03 E0= -.49140330E+03  d E =-.733705E-12
the core state eigenenergies are
  41-  1s -29116.2996  2s  -4412.9168  2p  -3966.7242  3s   -855.2152  3p   -708.1902
       3d   -481.9080  4s   -132.6402  4p    -87.7411

       N       E                     dE             d eps       ncg     rms          rms(c)
DAV:  13    -0.237298569346E+03    0.12321E-03   -0.45933E-04  2894   0.182E-01    0.268E-02
DAV:  14    -0.237298533679E+03    0.35667E-04   -0.42868E-05  1466   0.452E-02
   1 F= -.23729853E+03 E0= -.23729853E+03  d E =-.716512E-14
```

The transitions use 416 bands on a 4×4×3 mesh, and are amplified 3e+07 times. These are VASP's rows round the strongest, with the energy in eV on its own scale and ε₂ along xx, yy and zz, cut of the off-diagonal columns, which aren't used:

```
  29017.210059185109      3.780325180141      7.091507432213      0.136844405004
  29017.234819048586      5.971435085445      7.136118529048      0.215653948173
  29017.259578912061      8.895485406596      7.054464104397      0.340990857006
  29017.284338775538     11.668319136342      7.871065799724      0.468129131546
  29017.309098639016     12.678023541306      9.672690689529      0.571555217648
  29017.333858502490     11.938284499948     12.050016411378      0.685019047677
  29017.358618365968     11.098606785467     14.167666623644      0.872103742401
  29017.383378229446     10.387762712586     14.307148415214      1.128523032430
  29017.408138092920      9.193443931234     11.573778583215      1.346920114097
  29017.432897956398      7.953321000987      7.509518823858      1.368886847368
  29017.457657819876      6.682618363065      4.211456254526      1.204521144726
  29017.482417683350      4.813740588765      2.309776754345      1.196055038228
  29017.507177546828      2.914546315481      1.540815976734      1.538825919098
```

In the strongest row the mean of xx, yy and zz is 8.71, so before any further broadening σ = 29017.4 eV × (8.71/3e+07) × 543 Å³/(ħc = 1973.3 eV Å) = 0.232 Mb, as 1 Å² is 100 Mb. The table's scale differs from the bands' by a constant, and on theirs that row is at 9.95 eV.

With the PAW file's arbitrary constant, the hole changes the energy by (-237.299) − (-491.403) = 254.105 eV, and the lowest empty level is at 5.209 eV. So on the scale with that constant, which isn't the photon's energy, the transitions begin at 259.314 eV. This site stands for Sn1.

### Li2SnO3, a competing phase

Within 0.02 Å its space group is C2/c, and its cell of 12 atoms has these vectors in Å, which fix x, y and z: a₁ = (2.6434, -4.4439, 0.0066); a₂ = (2.6434, 4.4439, 0.0066); a₃ = (-1.9668, 0.0000, 4.8865). Each atom's number in VASP's tables for this cell (a supercell has its own), its site and its fractional coordinates are:

(This output is printed above, under “Field gradients at the nuclei of Na2Li3In2Cu3Ag2Sn4S2O12, polymorph F1”.)

(This table is printed above, under “Field gradients at the nuclei of Na2Li3In2Cu3Ag2Sn4S2O12, polymorph F1”.)

Its holes are made in a supercell of 60 atoms, in which a hole's images lie at least 8.7 Å away. The electron leaves the cell, whose charge a uniform background cancels.

With this electronic permittivity, from r²SCAN for independent particles, the images' energy is 0.715 eV.

(This output is printed above, under “Core-level photoemission of Na2Li3In2Cu3Ag2Sn4S2O12, polymorph F1”.)

A hole in Li1's 1s shell, on a 2×3×3 mesh. The settings with the hole are below, and then the last cycles without it and with it.

(This output is printed above, under “Core-level photoemission of Na2Li3In2Cu3Ag2Sn4S2O12, polymorph F1”.)

The transitions use 448 bands on a 3×4×4 mesh, and are amplified 70 times. These are VASP's rows round the strongest, with the energy in eV on its own scale and ε₂ along xx, yy and zz, cut of the off-diagonal columns, which aren't used:

```
     62.890448282555      0.887341036355      0.456081082093      0.828938755761
     62.907823840924      0.768690005776      0.447750681771      0.822602286345
     62.925199399293      0.747691094605      0.502422902228      0.925682373877
     62.942574957662      0.759305000707      0.607387265834      1.163737339664
     62.959950516031      0.766221366504      0.742141290589      1.457553807025
     62.977326074400      0.765256825455      0.874185530239      1.691858075317
     62.994701632769      0.754292005073      0.959524479941      1.806070905033
     63.012077191138      0.718815266785      0.965925225591      1.808336727843
     63.029452749507      0.646152702165      0.892942524563      1.718978251252
     63.046828307876      0.540155991156      0.766787563977      1.545623720158
     63.064203866244      0.424020602407      0.626948818175      1.325307690470
     63.081579424613      0.329982468087      0.515164888611      1.138891733614
     63.098954982982      0.277221386962      0.455280036121      1.043427576832
```

In the strongest row the mean of xx, yy and zz is 1.17, so before any further broadening σ = 63.0 eV × (1.17/70) × 575 Å³/(ħc = 1973.3 eV Å) = 30.7 Mb, as 1 Å² is 100 Mb. The table's scale differs from the bands' by a constant, and on theirs that row is at 10.78 eV.

With the PAW file's arbitrary constant, the hole changes the energy by (-596.852) − (-599.828) = 2.977 eV, and the lowest empty level is at 6.155 eV. So on the scale with that constant, which isn't the photon's energy, the transitions begin at 9.131 eV. This site stands for Li1.

A hole in Li2's 1s shell, on a 2×3×3 mesh. The settings with the hole are below, and then the last cycles without it and with it.

(This output is printed above, under “Core-level photoemission of Na2Li3In2Cu3Ag2Sn4S2O12, polymorph F1”.)

The transitions use 448 bands on a 3×4×4 mesh, and are amplified 70 times. These are VASP's rows round the strongest, with the energy in eV on its own scale and ε₂ along xx, yy and zz, cut of the off-diagonal columns, which aren't used:

```
     63.188588743718      0.593943232208      0.203835221674      1.057727745464
     63.205985925640      0.791090907867      0.187754535795      0.953508920296
     63.223383107561      0.985097358381      0.179604794940      0.809364011810
     63.240780289482      1.150032060817      0.176272506953      0.671696095840
     63.258177471404      1.324068304223      0.183568205351      0.597490559235
     63.275574653325      1.526519792614      0.207191743733      0.598480912695
     63.292971835246      1.667081707729      0.238709779915      0.624921880716
     63.310369017167      1.605180230048      0.257011554640      0.609578350041
     63.327766199089      1.306326658269      0.247461589260      0.527622473149
     63.345163381010      0.893955515475      0.216519511433      0.410914810053
     63.362560562931      0.538839853576      0.183620662583      0.309037696381
     63.379957744852      0.327951453234      0.163189626442      0.249326064393
     63.397354926774      0.239489476534      0.159672871452      0.232738748523
```

In the strongest row the mean of xx, yy and zz is 0.844, so before any further broadening σ = 63.3 eV × (0.844/70) × 575 Å³/(ħc = 1973.3 eV Å) = 22.2 Mb, as 1 Å² is 100 Mb. The table's scale differs from the bands' by a constant, and on theirs that row is at 11.08 eV.

With the PAW file's arbitrary constant, the hole changes the energy by (-596.861) − (-599.828) = 2.967 eV, and the lowest empty level is at 6.144 eV. So on the scale with that constant, which isn't the photon's energy, the transitions begin at 9.111 eV. This site stands for Li2.

A hole in O1's 1s shell, on a 2×3×3 mesh. The settings with the hole are below, and then the last cycles without it and with it.

(This output is printed above, under “Core-level photoemission of Na2Li3In2Cu3Ag2Sn4S2O12, polymorph F1”.)

The transitions use 448 bands on a 3×4×4 mesh, and are amplified 10000 times. These are VASP's rows round the strongest, with the energy in eV on its own scale and ε₂ along xx, yy and zz, cut of the off-diagonal columns, which aren't used:

```
    522.671345985680      0.529379669941      1.024231422971      1.114285202648
    522.692048800120      0.568888430954      0.992856051971      1.088126699711
    522.712751614560      0.609210928808      1.069433466046      1.150118751474
    522.733454429000      0.643844954914      1.245318696200      1.281703332038
    522.754157243440      0.706652215413      1.515955085793      1.468547217737
    522.774860057880      0.819536329237      1.840025181280      1.698246582888
    522.795562872320      0.929598743684      2.081293664612      1.888554937533
    522.816265686761      0.943584560564      2.061243567084      1.889747836404
    522.836968501200      0.829268083815      1.738929129624      1.642385154159
    522.857671315640      0.643069025535      1.278815475765      1.262084723550
    522.878374130080      0.461304234964      0.888456150573      0.908088555789
    522.899076944521      0.324517719622      0.651342342010      0.648960729120
    522.919779758961      0.232759794545      0.519457444855      0.468226655578
```

In the strongest row the mean of xx, yy and zz is 1.63, so before any further broadening σ = 522.8 eV × (1.63/10000) × 575 Å³/(ħc = 1973.3 eV Å) = 2.49 Mb, as 1 Å² is 100 Mb. The table's scale differs from the bands' by a constant, and on theirs that row is at 8.09 eV.

With the PAW file's arbitrary constant, the hole changes the energy by (-731.302) − (-599.834) = -131.469 eV, and the lowest empty level is at 6.064 eV. So on the scale with that constant, which isn't the photon's energy, the transitions begin at -125.405 eV. This site stands for O1, O2.

A hole in Sn1's 1s shell, on a 2×3×3 mesh. The settings with the hole are below, and then the last cycles without it and with it.

```
ENCUT = 450
LREAL = Auto
NBANDS = 134
ISMEAR = 0
SIGMA = 0.03
NELECT = 250.0
METAGGA = R2SCAN
ICORELEVEL = 2
CLNT = 3
CLN = 1
CLL = 0
CLZ = 1

       N       E                     dE             d eps       ncg     rms          rms(c)
DAV:   7    -0.599715400637E+03    0.30943E-03   -0.22555E-03  3210   0.284E-01    0.503E-02
DAV:   8    -0.599715393802E+03    0.68358E-05   -0.28861E-04  2256   0.933E-02
   1 F= -.59971539E+03 E0= -.59971539E+03  d E =-.401836E-17
the core state eigenenergies are
  51-  1s -29116.0046  2s  -4412.6200  2p  -3966.4269  3s   -854.9278  3p   -707.9027
       3d   -481.6194  4s   -132.3717  4p    -87.4750

       N       E                     dE             d eps       ncg     rms          rms(c)
DAV:  20    -0.345883596583E+03    0.65934E-04   -0.93584E-05  1332   0.585E-02    0.865E-02
DAV:  21    -0.345883560684E+03    0.35899E-04   -0.34039E-04  2108   0.109E-01
   1 F= -.34588356E+03 E0= -.34588356E+03  d E =-.369380E-31
```

The transitions use 464 bands on a 3×4×4 mesh, and are amplified 3e+07 times. These are VASP's rows round the strongest, with the energy in eV on its own scale and ε₂ along xx, yy and zz, cut of the off-diagonal columns, which aren't used:

```
  29017.554465231620      4.488254514104      1.000135425479      0.908183406547
  29017.579241092491      5.528535928319      1.090620332866      0.689531725709
  29017.604016953359      6.372156798590      1.451892007062      0.622712174499
  29017.628792814226      6.290182868583      1.760719787704      0.710721435420
  29017.653568675098      6.405127727092      1.912080634659      0.959052793798
  29017.678344535965      7.419441206282      2.188464348305      1.345917756901
  29017.703120396833      8.077129139870      2.658821283104      1.538954107986
  29017.727896257704      7.346313967064      2.997373205619      1.275887076136
  29017.752672118571      5.790297694767      3.171263289370      0.838459146485
  29017.777447979439      4.314225778164      3.541872863614      0.614075160102
  29017.802223840306      3.088037346118      3.876914293065      0.618617842662
  29017.826999701178      1.957263859951      3.497208154229      0.639886092090
  29017.851775562045      1.079219357001      2.704880685387      0.552003903484
```

In the strongest row the mean of xx, yy and zz is 4.09, so before any further broadening σ = 29017.7 eV × (4.09/3e+07) × 575 Å³/(ħc = 1973.3 eV Å) = 0.115 Mb, as 1 Å² is 100 Mb. The table's scale differs from the bands' by a constant, and on theirs that row is at 10.30 eV.

With the PAW file's arbitrary constant, the hole changes the energy by (-345.884) − (-599.715) = 253.832 eV, and the lowest empty level is at 5.546 eV. So on the scale with that constant, which isn't the photon's energy, the transitions begin at 259.378 eV. This site stands for Sn1.

### SnO2, a competing phase

Within 0.02 Å its space group is P42/mnm, and its cell of 6 atoms has these vectors in Å, which fix x, y and z: a₁ = (0.0000, 0.0000, 3.2006); a₂ = (4.7473, 0.0000, 0.0000); a₃ = (0.0000, 4.7473, 0.0000). Each atom's number in VASP's tables for this cell (a supercell has its own), its site and its fractional coordinates are:

```
  1 O1    0.50000 0.69419 0.30580
  2 O1    0.50000 0.30580 0.69419
  3 O1    0.00000 0.80580 0.80580
  4 O1    0.00000 0.19419 0.19419
  5 Sn1   0.50000 0.00000 0.00000
  6 Sn1   0.00000 0.50000 0.50000
```

| Site | Atoms in the cell | Neighbours (within 1.2 times either atom's nearest, as they are or scaled by covalent radii, with no atom but hydrogen between; a cation among anions lists only those) |
| --- | --- | --- |
| O1 | 4 | 3 Sn at 2.05–2.06 Å |
| Sn1 | 2 | 6 O at 2.05–2.06 Å |

Its holes are made in a supercell of 48 atoms, in which a hole's images lie at least 9.3 Å away. The electron leaves the cell, whose charge a uniform background cancels.

With this electronic permittivity, from r²SCAN for independent particles, the images' energy is 0.648 eV.

(This output is printed above, under “Core-level photoemission of Na2Li3In2Cu3Ag2Sn4S2O12, polymorph F1”.)

A hole in O1's 1s shell, on a 3×3×3 mesh. The settings with the hole are below, and then the last cycles without it and with it.

(This output is printed above, under “Core-level photoemission of Na2Li3In2Cu3Ag2Sn4S2O12, polymorph F1”.)

The transitions use 464 bands on a 4×4×4 mesh, and are amplified 10000 times. These are VASP's rows round the strongest, with the energy in eV on its own scale and ε₂ along xx, yy and zz, cut of the off-diagonal columns, which aren't used:

```
    523.249814080965      1.248357008180      1.248357008180      2.296505652396
    523.270566587311      1.364622169836      1.364622169836      2.453782050236
    523.291319093657      1.432626071653      1.432626071653      2.223213332677
    523.312071600003      1.636936119862      1.636936119862      1.942389361527
    523.332824106349      2.013224541173      2.013224541173      1.915786472241
    523.353576612695      2.325686328208      2.325686328208      2.184823131417
    523.374329119041      2.228335995662      2.228335995662      2.481442071822
    523.395081625387      1.666274017935      1.666274017935      2.444450726464
    523.415834131733      0.968579930531      0.968579930531      1.963719695869
    523.436586638079      0.480073312813      0.480073312813      1.312160843083
    523.457339144425      0.280290249776      0.280290249776      0.937686403386
    523.478091650771      0.267211198145      0.267211198145      1.137304460395
    523.498844157117      0.331596798924      0.331596798924      1.884551702976
```

In the strongest row the mean of xx, yy and zz is 2.31, so before any further broadening σ = 523.4 eV × (2.31/10000) × 577 Å³/(ħc = 1973.3 eV Å) = 3.54 Mb, as 1 Å² is 100 Mb. The table's scale differs from the bands' by a constant, and on theirs that row is at 8.67 eV.

With the PAW file's arbitrary constant, the hole changes the energy by (-811.839) − (-679.902) = -131.937 eV, and the lowest empty level is at 5.359 eV. So on the scale with that constant, which isn't the photon's energy, the transitions begin at -126.578 eV. This site stands for O1.

A hole in Sn1's 1s shell, on a 3×3×3 mesh. The settings with the hole are below, and then the last cycles without it and with it.

```
ENCUT = 450
LREAL = Auto
NBANDS = 141
ISMEAR = 0
SIGMA = 0.03
NELECT = 266.0
METAGGA = R2SCAN
ICORELEVEL = 2
CLNT = 2
CLN = 1
CLL = 0
CLZ = 1

       N       E                     dE             d eps       ncg     rms          rms(c)
DAV:   7    -0.679794692503E+03    0.93705E-03   -0.43971E-03  3628   0.328E-01    0.866E-02
DAV:   8    -0.679794701598E+03   -0.90956E-05   -0.25702E-04  2520   0.817E-02
   1 F= -.67979470E+03 E0= -.67979470E+03  d E =-.751406E-12
the core state eigenenergies are
  33-  1s -29115.5546  2s  -4412.1509  2p  -3965.9596  3s   -854.4423  3p   -707.4172
       3d   -481.1350  4s   -131.8557  4p    -86.9540

       N       E                     dE             d eps       ncg     rms          rms(c)
DAV:  16    -0.426381691033E+03    0.12783E-03   -0.24235E-04  2564   0.126E-01    0.600E-02
DAV:  17    -0.426381677133E+03    0.13899E-04   -0.62038E-05  1448   0.446E-02
   1 F= -.42638168E+03 E0= -.42638168E+03  d E =-.129000E-18
```

The transitions use 464 bands on a 4×4×4 mesh, and are amplified 3e+07 times. These are VASP's rows round the strongest, with the energy in eV on its own scale and ε₂ along xx, yy and zz, cut of the off-diagonal columns, which aren't used:

```
  29019.780286652473      3.734295076325      3.734295076325      1.171155573323
  29019.805055527580      3.304018747823      3.304018747823      0.676561579122
  29019.829824402688      2.248754491460      2.248754491460      1.516231096152
  29019.854593277792      1.675341575651      1.675341575651      4.414197871636
  29019.879362152900      1.889214003229      1.889214003229      9.557714313033
  29019.904131028004      2.136854845717      2.136854845717     15.117782057234
  29019.928899903112      1.871297897444      1.871297897444     17.905612843705
  29019.953668778217      1.402978075772      1.402978075772     15.889254218104
  29019.978437653324      1.077568359320      1.077568359320     10.345827220414
  29020.003206528432      0.792160873786      0.792160873786      4.816668000637
  29020.027975403536      0.483422432418      0.483422432418      1.578396627886
  29020.052744278644      0.276111818172      0.276111818172      0.391761479125
  29020.077513153748      0.211948922016      0.211948922016      0.151341236161
```

In the strongest row the mean of xx, yy and zz is 7.22, so before any further broadening σ = 29019.9 eV × (7.22/3e+07) × 577 Å³/(ħc = 1973.3 eV Å) = 0.204 Mb, as 1 Å² is 100 Mb. The table's scale differs from the bands' by a constant, and on theirs that row is at 12.53 eV.

With the PAW file's arbitrary constant, the hole changes the energy by (-426.382) − (-679.795) = 253.413 eV, and the lowest empty level is at 5.120 eV. So on the scale with that constant, which isn't the photon's energy, the transitions begin at 258.534 eV. This site stands for Sn1.

### InCuS2, a competing phase

Within 0.02 Å its space group is I-42d, and its cell of 8 atoms has these vectors in Å, which fix x, y and z: a₁ = (-5.4995, 0.0000, 0.0000); a₂ = (0.0000, 5.4995, 0.0000); a₃ = (2.7498, -2.7498, -5.5464). Each atom's number in VASP's tables for this cell (a supercell has its own), its site and its fractional coordinates are:

```
  1 S1    0.87500 0.34584 0.25000
  2 S1    0.65416 0.62500 0.75000
  3 S1    0.37500 0.90416 0.25000
  4 S1    0.09584 0.12500 0.75000
  5 Cu1   0.00000 0.00000 0.00000
  6 Cu1   0.75000 0.25000 0.50000
  7 In1   0.25000 0.75000 0.50000
  8 In1   0.50000 0.50000 0.00000
```

(This table is printed above, under “Field gradients at the nuclei of Na2Li3In2Cu3Ag2Sn4S2O12, polymorph F1”.)

Its holes are made in a supercell of 40 atoms, in which a hole's images lie at least 10.3 Å away. The electron leaves the cell, whose charge a uniform background cancels.

With this electronic permittivity, from r²SCAN for independent particles, the images' energy is 0.194 eV.

```
  frequency dependent      REAL DIELECTRIC FUNCTION (independent particle, no local field effects) density-density
     E(ev)        X           Y           Z
  ------------------------------------------------
    0.000000   11.501643   11.501643   11.130544
```

Only the diagonal is shown and used.

A hole in S1's 1s shell, on a 3×3×3 mesh. The settings with the hole are below, and then the last cycles without it and with it.

```
ENCUT = 450
LREAL = Auto
NBANDS = 138
ISMEAR = 0
SIGMA = 0.03
METAGGA = R2SCAN
ICORELEVEL = 2
CLNT = 1
CLN = 1
CLL = 0
CLZ = 1
NELECT = 260.0

       N       E                     dE             d eps       ncg     rms          rms(c)
DAV:  11    -0.519199051976E+03    0.49192E-04   -0.12776E-04  2768   0.132E-01    0.460E-02
DAV:  12    -0.519199036100E+03    0.15876E-04   -0.25920E-04  3872   0.113E-01
   1 F= -.51919904E+03 E0= -.51919904E+03  d E =-.120947E-10
the core state eigenenergies are
   1-  1s  -2426.6726  2s   -210.7519  2p   -155.3650

       N       E                     dE             d eps       ncg     rms          rms(c)
DAV:  25    -0.473222550140E+03    0.69242E-04   -0.63038E-05  2592   0.732E-02    0.658E-02
DAV:  26    -0.473222528037E+03    0.22103E-04   -0.48807E-05  2664   0.239E-02
   1 F= -.47322253E+03 E0= -.47322253E+03  d E =-.210820E-11
```

The transitions use 608 bands on a 3×3×3 mesh, and are amplified 200000 times. These are VASP's rows round the strongest, with the energy in eV on its own scale and ε₂ along xx, yy and zz, cut of the off-diagonal columns, which aren't used:

```
   2411.831142642750      0.093304690322      0.175305848377      0.115008768969
   2411.853318672503      0.234365725689      0.161667219496      0.278668642376
   2411.875494702255      0.450747609998      0.229209272395      0.509425272438
   2411.897670732007      0.701919016208      0.281190943933      0.746550331009
   2411.919846761759      0.962717138768      0.288169815762      0.995421951308
   2411.942022791512      1.199678973555      0.276422733094      1.283118391442
   2411.964198821264      1.314810775774      0.255301813139      1.486522831955
   2411.986374851016      1.258548587732      0.207198083978      1.445368193561
   2412.008550880768      1.164053064017      0.145852396419      1.258191021966
   2412.030726910521      1.194741103046      0.116360851756      1.183351897055
   2412.052902940273      1.320038718283      0.137087474428      1.287413231417
   2412.075078970025      1.378911193454      0.190165646339      1.402757426024
   2412.097254999777      1.303405029187      0.261961291590      1.372307404060
```

In the strongest row the mean of xx, yy and zz is 1.02, so before any further broadening σ = 2412.0 eV × (1.02/200000) × 839 Å³/(ħc = 1973.3 eV Å) = 0.522 Mb, as 1 Å² is 100 Mb. The table's scale differs from the bands' by a constant, and on theirs that row is at 6.10 eV.

With the PAW file's arbitrary constant, the hole changes the energy by (-473.223) − (-519.199) = 45.977 eV, and the lowest empty level is at 4.864 eV. So on the scale with that constant, which isn't the photon's energy, the transitions begin at 50.841 eV. This site stands for S1.

A hole in Cu1's 1s shell, on a 3×3×3 mesh. The settings with the hole are below, and then the last cycles without it and with it.

```
ENCUT = 450
LREAL = Auto
NBANDS = 138
ISMEAR = 0
SIGMA = 0.03
METAGGA = R2SCAN
ICORELEVEL = 2
CLNT = 2
CLN = 1
CLL = 0
CLZ = 1
NELECT = 260.0

       N       E                     dE             d eps       ncg     rms          rms(c)
DAV:  10    -0.519230438018E+03    0.43869E-04   -0.29297E-04  1688   0.349E-01    0.200E-02
DAV:  11    -0.519230437488E+03    0.52936E-06   -0.11123E-04  1184   0.868E-02
   1 F= -.51923044E+03 E0= -.51923044E+03  d E =-.136898E-19
the core state eigenenergies are
  21-  1s  -8904.2857  2s  -1074.6836  2p   -930.3346  3s   -114.8186  3p    -71.4478

       N       E                     dE             d eps       ncg     rms          rms(c)
DAV:  12    -0.579721269166E+03    0.27790E-03   -0.21303E-03  2368   0.332E-01    0.154E-01
DAV:  13    -0.579721272652E+03   -0.34866E-05   -0.32429E-04  1512   0.138E-01
   1 F= -.57972127E+03 E0= -.57972127E+03  d E =-.572156E-14
```

The transitions use 608 bands on a 3×3×3 mesh, and are amplified 3e+06 times. These are VASP's rows round the strongest, with the energy in eV on its own scale and ε₂ along xx, yy and zz, cut of the off-diagonal columns, which aren't used:

```
   8865.180773230237      0.068242350594      0.068242350594      0.273183145560
   8865.204618016774      0.088616282822      0.088616282822      0.290944476245
   8865.228462803312      0.184728491772      0.184728491772      0.295442427499
   8865.252307589848      0.396075766650      0.396075766650      0.367862449765
   8865.276152376386      0.712023814010      0.712023814010      0.566465765292
   8865.299997162923      1.034550081353      1.034550081353      0.792738014524
   8865.323841949459      1.218894036209      1.218894036209      0.873713809005
   8865.347686735997      1.148473943946      1.148473943946      0.755543402934
   8865.371531522534      0.842680441845      0.842680441845      0.543129513074
   8865.395376309072      0.487665668506      0.487665668506      0.374622006085
   8865.419221095608      0.286514098783      0.286514098783      0.335783064882
   8865.443065882146      0.298458574045      0.298458574045      0.441660747475
   8865.466910668683      0.430989769565      0.430989769565      0.611015189222
```

In the strongest row the mean of xx, yy and zz is 1.1, so before any further broadening σ = 8865.3 eV × (1.1/3e+06) × 839 Å³/(ħc = 1973.3 eV Å) = 0.139 Mb, as 1 Å² is 100 Mb. The table's scale differs from the bands' by a constant, and on theirs that row is at 14.88 eV.

With the PAW file's arbitrary constant, the hole changes the energy by (-579.721) − (-519.230) = -60.491 eV, and the lowest empty level is at 4.986 eV. So on the scale with that constant, which isn't the photon's energy, the transitions begin at -55.505 eV. This site stands for Cu1.

A hole in In1's 1s shell, on a 3×3×3 mesh. The settings with the hole are below, and then the last cycles without it and with it.

```
ENCUT = 450
LREAL = Auto
NBANDS = 143
ISMEAR = 0
SIGMA = 0.03
NELECT = 270.0
METAGGA = R2SCAN
ICORELEVEL = 2
CLNT = 3
CLN = 1
CLL = 0
CLZ = 1

       N       E                     dE             d eps       ncg     rms          rms(c)
DAV:   9    -0.519283202251E+03   -0.21566E-04   -0.99393E-04  2456   0.364E-01    0.557E-02
DAV:  10    -0.519283171259E+03    0.30992E-04   -0.22364E-04  1632   0.214E-01
   1 F= -.51928317E+03 E0= -.51928317E+03  d E =-.511167E-13
the core state eigenenergies are
  31-  1s -27855.1184  2s  -4188.4326  2p  -3764.5932  3s   -798.9726  3p   -658.9472
       3d   -441.5867  4s   -118.6923  4p    -76.4889

       N       E                     dE             d eps       ncg     rms          rms(c)
DAV:  12    -0.244678127987E+03   -0.62694E-04   -0.56539E-04  2320   0.154E-01    0.911E-02
DAV:  13    -0.244678123931E+03    0.40559E-05   -0.46736E-05  1088   0.610E-02
   1 F= -.24467812E+03 E0= -.24467812E+03  d E =-.748390E-08
```

The transitions use 608 bands on a 3×3×3 mesh, and are amplified 3e+07 times. These are VASP's rows round the strongest, with the energy in eV on its own scale and ε₂ along xx, yy and zz, cut of the off-diagonal columns, which aren't used:

```
  27755.452745878207      1.042891937705      1.042891937705      1.279608578120
  27755.477410083924      1.413662540425      1.413662540425      1.328524262886
  27755.502074289645      1.406922798327      1.406922798327      1.088189803942
  27755.526738495362      1.162701481322      1.162701481322      1.152688284736
  27755.551402701083      1.294934966770      1.294934966770      1.963589307695
  27755.576066906800      2.070308408152      2.070308408152      3.192343796768
  27755.600731112521      2.776125482900      2.776125482900      3.631495470123
  27755.625395318239      2.506112763683      2.506112763683      2.668333713113
  27755.650059523956      1.471544925856      1.471544925856      1.242659192156
  27755.674723729677      0.563100495451      0.563100495451      0.364991862154
  27755.699387935394      0.141501253207      0.141501253207      0.067477327387
  27755.724052141115      0.025720496591      0.025720496591      0.007914391861
  27755.748716346832      0.022565408972      0.022565408972      0.001444060534
```

In the strongest row the mean of xx, yy and zz is 3.06, so before any further broadening σ = 27755.6 eV × (3.06/3e+07) × 839 Å³/(ħc = 1973.3 eV Å) = 0.12 Mb, as 1 Å² is 100 Mb. The table's scale differs from the bands' by a constant, and on theirs that row is at 7.59 eV.

With the PAW file's arbitrary constant, the hole changes the energy by (-244.678) − (-519.283) = 274.605 eV, and the lowest empty level is at 4.813 eV. So on the scale with that constant, which isn't the photon's energy, the transitions begin at 279.418 eV. This site stands for In1.

### In2O3, a competing phase

Within 0.02 Å its space group is Ia-3, and its cell of 40 atoms has these vectors in Å, which fix x, y and z: a₁ = (-5.0665, 5.0665, 5.0665); a₂ = (5.0665, -5.0665, 5.0665); a₃ = (5.0665, 5.0665, -5.0665). Each atom's number in VASP's tables for this cell (a supercell has its own), its site and its fractional coordinates are:

(This output is printed above, under “Field gradients at the nuclei of Na2Li3In2Cu3Ag2Sn4S2O12, polymorph F1”.)

(This table is printed above, under “Field gradients at the nuclei of Na2Li3In2Cu3Ag2Sn4S2O12, polymorph F1”.)

Its holes are made in a supercell of 40 atoms, in which a hole's images lie at least 8.8 Å away. The electron leaves the cell, whose charge a uniform background cancels.

With this electronic permittivity, from r²SCAN for independent particles, the images' energy is 0.647 eV.

(This output is printed above, under “Core-level photoemission of Na2Li3In2Cu3Ag2Sn4S2O12, polymorph F1”.)

A hole in O1's 1s shell, on a 3×3×3 mesh. The settings with the hole are below, and then the last cycles without it and with it.

(This output is printed above, under “Core-level photoemission of Na2Li3In2Cu3Ag2Sn4S2O12, polymorph F1”.)

The transitions use 400 bands on a 4×4×4 mesh, and are amplified 10000 times. These are VASP's rows round the strongest, with the energy in eV on its own scale and ε₂ along xx, yy and zz, cut of the off-diagonal columns, which aren't used:

```
    523.013850551294      0.296965749403      0.325428986039      0.373796061864
    523.034274290557      0.227720943109      0.318779925643      0.295257904657
    523.054698029820      0.289776125720      0.431987100032      0.381649335844
    523.075121769083      0.574870475996      0.735305400115      0.726495589801
    523.095545508346      1.066771822403      1.238488694382      1.260706721261
    523.115969247609      1.561333543988      1.751216567094      1.722263092131
    523.136392986872      1.769393729754      1.989581995711      1.836029723414
    523.156816726135      1.576684614437      1.881932105261      1.563337025867
    523.177240465398      1.164898770549      1.623520579126      1.123016062031
    523.197664204661      0.834849714971      1.408805903521      0.783477409889
    523.218087943924      0.759771237938      1.282903868966      0.690531652750
    523.238511683187      0.935197001010      1.243101660165      0.846224863534
    523.258935422450      1.265299720509      1.297291603044      1.143690520763
```

In the strongest row the mean of xx, yy and zz is 1.87, so before any further broadening σ = 523.1 eV × (1.87/10000) × 520 Å³/(ħc = 1973.3 eV Å) = 2.57 Mb, as 1 Å² is 100 Mb. The table's scale differs from the bands' by a constant, and on theirs that row is at 8.43 eV.

With the PAW file's arbitrary constant, the hole changes the energy by (-712.011) − (-579.862) = -132.150 eV, and the lowest empty level is at 4.779 eV. So on the scale with that constant, which isn't the photon's energy, the transitions begin at -127.371 eV. This site stands for O1.

A hole in In2's 1s shell, on a 3×3×3 mesh. The settings with the hole are below, and then the last cycles without it and with it.

```
ENCUT = 450
LREAL = Auto
NBANDS = 109
ISMEAR = 0
SIGMA = 0.03
NELECT = 202.0
METAGGA = R2SCAN
ICORELEVEL = 2
CLNT = 2
CLN = 1
CLL = 0
CLZ = 1

       N       E                     dE             d eps       ncg     rms          rms(c)
DAV:   6    -0.579883834590E+03    0.18585E-04   -0.44041E-04  1811   0.258E-01    0.494E-02
DAV:   7    -0.579883847757E+03   -0.13167E-04   -0.25923E-05   840   0.742E-02
   1 F= -.57988385E+03 E0= -.57988385E+03  d E =-.338984E-12
the core state eigenenergies are
  25-  1s -27853.0819  2s  -4186.3487  2p  -3762.5067  3s   -796.9709  3p   -656.9448
       3d   -439.5731  4s   -116.8702  4p    -74.6901

       N       E                     dE             d eps       ncg     rms          rms(c)
DAV:  20    -0.306506298124E+03    0.25546E-03   -0.25204E-03  2064   0.211E-01    0.102E-01
DAV:  21    -0.306506268970E+03    0.29153E-04   -0.10242E-04  1055   0.744E-02
   1 F= -.30650627E+03 E0= -.30650627E+03  d E =-.195810E-13
```

The transitions use 400 bands on a 4×4×4 mesh, and are amplified 3e+07 times. These are VASP's rows round the strongest, with the energy in eV on its own scale and ε₂ along xx, yy and zz, cut of the off-diagonal columns, which aren't used:

```
  27761.301245953480      3.467378041997      3.467378041997      3.467378041997
  27761.325909750110      3.507263687461      3.507263687461      3.507263687461
  27761.350573546741      3.302145657418      3.302145657418      3.302145657418
  27761.375237343371      2.877098793187      2.877098793187      2.877098793187
  27761.399901140001      2.802655708053      2.802655708053      2.802655708053
  27761.424564936628      3.291529174569      3.291529174569      3.291529174569
  27761.449228733258      3.838152380591      3.838152380591      3.838152380591
  27761.473892529888      3.793360922334      3.793360922334      3.793360922334
  27761.498556326518      3.102251856807      3.102251856807      3.102251856807
  27761.523220123148      2.479383532246      2.479383532246      2.479383532246
  27761.547883919779      2.538537099211      2.538537099211      2.538537099211
  27761.572547716405      2.952755011105      2.952755011105      2.952755011105
  27761.597211513035      3.142855665285      3.142855665285      3.142855665285
```

In the strongest row the mean of xx, yy and zz is 3.84, so before any further broadening σ = 27761.4 eV × (3.84/3e+07) × 520 Å³/(ħc = 1973.3 eV Å) = 0.0936 Mb, as 1 Å² is 100 Mb. The table's scale differs from the bands' by a constant, and on theirs that row is at 13.44 eV.

With the PAW file's arbitrary constant, the hole changes the energy by (-306.506) − (-579.884) = 273.378 eV, and the lowest empty level is at 4.699 eV. So on the scale with that constant, which isn't the photon's energy, the transitions begin at 278.077 eV. This site stands for In1, In2.

### Cu, a competing phase

Within 0.02 Å its space group is Fm-3m, and its cell of 1 atom has these vectors in Å, which fix x, y and z: a₁ = (0.0000, 1.7804, 1.7804); a₂ = (1.7804, 0.0000, 1.7804); a₃ = (1.7804, 1.7804, 0.0000). Each atom's number in VASP's tables for this cell (a supercell has its own), its site and its fractional coordinates are:

```
  1 Cu1   0.00000 0.00000 0.00000
```

| Site | Atoms in the cell | Neighbours (within 1.2 times either atom's nearest, as they are or scaled by covalent radii, with no atom but hydrogen between; a cation among anions lists only those) |
| --- | --- | --- |
| Cu1 | 1 | 12 Cu at 2.52 Å |

Its holes are made in a supercell of 27 atoms, in which a hole's images lie at least 7.6 Å away. It has no gap, so the electron stays in the cell, at the Fermi level.

A hole in Cu1's 1s shell, on a 5×5×5 mesh. The settings with the hole are below, and then the last cycles without it and with it.

```
ENCUT = 450
LREAL = Auto
NBANDS = 161
ISMEAR = 0
SIGMA = 0.1
METAGGA = R2SCAN
ICORELEVEL = 2
CLNT = 1
CLN = 1
CLL = 0
CLZ = 1
NELECT = 298.0

       N       E                     dE             d eps       ncg     rms          rms(c)
DAV:  11    -0.292222720376E+03    0.23418E-05   -0.28841E-04  6286   0.191E-01    0.461E-02
DAV:  12    -0.292222712070E+03    0.83057E-05   -0.53605E-05  3448   0.538E-02
   1 F= -.29222271E+03 E0= -.29220093E+03  d E =-.435569E-01
the core state eigenenergies are
   1-  1s  -8902.4910  2s  -1072.9390  2p   -928.5927  3s   -112.7232  3p    -69.3216

       N       E                     dE             d eps       ncg     rms          rms(c)
DAV:  15    -0.347305175349E+03    0.33092E-04   -0.20165E-05  3403   0.389E-02    0.172E-02
DAV:  16    -0.347305157552E+03    0.17797E-04   -0.10328E-05  3246   0.364E-02
   1 F= -.34730516E+03 E0= -.34727864E+03  d E =-.530389E-01
```

The transitions use 336 bands on a 6×6×6 mesh, and are amplified 3e+06 times. These are VASP's rows round the strongest, with the energy in eV on its own scale and ε₂ along xx, yy and zz, cut of the off-diagonal columns, which aren't used:

```
   8872.444594095066      1.292605111069      1.292605111069      1.292605111069
   8872.468422362834      1.198761932278      1.198761932278      1.198761932278
   8872.492250630601      1.067087458395      1.067087458395      1.067087458395
   8872.516078898369      1.003675984403      1.003675984403      1.003675984403
   8872.539907166136      1.132914255151      1.132914255151      1.132914255151
   8872.563735433903      1.423265251659      1.423265251659      1.423265251659
   8872.587563701671      1.664274622999      1.664274622999      1.664274622999
   8872.611391969440      1.662463772264      1.662463772264      1.662463772264
   8872.635220237207      1.450278600200      1.450278600200      1.450278600200
   8872.659048504975      1.184329989509      1.184329989509      1.184329989509
   8872.682876772742      0.942377245434      0.942377245434      0.942377245434
   8872.706705040509      0.751899349322      0.751899349322      0.751899349322
   8872.730533308277      0.627615598848      0.627615598848      0.627615598848
```

In the strongest row the mean of xx, yy and zz is 1.66, so before any further broadening σ = 8872.6 eV × (1.66/3e+06) × 305 Å³/(ħc = 1973.3 eV Å) = 0.076 Mb, as 1 Å² is 100 Mb. The table's scale differs from the bands' by a constant, and on theirs that row is at 22.15 eV.

With the PAW file's arbitrary constant, the hole changes the energy by (-347.279) − (-292.201) = -55.078 eV, and the lowest empty level is at 7.975 eV, with the Fermi level at 7.993. So on the scale with that constant, which isn't the photon's energy, the transitions begin at -55.095 eV. This site stands for Cu1.

### Ag, a competing phase

Within 0.02 Å its space group is Fm-3m, and its cell of 1 atom has these vectors in Å, which fix x, y and z: a₁ = (0.0000, 2.0382, 2.0382); a₂ = (2.0382, 0.0000, 2.0382); a₃ = (2.0382, 2.0382, 0.0000). Each atom's number in VASP's tables for this cell (a supercell has its own), its site and its fractional coordinates are:

```
  1 Ag1   0.50000 0.50000 0.50000
```

| Site | Atoms in the cell | Neighbours (within 1.2 times either atom's nearest, as they are or scaled by covalent radii, with no atom but hydrogen between; a cation among anions lists only those) |
| --- | --- | --- |
| Ag1 | 1 | 12 Ag at 2.88 Å |

Its holes are made in a supercell of 27 atoms, in which a hole's images lie at least 8.6 Å away. It has no gap, so the electron stays in the cell, at the Fermi level.

A hole in Ag1's 1s shell, on a 5×5×5 mesh. The settings with the hole are below, and then the last cycles without it and with it.

```
ENCUT = 450
LREAL = Auto
NBANDS = 165
ISMEAR = 0
SIGMA = 0.1
NELECT = 306.0
METAGGA = R2SCAN
ICORELEVEL = 2
CLNT = 1
CLN = 1
CLL = 0
CLZ = 1

       N       E                     dE             d eps       ncg     rms          rms(c)
DAV:   5    -0.574399924427E+03   -0.13233E-03   -0.10876E-03  7638   0.151E-01    0.162E-02
DAV:   6    -0.574399933184E+03   -0.87566E-05   -0.26106E-05  3689   0.309E-02
   1 F= -.57439993E+03 E0= -.57437677E+03  d E =-.463259E-01
the core state eigenenergies are
   1-  1s -25423.9433  2s  -3757.4801  2p  -3375.1428  3s   -690.2412  3p   -563.4098
       3d   -363.3511

       N       E                     dE             d eps       ncg     rms          rms(c)
DAV:   9    -0.559557111927E+03   -0.27911E-03   -0.14226E-03  8976   0.118E-01    0.530E-02
DAV:  10    -0.559557119641E+03   -0.77137E-05   -0.10592E-04  4603   0.476E-02
   1 F= -.55955712E+03 E0= -.55952592E+03  d E =-.623994E-01
```

The transitions use 416 bands on a 5×5×5 mesh, and are amplified 2e+07 times. These are VASP's rows round the strongest, with the energy in eV on its own scale and ε₂ along xx, yy and zz, cut of the off-diagonal columns, which aren't used:

```
  25348.265278114719      0.423793556875      0.423793556875      0.423793556875
  25348.290826449454      0.426874269452      0.426874269452      0.426874269452
  25348.316374784190      0.408829804384      0.408829804384      0.408829804384
  25348.341923118925      0.446744741966      0.446744741966      0.446744741966
  25348.367471453661      0.641396409529      0.641396409529      0.641396409529
  25348.393019788393      0.897727452619      0.897727452619      0.897727452619
  25348.418568123128      1.030834635194      1.030834635194      1.030834635194
  25348.444116457864      1.027416792640      1.027416792640      1.027416792640
  25348.469664792599      0.972467790406      0.972467790406      0.972467790406
  25348.495213127335      0.874116791347      0.874116791347      0.874116791347
  25348.520761462070      0.755391219823      0.755391219823      0.755391219823
  25348.546309796806      0.675450450304      0.675450450304      0.675450450304
  25348.571858131541      0.604358717038      0.604358717038      0.604358717038
```

In the strongest row the mean of xx, yy and zz is 1.03, so before any further broadening σ = 25348.4 eV × (1.03/2e+07) × 457 Å³/(ħc = 1973.3 eV Å) = 0.0303 Mb, as 1 Å² is 100 Mb. The table's scale differs from the bands' by a constant, and on theirs that row is at 26.70 eV.

With the PAW file's arbitrary constant, the hole changes the energy by (-559.526) − (-574.377) = 14.851 eV, and the lowest empty level is at 8.604 eV, with the Fermi level at 8.604. So on the scale with that constant, which isn't the photon's energy, the transitions begin at 14.851 eV. This site stands for Ag1.

### The spectra

Each is the mean over directions and sites, broadened by a Gaussian of 0.7 eV and a Lorentzian of 0.4 eV. Energies are counted from where the reference's curve first reaches half its greatest height. Two crystals' maxima need not be the same features. So the reference's whole curve is moved, in steps of 0.01 eV up to 4 either way, and scaled, until it fits the other best by least squares, leaving out the last 4 eV. The misfit is the root mean square of what is left, as a share of the curve's own, and the shift is given only where that is under 15%. Transitions are kept up to 20 eV above the lowest empty level, or until bands run out, so an edge with weak low states ends soon after its main peak. A charged cell's images would raise a tightly bound final state by their energy and lower a free one by as much, so they aren't corrected for. The error bar is the largest of the difference between two crystals' image energies, the fit's own uncertainty, taken as half the range of shifts whose misfit is within a tenth of the best, and the spectra's step of 0.05 eV. In F1-1 these sites' edges stand in for their element's other sites: O2, O4, O5, O9, O10, O11 and O12 (of 12 sites); Sn1, Sn2 and Sn3 (of 4 sites). Transitions were kept up to at most 20 eV above the lowest empty level, and these curves end within 1 eV of their highest point: Ag's in Ag. So their main peak may be missing from the maxima, and a zero that one of them sets is only at half the height that it had reached.

#### Li

The curves' zero, the half height of Na3LiSn2O6's, lies at 12.60 eV on the scale with the file's constant. The cross-sections are in Mb per atom.

| Energy (eV) | Na2Li3In2Cu3Ag2Sn4S2O12 (F1) | Na3LiSn2O6 | Li2SnO3 |
| --- | --- | --- | --- |
| -7.15 | 0.0146 | 0 | 0 |
| -6.90 | 0.0185 | 0 | 0 |
| -6.65 | 0.0236 | 0 | 0 |
| -6.40 | 0.0308 | 0 | 0 |
| -6.15 | 0.041 | 0 | 0 |
| -5.90 | 0.0508 | 0 | 0 |
| -5.65 | 0.0621 | 0 | 0.0142 |
| -5.40 | 0.0779 | 0.0185 | 0.019 |
| -5.15 | 0.101 | 0.0233 | 0.0257 |
| -4.90 | 0.131 | 0.0374 | 0.0357 |
| -4.65 | 0.165 | 0.0537 | 0.0485 |
| -4.40 | 0.213 | 0.0653 | 0.0607 |
| -4.15 | 0.305 | 0.0759 | 0.0737 |
| -3.90 | 0.472 | 0.0876 | 0.0901 |
| -3.65 | 0.724 | 0.104 | 0.112 |
| -3.40 | 1.05 | 0.126 | 0.141 |
| -3.15 | 1.4 | 0.154 | 0.183 |
| -2.90 | 1.69 | 0.19 | 0.243 |
| -2.65 | 1.94 | 0.239 | 0.333 |
| -2.40 | 2.16 | 0.306 | 0.467 |
| -2.15 | 2.4 | 0.397 | 0.655 |
| -1.90 | 2.68 | 0.524 | 0.886 |
| -1.65 | 3.12 | 0.699 | 1.12 |
| -1.40 | 3.79 | 0.926 | 1.34 |
| -1.15 | 4.69 | 1.22 | 1.59 |
| -0.90 | 5.79 | 1.68 | 1.99 |
| -0.65 | 6.88 | 2.58 | 2.64 |
| -0.40 | 7.38 | 4.23 | 3.6 |
| -0.15 | 6.89 | 6.38 | 4.77 |
| +0.10 | 5.86 | 8.04 | 6.03 |
| +0.35 | 5.13 | 9.03 | 7.46 |
| +0.60 | 5.05 | 10.8 | 9.22 |
| +0.85 | 5.42 | 13.6 | 11 |
| +1.10 | 5.88 | 14.9 | 11.9 |
| +1.35 | 6.2 | 13.1 | 11.6 |
| +1.60 | 6.37 | 10 | 10.6 |
| +1.85 | 6.46 | 8.29 | 9.86 |
| +2.10 | 6.5 | 8.47 | 9.35 |
| +2.35 | 6.52 | 9.67 | 8.88 |
| +2.60 | 6.56 | 10.8 | 8.59 |
| +2.85 | 6.68 | 11.4 | 8.67 |
| +3.10 | 6.89 | 11.6 | 9.08 |
| +3.35 | 7.11 | 11.3 | 9.71 |
| +3.60 | 7.11 | 10.2 | 10.3 |
| +3.85 | 6.79 | 8.72 | 10.7 |
| +4.10 | 6.26 | 7.58 | 10.5 |
| +4.35 | 5.77 | 6.82 | 9.82 |
| +4.60 | 5.42 | 6.23 | 8.88 |
| +4.85 | 5.23 | 5.88 | 8.06 |
| +5.10 | 5.15 | 6 | 7.36 |
| +5.35 | 5.21 | 6.66 | 6.72 |
| +5.60 | 5.35 | 7.53 | 6.2 |
| +5.85 | 5.44 | 8.11 | 5.95 |
| +6.10 | 5.42 | 8.16 | 6.06 |
| +6.35 | 5.35 | 7.71 | 6.49 |
| +6.60 | 5.28 | 6.72 | 7.02 |
| +6.85 | 5.28 | 5.32 | 7.25 |
| +7.10 | 5.34 | 4.03 | 6.82 |
| +7.35 | 5.42 | 3.22 | 5.76 |
| +7.60 | 5.44 | 2.74 | 4.53 |
| +7.85 | 5.38 | 2.35 | 3.57 |
| +8.10 | 5.3 | 1.98 | 3 |
| +8.35 | 5.24 | 1.68 | 2.66 |
| +8.60 | 5.22 | 1.46 | 2.43 |
| +8.85 | 5.22 | 1.31 | 2.25 |
| +9.10 | 5.19 | 1.23 | 2.1 |
| +9.35 | 5.12 | 1.24 | 1.94 |
| +9.60 | 5.03 | 1.32 | 1.78 |
| +9.85 | 4.96 | 1.45 | 1.64 |
| +10.10 | 4.88 | 1.57 | 1.51 |
| +10.35 | 4.69 | 1.6 | 1.44 |
| +10.60 | 4.41 | 1.49 | 1.42 |
| +10.85 | 4.08 | 1.33 | 1.45 |
| +11.10 | 3.75 | 1.23 | 1.5 |
| +11.35 | 3.47 | 1.26 | 1.52 |
| +11.60 | 3.25 | 1.39 | 1.52 |
| +11.85 | 3.07 | 1.5 | 1.49 |
| +12.10 | 2.93 | 1.53 | 1.46 |
| +12.35 | 2.83 | 1.51 | 1.46 |
| +12.60 | 2.77 | 1.51 | 1.51 |
| +12.85 | 2.74 | 1.59 | 1.58 |
| +13.10 | 2.72 | 1.7 | 1.63 |
| +13.35 | 2.73 | 1.8 | 1.67 |
| +13.60 | 2.76 | 1.86 | 1.71 |
| +13.85 | 2.78 | 1.95 | 1.75 |
| +14.10 | 2.78 | 2.14 | 1.77 |
| +14.35 | 2.75 | 2.4 | 1.73 |
| +14.60 | 2.67 | 2.6 | 1.67 |
| +14.85 |  | 2.65 | 1.64 |
| +15.10 |  | 2.6 | 1.6 |
| +15.35 |  | 2.51 | 1.53 |

#### O

The curves' zero, the half height of Na3LiSn2O6's, lies at -124.22 eV on the scale with the file's constant. The cross-sections are in Mb per atom.

| Energy (eV) | Na2Li3In2Cu3Ag2Sn4S2O12 (F1) | Na3LiSn2O6 | Li2SnO3 | SnO2 | In2O3 |
| --- | --- | --- | --- | --- | --- |
| -6.15 | 0.00101 | 0 | 0 | 0 | 0 |
| -5.90 | 0.00143 | 0 | 0 | 0 | 0 |
| -5.65 | 0.00197 | 0.00152 | 0 | 0 | 0.00146 |
| -5.40 | 0.00269 | 0.00222 | 0 | 0 | 0.00215 |
| -5.15 | 0.00357 | 0.00309 | 0.00152 | 0.00172 | 0.0031 |
| -4.90 | 0.00451 | 0.00386 | 0.00221 | 0.00287 | 0.00396 |
| -4.65 | 0.00557 | 0.00452 | 0.00267 | 0.00405 | 0.00514 |
| -4.40 | 0.00669 | 0.00534 | 0.00316 | 0.00496 | 0.00665 |
| -4.15 | 0.00786 | 0.00615 | 0.00374 | 0.00595 | 0.00808 |
| -3.90 | 0.00921 | 0.00709 | 0.00451 | 0.0069 | 0.00959 |
| -3.65 | 0.0109 | 0.00825 | 0.00525 | 0.00796 | 0.0113 |
| -3.40 | 0.013 | 0.00972 | 0.00605 | 0.00925 | 0.0137 |
| -3.15 | 0.0159 | 0.0114 | 0.00704 | 0.0108 | 0.017 |
| -2.90 | 0.0201 | 0.0137 | 0.00817 | 0.0128 | 0.022 |
| -2.65 | 0.0267 | 0.0168 | 0.00959 | 0.0154 | 0.029 |
| -2.40 | 0.0378 | 0.0213 | 0.0114 | 0.0192 | 0.0375 |
| -2.15 | 0.0572 | 0.0278 | 0.0139 | 0.025 | 0.0483 |
| -1.90 | 0.0888 | 0.0388 | 0.0175 | 0.0334 | 0.0649 |
| -1.65 | 0.132 | 0.059 | 0.0226 | 0.0444 | 0.0884 |
| -1.40 | 0.183 | 0.0967 | 0.0305 | 0.0598 | 0.119 |
| -1.15 | 0.244 | 0.16 | 0.0432 | 0.0835 | 0.161 |
| -0.90 | 0.319 | 0.253 | 0.0635 | 0.118 | 0.224 |
| -0.65 | 0.411 | 0.36 | 0.0974 | 0.167 | 0.32 |
| -0.40 | 0.518 | 0.464 | 0.16 | 0.245 | 0.448 |
| -0.15 | 0.633 | 0.59 | 0.278 | 0.372 | 0.595 |
| +0.10 | 0.755 | 0.762 | 0.465 | 0.555 | 0.757 |
| +0.35 | 0.871 | 0.904 | 0.679 | 0.79 | 0.938 |
| +0.60 | 0.95 | 0.926 | 0.822 | 1.05 | 1.1 |
| +0.85 | 0.963 | 0.829 | 0.816 | 1.23 | 1.19 |
| +1.10 | 0.907 | 0.683 | 0.693 | 1.24 | 1.25 |
| +1.35 | 0.802 | 0.557 | 0.578 | 1.08 | 1.27 |
| +1.60 | 0.682 | 0.473 | 0.535 | 0.865 | 1.19 |
| +1.85 | 0.585 | 0.428 | 0.519 | 0.685 | 1.03 |
| +2.10 | 0.533 | 0.423 | 0.476 | 0.567 | 0.88 |
| +2.35 | 0.521 | 0.445 | 0.419 | 0.507 | 0.787 |
| +2.60 | 0.538 | 0.483 | 0.385 | 0.477 | 0.715 |
| +2.85 | 0.58 | 0.56 | 0.388 | 0.45 | 0.646 |
| +3.10 | 0.642 | 0.684 | 0.437 | 0.424 | 0.579 |
| +3.35 | 0.72 | 0.806 | 0.555 | 0.415 | 0.515 |
| +3.60 | 0.801 | 0.882 | 0.752 | 0.441 | 0.473 |
| +3.85 | 0.87 | 0.93 | 0.989 | 0.505 | 0.475 |
| +4.10 | 0.91 | 0.989 | 1.19 | 0.583 | 0.52 |
| +4.35 | 0.927 | 1.07 | 1.31 | 0.655 | 0.58 |
| +4.60 | 0.937 | 1.17 | 1.33 | 0.733 | 0.637 |
| +4.85 | 0.944 | 1.26 | 1.29 | 0.819 | 0.692 |
| +5.10 | 0.947 | 1.33 | 1.22 | 0.888 | 0.745 |
| +5.35 | 0.943 | 1.35 | 1.17 | 0.93 | 0.78 |
| +5.60 | 0.938 | 1.31 | 1.15 | 0.942 | 0.789 |
| +5.85 | 0.929 | 1.22 | 1.14 | 0.936 | 0.78 |
| +6.10 | 0.908 | 1.11 | 1.15 | 0.952 | 0.772 |
| +6.35 | 0.873 | 1.02 | 1.21 | 1.03 | 0.766 |
| +6.60 | 0.831 | 0.932 | 1.31 | 1.18 | 0.75 |
| +6.85 | 0.78 | 0.822 | 1.36 | 1.34 | 0.738 |
| +7.10 | 0.718 | 0.693 | 1.33 | 1.45 | 0.752 |
| +7.35 | 0.652 | 0.581 | 1.24 | 1.43 | 0.77 |
| +7.60 | 0.599 | 0.501 | 1.11 | 1.29 | 0.747 |
| +7.85 | 0.562 | 0.444 | 0.931 | 1.09 | 0.695 |
| +8.10 | 0.535 | 0.4 | 0.743 | 0.957 | 0.666 |
| +8.35 | 0.507 | 0.375 | 0.582 | 0.917 | 0.668 |
| +8.60 | 0.479 | 0.385 | 0.471 | 0.882 | 0.667 |
| +8.85 | 0.453 | 0.416 | 0.403 | 0.766 | 0.639 |
| +9.10 | 0.428 | 0.43 | 0.369 | 0.591 | 0.591 |
| +9.35 | 0.403 | 0.413 | 0.366 | 0.426 | 0.546 |
| +9.60 | 0.379 | 0.384 | 0.394 | 0.311 | 0.51 |
| +9.85 | 0.358 | 0.362 | 0.447 | 0.244 | 0.469 |
| +10.10 | 0.343 | 0.347 | 0.508 | 0.209 | 0.417 |
| +10.35 | 0.333 | 0.332 | 0.552 | 0.189 | 0.367 |
| +10.60 | 0.326 | 0.311 | 0.57 | 0.176 | 0.332 |
| +10.85 | 0.319 | 0.286 | 0.565 | 0.172 | 0.312 |
| +11.10 | 0.315 | 0.27 | 0.538 | 0.177 | 0.296 |
| +11.35 | 0.313 | 0.276 | 0.499 | 0.185 | 0.275 |
| +11.60 | 0.314 | 0.301 | 0.462 | 0.186 | 0.251 |
| +11.85 | 0.317 | 0.342 | 0.439 | 0.174 | 0.233 |
| +12.10 | 0.322 | 0.392 | 0.42 | 0.155 | 0.223 |
| +12.35 | 0.332 | 0.429 | 0.387 | 0.144 | 0.22 |
| +12.60 | 0.351 | 0.434 | 0.338 | 0.15 | 0.222 |
| +12.85 | 0.372 | 0.413 | 0.288 | 0.163 | 0.227 |
| +13.10 | 0.389 | 0.394 | 0.254 | 0.176 | 0.235 |
| +13.35 | 0.398 | 0.397 | 0.243 | 0.187 | 0.243 |
| +13.60 | 0.403 | 0.415 | 0.25 | 0.203 | 0.248 |
| +13.85 | 0.406 | 0.416 | 0.253 | 0.222 | 0.257 |
| +14.10 | 0.406 | 0.383 | 0.239 | 0.239 | 0.276 |
| +14.35 | 0.401 | 0.335 | 0.214 | 0.245 | 0.305 |
| +14.60 | 0.393 | 0.296 | 0.19 | 0.243 | 0.34 |
| +14.85 | 0.387 | 0.272 | 0.173 | 0.243 | 0.369 |
| +15.10 | 0.383 | 0.258 | 0.163 | 0.249 | 0.386 |
| +15.35 | 0.379 | 0.252 | 0.155 | 0.263 | 0.396 |
| +15.60 | 0.369 | 0.25 | 0.145 | 0.282 | 0.405 |
| +15.85 | 0.354 | 0.252 | 0.133 | 0.297 |  |
| +16.10 | 0.338 | 0.26 | 0.122 | 0.315 |  |
| +16.35 | 0.325 | 0.279 | 0.113 | 0.344 |  |
| +16.60 | 0.316 | 0.31 | 0.109 |  |  |
| +16.85 | 0.309 | 0.342 | 0.109 |  |  |
| +17.10 |  | 0.361 | 0.114 |  |  |
| +17.35 |  | 0.364 | 0.122 |  |  |
| +17.60 |  |  | 0.128 |  |  |

#### Na

The curves' zero, the half height of Na3LiSn2O6's, lies at -177.17 eV on the scale with the file's constant. The cross-sections are in Mb per atom.

| Energy (eV) | Na2Li3In2Cu3Ag2Sn4S2O12 (F1) | Na3LiSn2O6 |
| --- | --- | --- |
| -7.00 | 0.000313 | 0 |
| -6.75 | 0.000375 | 0 |
| -6.50 | 0.000462 | 0 |
| -6.25 | 0.00057 | 0 |
| -6.00 | 0.000701 | 0 |
| -5.75 | 0.000875 | 0.000443 |
| -5.50 | 0.0011 | 0.0007 |
| -5.25 | 0.00142 | 0.000973 |
| -5.00 | 0.00194 | 0.00122 |
| -4.75 | 0.00278 | 0.00147 |
| -4.50 | 0.0039 | 0.00177 |
| -4.25 | 0.00496 | 0.00216 |
| -4.00 | 0.00617 | 0.00274 |
| -3.75 | 0.00863 | 0.00357 |
| -3.50 | 0.0135 | 0.00471 |
| -3.25 | 0.0208 | 0.00625 |
| -3.00 | 0.0303 | 0.00851 |
| -2.75 | 0.0398 | 0.0122 |
| -2.50 | 0.0459 | 0.0179 |
| -2.25 | 0.0478 | 0.0251 |
| -2.00 | 0.0491 | 0.0326 |
| -1.75 | 0.053 | 0.0391 |
| -1.50 | 0.0581 | 0.0443 |
| -1.25 | 0.0628 | 0.0495 |
| -1.00 | 0.0687 | 0.0571 |
| -0.75 | 0.078 | 0.0694 |
| -0.50 | 0.0899 | 0.0897 |
| -0.25 | 0.103 | 0.126 |
| +0.00 | 0.117 | 0.182 |
| +0.25 | 0.131 | 0.241 |
| +0.50 | 0.145 | 0.266 |
| +0.75 | 0.158 | 0.244 |
| +1.00 | 0.172 | 0.203 |
| +1.25 | 0.188 | 0.171 |
| +1.50 | 0.204 | 0.153 |
| +1.75 | 0.22 | 0.148 |
| +2.00 | 0.233 | 0.151 |
| +2.25 | 0.241 | 0.159 |
| +2.50 | 0.239 | 0.169 |
| +2.75 | 0.229 | 0.18 |
| +3.00 | 0.218 | 0.193 |
| +3.25 | 0.211 | 0.201 |
| +3.50 | 0.204 | 0.197 |
| +3.75 | 0.2 | 0.186 |
| +4.00 | 0.203 | 0.176 |
| +4.25 | 0.213 | 0.165 |
| +4.50 | 0.222 | 0.152 |
| +4.75 | 0.229 | 0.143 |
| +5.00 | 0.23 | 0.145 |
| +5.25 | 0.23 | 0.155 |
| +5.50 | 0.232 | 0.165 |
| +5.75 | 0.234 | 0.174 |
| +6.00 | 0.228 | 0.196 |
| +6.25 | 0.213 | 0.24 |
| +6.50 | 0.194 | 0.29 |
| +6.75 | 0.181 | 0.327 |
| +7.00 | 0.173 | 0.345 |
| +7.25 | 0.169 | 0.341 |
| +7.50 | 0.166 | 0.317 |
| +7.75 | 0.165 | 0.278 |
| +8.00 | 0.165 | 0.238 |
| +8.25 | 0.163 | 0.209 |
| +8.50 | 0.16 | 0.195 |
| +8.75 | 0.156 | 0.196 |
| +9.00 | 0.154 | 0.21 |
| +9.25 | 0.156 | 0.241 |
| +9.50 | 0.161 | 0.274 |
| +9.75 | 0.169 | 0.285 |
| +10.00 | 0.175 | 0.268 |
| +10.25 | 0.177 | 0.244 |
| +10.50 | 0.176 | 0.228 |
| +10.75 | 0.171 | 0.215 |
| +11.00 | 0.165 | 0.193 |
| +11.25 | 0.158 | 0.161 |
| +11.50 | 0.152 | 0.127 |
| +11.75 | 0.147 | 0.103 |
| +12.00 | 0.142 | 0.0929 |
| +12.25 | 0.136 | 0.0902 |
| +12.50 | 0.128 | 0.0883 |
| +12.75 | 0.121 | 0.0837 |
| +13.00 | 0.116 | 0.0768 |
| +13.25 | 0.113 | 0.0714 |
| +13.50 | 0.112 | 0.0708 |
| +13.75 | 0.113 | 0.0753 |
| +14.00 | 0.115 | 0.0831 |
| +14.25 | 0.117 | 0.0913 |
| +14.50 | 0.117 | 0.0968 |
| +14.75 | 0.117 | 0.0978 |
| +15.00 | 0.116 |  |
| +15.25 | 0.113 |  |

#### S

The curves' zero, the half height of InCuS2's, lies at 51.51 eV on the scale with the file's constant. The cross-sections are in Mb per atom.

| Energy (eV) | Na2Li3In2Cu3Ag2Sn4S2O12 (F1) | InCuS2 |
| --- | --- | --- |
| -3.95 | 0.0014 | 0.00106 |
| -3.70 | 0.00165 | 0.00121 |
| -3.45 | 0.00196 | 0.00142 |
| -3.20 | 0.00237 | 0.00167 |
| -2.95 | 0.0029 | 0.00199 |
| -2.70 | 0.00366 | 0.00238 |
| -2.45 | 0.00486 | 0.00289 |
| -2.20 | 0.00668 | 0.00355 |
| -1.95 | 0.00917 | 0.00456 |
| -1.70 | 0.0127 | 0.00617 |
| -1.45 | 0.0196 | 0.00882 |
| -1.20 | 0.0348 | 0.0125 |
| -0.95 | 0.0632 | 0.0167 |
| -0.70 | 0.0987 | 0.0233 |
| -0.45 | 0.124 | 0.0384 |
| -0.20 | 0.131 | 0.0701 |
| +0.05 | 0.126 | 0.12 |
| +0.30 | 0.118 | 0.172 |
| +0.55 | 0.113 | 0.201 |
| +0.80 | 0.11 | 0.192 |
| +1.05 | 0.108 | 0.156 |
| +1.30 | 0.106 | 0.12 |
| +1.55 | 0.104 | 0.0954 |
| +1.80 | 0.102 | 0.0815 |
| +2.05 | 0.101 | 0.0792 |
| +2.30 | 0.102 | 0.0893 |
| +2.55 | 0.105 | 0.106 |
| +2.80 | 0.107 | 0.122 |
| +3.05 | 0.109 | 0.132 |
| +3.30 | 0.113 | 0.14 |
| +3.55 | 0.117 | 0.147 |
| +3.80 | 0.121 | 0.156 |
| +4.05 | 0.125 | 0.162 |
| +4.30 | 0.129 | 0.165 |
| +4.55 | 0.131 | 0.164 |
| +4.80 | 0.134 | 0.161 |
| +5.05 | 0.138 | 0.154 |
| +5.30 | 0.144 | 0.144 |
| +5.55 | 0.151 | 0.137 |
| +5.80 | 0.153 | 0.138 |
| +6.05 | 0.148 | 0.14 |
| +6.30 | 0.139 | 0.141 |
| +6.55 | 0.13 | 0.144 |
| +6.80 | 0.123 | 0.144 |
| +7.05 | 0.12 | 0.136 |
| +7.30 | 0.118 | 0.121 |
| +7.55 | 0.116 | 0.106 |
| +7.80 | 0.111 | 0.0971 |
| +8.05 | 0.107 | 0.096 |
| +8.30 | 0.104 | 0.0976 |
| +8.55 | 0.104 | 0.0977 |
| +8.80 | 0.104 | 0.0953 |
| +9.05 | 0.105 | 0.0929 |
| +9.30 | 0.105 | 0.0921 |
| +9.55 | 0.103 | 0.0884 |
| +9.80 | 0.0979 | 0.0791 |
| +10.05 | 0.0926 | 0.0687 |
| +10.30 | 0.0892 | 0.0626 |
| +10.55 | 0.089 | 0.0625 |
| +10.80 | 0.0911 | 0.0669 |
| +11.05 | 0.0937 | 0.072 |
| +11.30 | 0.0954 | 0.0754 |
| +11.55 | 0.0961 | 0.0775 |
| +11.80 | 0.0969 | 0.0801 |
| +12.05 | 0.0988 | 0.0862 |
| +12.30 | 0.102 | 0.0965 |
| +12.55 | 0.104 | 0.106 |
| +12.80 | 0.104 | 0.111 |
| +13.05 | 0.102 | 0.112 |
| +13.30 | 0.0991 | 0.114 |
| +13.55 | 0.097 | 0.118 |
| +13.80 | 0.0959 | 0.121 |
| +14.05 | 0.0952 | 0.123 |
| +14.30 | 0.0947 | 0.122 |
| +14.55 | 0.095 | 0.119 |
| +14.80 | 0.096 | 0.116 |
| +15.05 | 0.0965 | 0.115 |
| +15.30 | 0.0955 | 0.115 |
| +15.55 | 0.093 | 0.115 |
| +15.80 | 0.0903 | 0.116 |
| +16.05 | 0.0886 | 0.118 |
| +16.30 | 0.0886 | 0.12 |
| +16.55 | 0.0898 | 0.118 |
| +16.80 | 0.0916 | 0.11 |
| +17.05 | 0.0929 | 0.101 |
| +17.30 | 0.0923 | 0.0948 |
| +17.55 | 0.0911 | 0.0911 |
| +17.80 | 0.0908 | 0.0883 |
| +18.05 |  | 0.0856 |

#### Cu

The curves' zero, the half height of InCuS2's, lies at -51.17 eV on the scale with the file's constant. The cross-sections are in Mb per atom.

| Energy (eV) | Na2Li3In2Cu3Ag2Sn4S2O12 (F1) | InCuS2 | Cu |
| --- | --- | --- | --- |
| -7.35 | 0.000123 | 0 | 0.000172 |
| -7.10 | 0.000144 | 0.0000585 | 0.000202 |
| -6.85 | 0.000172 | 0.0000731 | 0.000239 |
| -6.60 | 0.000207 | 0.0000863 | 0.000284 |
| -6.35 | 0.000248 | 0.000102 | 0.000339 |
| -6.10 | 0.000301 | 0.000121 | 0.000407 |
| -5.85 | 0.000376 | 0.000153 | 0.000495 |
| -5.60 | 0.000497 | 0.000193 | 0.000615 |
| -5.35 | 0.000692 | 0.000251 | 0.000793 |
| -5.10 | 0.000953 | 0.000322 | 0.00109 |
| -4.85 | 0.00122 | 0.000409 | 0.00165 |
| -4.60 | 0.0015 | 0.000514 | 0.00283 |
| -4.35 | 0.00202 | 0.000658 | 0.0051 |
| -4.10 | 0.00325 | 0.000881 | 0.00851 |
| -3.85 | 0.00566 | 0.0013 | 0.0124 |
| -3.60 | 0.00922 | 0.00206 | 0.0155 |
| -3.35 | 0.0128 | 0.0034 | 0.0174 |
| -3.10 | 0.0151 | 0.00523 | 0.018 |
| -2.85 | 0.0161 | 0.0071 | 0.0182 |
| -2.60 | 0.0167 | 0.00868 | 0.0187 |
| -2.35 | 0.0175 | 0.01 | 0.0195 |
| -2.10 | 0.0181 | 0.0112 | 0.0199 |
| -1.85 | 0.018 | 0.0123 | 0.0194 |
| -1.60 | 0.0173 | 0.0136 | 0.0184 |
| -1.35 | 0.0168 | 0.0145 | 0.0176 |
| -1.10 | 0.0171 | 0.0147 | 0.0173 |
| -0.85 | 0.0176 | 0.0146 | 0.0171 |
| -0.60 | 0.018 | 0.0158 | 0.0165 |
| -0.35 | 0.0183 | 0.0196 | 0.0156 |
| -0.10 | 0.0191 | 0.0256 | 0.0147 |
| +0.15 | 0.0207 | 0.0327 | 0.0143 |
| +0.40 | 0.0228 | 0.0398 | 0.0144 |
| +0.65 | 0.025 | 0.0462 | 0.0149 |
| +0.90 | 0.0274 | 0.0512 | 0.0158 |
| +1.15 | 0.0296 | 0.054 | 0.017 |
| +1.40 | 0.0307 | 0.0541 | 0.0185 |
| +1.65 | 0.0311 | 0.0525 | 0.0202 |
| +1.90 | 0.0314 | 0.0498 | 0.0212 |
| +2.15 | 0.0318 | 0.0455 | 0.0212 |
| +2.40 | 0.0319 | 0.0401 | 0.0203 |
| +2.65 | 0.0316 | 0.0358 | 0.0197 |
| +2.90 | 0.0313 | 0.0334 | 0.0201 |
| +3.15 | 0.031 | 0.0318 | 0.0212 |
| +3.40 | 0.0306 | 0.0295 | 0.0224 |
| +3.65 | 0.0301 | 0.0267 | 0.0229 |
| +3.90 | 0.0299 | 0.0248 | 0.0228 |
| +4.15 | 0.0298 | 0.0247 | 0.0229 |
| +4.40 | 0.0298 | 0.0263 | 0.0231 |
| +4.65 | 0.0299 | 0.0293 | 0.0237 |
| +4.90 | 0.0306 | 0.0328 | 0.0248 |
| +5.15 | 0.0318 | 0.0364 | 0.0266 |
| +5.40 | 0.0334 | 0.04 | 0.0281 |
| +5.65 | 0.0353 | 0.0412 | 0.0287 |
| +5.90 | 0.0371 | 0.0375 | 0.0287 |
| +6.15 | 0.0388 | 0.0318 | 0.0288 |
| +6.40 | 0.0401 | 0.0285 | 0.0296 |
| +6.65 | 0.0405 | 0.0291 | 0.0312 |
| +6.90 | 0.0403 | 0.0321 | 0.0328 |
| +7.15 | 0.0404 | 0.0349 | 0.0336 |
| +7.40 | 0.0413 | 0.0361 | 0.0337 |
| +7.65 | 0.0423 | 0.0359 | 0.0343 |
| +7.90 | 0.0429 | 0.0353 | 0.036 |
| +8.15 | 0.0432 | 0.0353 | 0.0381 |
| +8.40 | 0.0434 | 0.0371 | 0.0399 |
| +8.65 | 0.0435 | 0.0399 | 0.0413 |
| +8.90 | 0.0438 | 0.0414 | 0.0422 |
| +9.15 | 0.0443 | 0.0411 | 0.0426 |
| +9.40 | 0.0448 | 0.0403 | 0.0431 |
| +9.65 | 0.0449 | 0.04 | 0.0448 |
| +9.90 | 0.0447 | 0.0401 | 0.0472 |
| +10.15 | 0.0448 | 0.0401 | 0.0487 |
| +10.40 | 0.0454 | 0.0393 | 0.0487 |
| +10.65 | 0.0459 | 0.0374 | 0.0476 |
| +10.90 | 0.0458 | 0.0359 | 0.0462 |
| +11.15 | 0.0451 | 0.036 | 0.0451 |
| +11.40 | 0.044 | 0.0368 | 0.0443 |
| +11.65 | 0.0429 | 0.0373 | 0.0427 |
| +11.90 | 0.0423 | 0.0381 | 0.0398 |
| +12.15 | 0.0419 | 0.0399 | 0.0372 |
| +12.40 | 0.0412 | 0.0413 | 0.0363 |
| +12.65 | 0.04 | 0.0407 | 0.0366 |
| +12.90 | 0.0389 | 0.038 | 0.0371 |
| +13.15 | 0.038 | 0.0354 | 0.0378 |
| +13.40 | 0.0372 | 0.0342 | 0.0377 |
| +13.65 | 0.0362 | 0.0341 | 0.0359 |
| +13.90 | 0.0354 | 0.0342 | 0.0329 |
| +14.15 | 0.0351 | 0.0346 | 0.0302 |
| +14.40 | 0.0355 | 0.0346 | 0.0284 |
| +14.65 | 0.0362 |  | 0.0274 |
| +14.90 |  |  | 0.0273 |

#### Ag

The curves' zero, the half height of Ag's, lies at 21.92 eV on the scale with the file's constant. The cross-sections are in Mb per atom.

| Energy (eV) | Na2Li3In2Cu3Ag2Sn4S2O12 (F1) | Ag |
| --- | --- | --- |
| -10.05 | 0.0000744 | 0.0000687 |
| -9.80 | 0.0000874 | 0.000082 |
| -9.55 | 0.000104 | 0.0000974 |
| -9.30 | 0.000124 | 0.000117 |
| -9.05 | 0.000152 | 0.000142 |
| -8.80 | 0.000189 | 0.000177 |
| -8.55 | 0.000247 | 0.000228 |
| -8.30 | 0.000352 | 0.00031 |
| -8.05 | 0.000528 | 0.000463 |
| -7.80 | 0.000749 | 0.000798 |
| -7.55 | 0.000939 | 0.00151 |
| -7.30 | 0.00113 | 0.00268 |
| -7.05 | 0.0016 | 0.00387 |
| -6.80 | 0.00276 | 0.0045 |
| -6.55 | 0.00481 | 0.00462 |
| -6.30 | 0.00724 | 0.00475 |
| -6.05 | 0.00892 | 0.00515 |
| -5.80 | 0.00923 | 0.00561 |
| -5.55 | 0.00858 | 0.00581 |
| -5.30 | 0.0078 | 0.00567 |
| -5.05 | 0.00732 | 0.00535 |
| -4.80 | 0.00709 | 0.00504 |
| -4.55 | 0.0069 | 0.00492 |
| -4.30 | 0.00666 | 0.005 |
| -4.05 | 0.00653 | 0.00503 |
| -3.80 | 0.00675 | 0.00486 |
| -3.55 | 0.00719 | 0.0046 |
| -3.30 | 0.00753 | 0.00446 |
| -3.05 | 0.00768 | 0.00454 |
| -2.80 | 0.00778 | 0.00472 |
| -2.55 | 0.00795 | 0.00487 |
| -2.30 | 0.008 | 0.00506 |
| -2.05 | 0.00785 | 0.00542 |
| -1.80 | 0.00773 | 0.00581 |
| -1.55 | 0.00781 | 0.00599 |
| -1.30 | 0.00794 | 0.00595 |
| -1.05 | 0.00795 | 0.00582 |
| -0.80 | 0.0079 | 0.00574 |
| -0.55 | 0.00789 | 0.00585 |
| -0.30 | 0.00792 | 0.00614 |
| -0.05 | 0.00796 | 0.00662 |
| +0.20 | 0.00806 | 0.00731 |
| +0.45 | 0.00828 | 0.00801 |
| +0.70 | 0.00869 | 0.00851 |
| +0.95 | 0.00929 | 0.00876 |
| +1.20 | 0.0099 | 0.00886 |
| +1.45 | 0.0103 | 0.00909 |
| +1.70 | 0.0106 | 0.00952 |
| +1.95 | 0.0106 | 0.00997 |
| +2.20 | 0.0103 | 0.0105 |
| +2.45 | 0.00983 | 0.0111 |
| +2.70 | 0.0094 | 0.0116 |
| +2.95 | 0.00919 | 0.0119 |
| +3.20 | 0.00916 | 0.0122 |
| +3.45 | 0.0092 | 0.0126 |
| +3.70 | 0.0092 | 0.0127 |
| +3.95 | 0.00916 | 0.0126 |
| +4.20 | 0.00916 | 0.0126 |
| +4.45 | 0.00918 | 0.0128 |
| +4.70 | 0.00915 | 0.013 |
| +4.95 | 0.00908 | 0.0128 |
| +5.20 | 0.0091 | 0.0124 |
| +5.45 | 0.00922 | 0.0117 |
| +5.70 | 0.00932 | 0.011 |
| +5.95 | 0.00935 | 0.0104 |
| +6.20 | 0.00941 | 0.00994 |
| +6.45 | 0.00957 | 0.00965 |
| +6.70 | 0.00983 | 0.00969 |
| +6.95 | 0.01 | 0.00998 |
| +7.20 | 0.00998 | 0.0101 |
| +7.45 | 0.00979 | 0.00959 |
| +7.70 | 0.00959 | 0.00873 |
| +7.95 | 0.00936 | 0.00795 |
| +8.20 | 0.00901 | 0.00741 |
| +8.45 | 0.00869 | 0.00706 |
| +8.70 | 0.00862 | 0.00692 |
| +8.95 | 0.00874 | 0.00714 |
| +9.20 | 0.00886 | 0.00749 |
| +9.45 | 0.00893 | 0.00759 |
| +9.70 | 0.00901 | 0.00762 |
| +9.95 | 0.00917 | 0.00815 |
| +10.20 | 0.00937 | 0.00928 |
| +10.45 | 0.00944 | 0.0107 |
| +10.70 | 0.00933 | 0.0123 |
| +10.95 | 0.00916 | 0.0133 |
| +11.20 | 0.00917 | 0.0133 |
| +11.45 | 0.00936 | 0.0122 |
| +11.70 | 0.00949 | 0.0109 |
| +11.95 | 0.00935 |  |

#### In

The curves' zero, the half height of InCuS2's, lies at 281.30 eV on the scale with the file's constant. The cross-sections are in Mb per atom.

| Energy (eV) | Na2Li3In2Cu3Ag2Sn4S2O12 (F1) | InCuS2 | In2O3 |
| --- | --- | --- | --- |
| -6.25 | 0.0000401 | 0 | 0 |
| -6.00 | 0.0000501 | 0 | 0 |
| -5.75 | 0.0000619 | 0 | 0 |
| -5.50 | 0.0000737 | 0 | 0 |
| -5.25 | 0.0000876 | 0.0000574 | 0 |
| -5.00 | 0.000105 | 0.0000899 | 0 |
| -4.75 | 0.000129 | 0.000112 | 0 |
| -4.50 | 0.000158 | 0.000144 | 0 |
| -4.25 | 0.000195 | 0.000171 | 0 |
| -4.00 | 0.000245 | 0.0002 | 0.0000566 |
| -3.75 | 0.000318 | 0.000233 | 0.0000816 |
| -3.50 | 0.000439 | 0.000269 | 0.000105 |
| -3.25 | 0.000618 | 0.000318 | 0.000129 |
| -3.00 | 0.000833 | 0.000377 | 0.000157 |
| -2.75 | 0.00107 | 0.000451 | 0.000192 |
| -2.50 | 0.0015 | 0.000543 | 0.000234 |
| -2.25 | 0.00242 | 0.000651 | 0.000283 |
| -2.00 | 0.00405 | 0.000788 | 0.000346 |
| -1.75 | 0.00619 | 0.000972 | 0.000428 |
| -1.50 | 0.00822 | 0.00124 | 0.000547 |
| -1.25 | 0.00936 | 0.00168 | 0.00074 |
| -1.00 | 0.00949 | 0.00246 | 0.00105 |
| -0.75 | 0.0094 | 0.00398 | 0.00142 |
| -0.50 | 0.00977 | 0.00686 | 0.00184 |
| -0.25 | 0.0104 | 0.0118 | 0.00232 |
| +0.00 | 0.0108 | 0.0191 | 0.00293 |
| +0.25 | 0.0111 | 0.0274 | 0.00383 |
| +0.50 | 0.0117 | 0.0337 | 0.00526 |
| +0.75 | 0.0133 | 0.0357 | 0.00744 |
| +1.00 | 0.0154 | 0.0341 | 0.0104 |
| +1.25 | 0.0175 | 0.0308 | 0.014 |
| +1.50 | 0.0193 | 0.0267 | 0.0183 |
| +1.75 | 0.021 | 0.0227 | 0.0226 |
| +2.00 | 0.0227 | 0.0204 | 0.0251 |
| +2.25 | 0.0238 | 0.0201 | 0.024 |
| +2.50 | 0.0238 | 0.021 | 0.0201 |
| +2.75 | 0.0227 | 0.0218 | 0.0161 |
| +3.00 | 0.0217 | 0.0216 | 0.0137 |
| +3.25 | 0.0207 | 0.0204 | 0.0132 |
| +3.50 | 0.0197 | 0.0185 | 0.0144 |
| +3.75 | 0.0186 | 0.0165 | 0.0173 |
| +4.00 | 0.0174 | 0.0144 | 0.0213 |
| +4.25 | 0.0161 | 0.0122 | 0.025 |
| +4.50 | 0.0147 | 0.0105 | 0.0277 |
| +4.75 | 0.0135 | 0.00967 | 0.0307 |
| +5.00 | 0.0128 | 0.00925 | 0.0361 |
| +5.25 | 0.0126 | 0.00906 | 0.043 |
| +5.50 | 0.0125 | 0.0091 | 0.0469 |
| +5.75 | 0.0127 | 0.00924 | 0.0451 |
| +6.00 | 0.0129 | 0.00918 | 0.0398 |
| +6.25 | 0.0132 | 0.00886 | 0.0347 |
| +6.50 | 0.0136 | 0.00861 | 0.031 |
| +6.75 | 0.0139 | 0.00899 | 0.0295 |
| +7.00 | 0.014 | 0.0102 | 0.0293 |
| +7.25 | 0.0139 | 0.0115 | 0.0278 |
| +7.50 | 0.0138 | 0.0122 | 0.0244 |
| +7.75 | 0.0136 | 0.0122 | 0.0215 |
| +8.00 | 0.0134 | 0.012 | 0.0203 |
| +8.25 | 0.0131 | 0.0119 | 0.0198 |
| +8.50 | 0.0127 | 0.0111 | 0.0183 |
| +8.75 | 0.0123 | 0.00998 | 0.0151 |
| +9.00 | 0.0121 | 0.00925 | 0.0118 |
| +9.25 | 0.012 | 0.00936 | 0.00961 |
| +9.50 | 0.0119 | 0.00999 | 0.00874 |
| +9.75 | 0.0118 | 0.0104 | 0.00842 |
| +10.00 | 0.0116 | 0.0103 | 0.008 |
| +10.25 | 0.0115 | 0.01 | 0.00739 |
| +10.50 | 0.0116 | 0.00992 | 0.00682 |
| +10.75 | 0.012 | 0.0103 | 0.00644 |
| +11.00 | 0.0124 | 0.0112 | 0.00631 |
| +11.25 | 0.0125 | 0.012 | 0.0064 |
| +11.50 | 0.0126 | 0.0121 | 0.0065 |
| +11.75 | 0.0128 | 0.0115 | 0.00648 |
| +12.00 | 0.0131 | 0.0109 | 0.00663 |
| +12.25 | 0.0134 | 0.0106 | 0.00732 |
| +12.50 | 0.0135 | 0.0105 | 0.00829 |
| +12.75 | 0.0134 | 0.0107 | 0.0091 |
| +13.00 | 0.0133 | 0.0109 | 0.0096 |
| +13.25 | 0.0132 | 0.0104 | 0.00963 |
| +13.50 | 0.0129 | 0.00943 | 0.00921 |
| +13.75 | 0.0125 | 0.00867 | 0.00879 |
| +14.00 | 0.0122 | 0.00865 | 0.00857 |
| +14.25 | 0.0119 | 0.00918 | 0.00836 |
| +14.50 | 0.0117 | 0.00995 | 0.00807 |
| +14.75 | 0.0114 | 0.0109 | 0.00776 |
| +15.00 | 0.0111 | 0.0117 | 0.00751 |
| +15.25 | 0.0106 | 0.012 | 0.00747 |
| +15.50 | 0.0102 | 0.0118 | 0.00765 |
| +15.75 | 0.00982 | 0.0112 |  |
| +16.00 | 0.0097 | 0.0107 |  |
| +16.25 | 0.00974 | 0.0106 |  |
| +16.50 | 0.0098 | 0.0107 |  |
| +16.75 | 0.0097 | 0.0107 |  |
| +17.00 |  | 0.0105 |  |

#### Sn

The curves' zero, the half height of Na3LiSn2O6's, lies at 262.99 eV on the scale with the file's constant. The cross-sections are in Mb per atom.

| Energy (eV) | Na2Li3In2Cu3Ag2Sn4S2O12 (F1) | Na3LiSn2O6 | Li2SnO3 | SnO2 |
| --- | --- | --- | --- | --- |
| -7.45 | 0 | 0 | 0 | 0 |
| -7.20 | 0 | 0 | 0 | 0 |
| -6.95 | 0 | 0 | 0 | 0 |
| -6.70 | 0 | 0 | 0 | 0 |
| -6.45 | 0 | 0 | 0 | 0 |
| -6.20 | 0 | 0 | 0 | 0 |
| -5.95 | 0 | 0 | 0 | 0 |
| -5.70 | 0 | 0 | 0 | 0 |
| -5.45 | 0.0000653 | 0.0000724 | 0.0000593 | 0 |
| -5.20 | 0.0000947 | 0.0000855 | 0.0000864 | 0.000089 |
| -4.95 | 0.000135 | 0.000131 | 0.00012 | 0.00013 |
| -4.70 | 0.000194 | 0.000202 | 0.000177 | 0.000159 |
| -4.45 | 0.000271 | 0.000251 | 0.000234 | 0.000186 |
| -4.20 | 0.000379 | 0.000291 | 0.000307 | 0.000219 |
| -3.95 | 0.000527 | 0.000334 | 0.000403 | 0.000262 |
| -3.70 | 0.000696 | 0.000386 | 0.000553 | 0.00032 |
| -3.45 | 0.000845 | 0.000449 | 0.000731 | 0.000388 |
| -3.20 | 0.000996 | 0.000522 | 0.000851 | 0.000489 |
| -2.95 | 0.00125 | 0.000614 | 0.00088 | 0.000635 |
| -2.70 | 0.00162 | 0.000737 | 0.000905 | 0.000829 |
| -2.45 | 0.00204 | 0.000912 | 0.00105 | 0.00112 |
| -2.20 | 0.00246 | 0.00117 | 0.00139 | 0.00146 |
| -1.95 | 0.0029 | 0.00154 | 0.00199 | 0.0018 |
| -1.70 | 0.0034 | 0.00202 | 0.00286 | 0.0022 |
| -1.45 | 0.004 | 0.00263 | 0.00402 | 0.00279 |
| -1.20 | 0.00477 | 0.00352 | 0.00553 | 0.00376 |
| -0.95 | 0.00588 | 0.00509 | 0.00741 | 0.00538 |
| -0.70 | 0.00747 | 0.00816 | 0.00972 | 0.00788 |
| -0.45 | 0.0097 | 0.0142 | 0.0124 | 0.0115 |
| -0.20 | 0.0131 | 0.0238 | 0.0156 | 0.0164 |
| +0.05 | 0.0183 | 0.0332 | 0.0201 | 0.0227 |
| +0.30 | 0.0256 | 0.0383 | 0.0269 | 0.0304 |
| +0.55 | 0.0336 | 0.0428 | 0.0359 | 0.0373 |
| +0.80 | 0.0408 | 0.0527 | 0.0452 | 0.0387 |
| +1.05 | 0.0456 | 0.0602 | 0.0517 | 0.0326 |
| +1.30 | 0.0473 | 0.0543 | 0.0524 | 0.024 |
| +1.55 | 0.0471 | 0.0392 | 0.048 | 0.0196 |
| +1.80 | 0.0459 | 0.0272 | 0.0414 | 0.0221 |
| +2.05 | 0.0436 | 0.0221 | 0.035 | 0.0304 |
| +2.30 | 0.0404 | 0.0213 | 0.03 | 0.0422 |
| +2.55 | 0.0374 | 0.0223 | 0.0261 | 0.0532 |
| +2.80 | 0.035 | 0.0236 | 0.0225 | 0.0561 |
| +3.05 | 0.0326 | 0.0248 | 0.0195 | 0.047 |
| +3.30 | 0.03 | 0.025 | 0.0176 | 0.0331 |
| +3.55 | 0.0271 | 0.0243 | 0.017 | 0.0244 |
| +3.80 | 0.0246 | 0.0232 | 0.0173 | 0.0226 |
| +4.05 | 0.023 | 0.0219 | 0.0179 | 0.0239 |
| +4.30 | 0.022 | 0.0205 | 0.0185 | 0.0261 |
| +4.55 | 0.0211 | 0.0193 | 0.0192 | 0.0286 |
| +4.80 | 0.0199 | 0.0183 | 0.0196 | 0.0298 |
| +5.05 | 0.0182 | 0.0169 | 0.0201 | 0.0286 |
| +5.30 | 0.0167 | 0.0154 | 0.0209 | 0.0263 |
| +5.55 | 0.0155 | 0.0149 | 0.0212 | 0.0238 |
| +5.80 | 0.0148 | 0.0162 | 0.0203 | 0.0205 |
| +6.05 | 0.0145 | 0.0201 | 0.019 | 0.0169 |
| +6.30 | 0.0143 | 0.0269 | 0.0187 | 0.0144 |
| +6.55 | 0.0142 | 0.0339 | 0.0198 | 0.0132 |
| +6.80 | 0.0142 | 0.0352 | 0.0218 | 0.0126 |
| +7.05 | 0.0139 | 0.0289 | 0.0238 | 0.0117 |
| +7.30 | 0.0131 | 0.0202 | 0.0255 | 0.0105 |
| +7.55 | 0.012 | 0.0142 | 0.0266 | 0.00947 |
| +7.80 | 0.0108 | 0.0114 | 0.0259 | 0.00881 |
| +8.05 | 0.00988 | 0.0103 | 0.0224 | 0.00854 |
| +8.30 | 0.00923 | 0.00966 | 0.0174 | 0.00839 |
| +8.55 | 0.00881 | 0.0088 | 0.0132 | 0.00809 |
| +8.80 | 0.0085 | 0.00746 | 0.0105 | 0.00785 |
| +9.05 | 0.00821 | 0.00593 | 0.00912 | 0.00808 |
| +9.30 | 0.00793 | 0.00467 | 0.00831 | 0.00864 |
| +9.55 | 0.0077 | 0.00389 | 0.00771 | 0.00889 |
| +9.80 | 0.00746 | 0.00345 | 0.00723 | 0.00844 |
| +10.05 | 0.00709 | 0.00317 | 0.00684 | 0.00768 |
| +10.30 | 0.00663 | 0.00301 | 0.00639 | 0.0073 |
| +10.55 | 0.00623 | 0.00296 | 0.00572 | 0.00747 |
| +10.80 | 0.00601 | 0.00292 | 0.00491 | 0.0076 |
| +11.05 | 0.00595 | 0.00286 | 0.00426 | 0.00719 |
| +11.30 | 0.00594 | 0.00282 | 0.00387 | 0.00663 |
| +11.55 | 0.00591 | 0.00289 | 0.00366 | 0.00656 |
| +11.80 | 0.00587 | 0.00315 | 0.00359 | 0.00708 |
| +12.05 | 0.00584 | 0.00346 | 0.00359 | 0.00771 |
| +12.30 | 0.00583 | 0.00368 | 0.00365 | 0.008 |
| +12.55 | 0.00584 | 0.00379 | 0.00372 | 0.00812 |
| +12.80 | 0.00581 | 0.00387 | 0.00377 | 0.00863 |
| +13.05 | 0.00574 | 0.00411 | 0.00388 | 0.00949 |
| +13.30 | 0.0057 | 0.00455 | 0.00415 | 0.0102 |
| +13.55 | 0.00572 | 0.00511 | 0.00452 | 0.0106 |
| +13.80 | 0.00584 | 0.00568 | 0.00486 | 0.0103 |
| +14.05 | 0.00603 | 0.00617 | 0.00503 | 0.00957 |
| +14.30 | 0.00622 | 0.00668 | 0.00508 | 0.0092 |
| +14.55 | 0.0064 | 0.00741 | 0.00528 |  |
| +14.80 | 0.00661 | 0.00824 | 0.00572 |  |
| +15.05 | 0.00683 | 0.00885 | 0.00618 |  |

| Element | Phase | Reference | Up to five most prominent maxima, in eV (height in Mb) | Misfit to the reference (%) | Shift that aligns them (eV) |
| --- | --- | --- | --- | --- | --- |
| Li | Na2Li3In2Cu3Ag2Sn4S2O12 (F1) | Na3LiSn2O6 | -0.4 (7.38), +3.5 (7.14), +5.9 (5.45) | 50.2 | shapes differ |
| Li | Na3LiSn2O6 | Na3LiSn2O6 | +1.1 (14.9), +3.1 (11.6), +6.0 (8.21) | the reference |  |
| Li | Li2SnO3 | Na3LiSn2O6 | +1.1 (12), +3.9 (10.7), +6.8 (7.25) | 17.2 | shapes differ |
| O | Na2Li3In2Cu3Ag2Sn4S2O12 (F1) | Na3LiSn2O6 | +0.8 (0.967), +5.0 (0.947), +13.9 (0.407) | 19.3 | shapes differ |
| O | Na3LiSn2O6 | Na3LiSn2O6 | +0.5 (0.934), +5.3 (1.35), +9.1 (0.43), +12.5 (0.436) | the reference |  |
| O | Li2SnO3 | Na3LiSn2O6 | +0.7 (0.839), +4.5 (1.34), +6.9 (1.36), +10.6 (0.571) | 22.7 | shapes differ |
| O | SnO2 | Na3LiSn2O6 | +1.0 (1.26), +7.2 (1.46) | 32.9 | shapes differ |
| O | In2O3 | Na3LiSn2O6 | +1.3 (1.28), +5.5 (0.789) | 40.0 | shapes differ |
| Na | Na2Li3In2Cu3Ag2Sn4S2O12 (F1) | Na3LiSn2O6 | +2.3 (0.242), +5.7 (0.234), +10.3 (0.177) | 34.4 | shapes differ |
| Na | Na3LiSn2O6 | Na3LiSn2O6 | +0.5 (0.266), +3.3 (0.201), +7.1 (0.346), +9.7 (0.285) | the reference |  |
| S | Na2Li3In2Cu3Ag2Sn4S2O12 (F1) | InCuS2 | -0.2 (0.131), +5.7 (0.153), +12.7 (0.104) | 21.0 | shapes differ |
| S | InCuS2 | InCuS2 | +0.6 (0.203), +4.3 (0.165), +6.7 (0.144), +14.1 (0.123) | the reference |  |
| Cu | Na2Li3In2Cu3Ag2Sn4S2O12 (F1) | InCuS2 | +2.3 (0.0319), +10.7 (0.0459) | 28.4 | shapes differ |
| Cu | InCuS2 | InCuS2 | +1.3 (0.0543), +5.6 (0.0413), +8.9 (0.0415), +12.4 (0.0414) | the reference |  |
| Cu | Cu | InCuS2 | -2.1 (0.0199), +2.0 (0.0214), +10.2 (0.0489), +13.2 (0.038) | 38.5 | shapes differ |
| Ag | Na2Li3In2Cu3Ag2Sn4S2O12 (F1) | Ag | -5.8 (0.00927), +1.8 (0.0106), +7.0 (0.01), +11.7 (0.00949) | 25.9 | shapes differ |
| Ag | Ag | Ag | -5.5 (0.00581), +4.7 (0.013), +7.1 (0.0101), +11.0 (0.0135) | the reference |  |
| In | Na2Li3In2Cu3Ag2Sn4S2O12 (F1) | InCuS2 | +2.3 (0.024), +6.9 (0.014), +12.5 (0.0135) | 34.7 | shapes differ |
| In | InCuS2 | InCuS2 | +0.8 (0.0357), +2.8 (0.0218), +7.6 (0.0123), +11.4 (0.0122), +15.2 (0.012) | the reference |  |
| In | In2O3 | InCuS2 | +2.0 (0.0252), +5.5 (0.047), +13.1 (0.00969) | 45.5 | shapes differ |
| Sn | Na2Li3In2Cu3Ag2Sn4S2O12 (F1) | Na3LiSn2O6 | +1.3 (0.0474) | 30.4 | shapes differ |
| Sn | Na3LiSn2O6 | Na3LiSn2O6 | +1.1 (0.0602), +3.2 (0.025), +6.7 (0.0357) | the reference |  |
| Sn | Li2SnO3 | Na3LiSn2O6 | +1.2 (0.0529), +5.5 (0.0213), +7.6 (0.0267) | 21.2 | shapes differ |
| Sn | SnO2 | Na3LiSn2O6 | +0.7 (0.0391), +2.8 (0.0565), +4.8 (0.0298) | 48.7 | shapes differ |

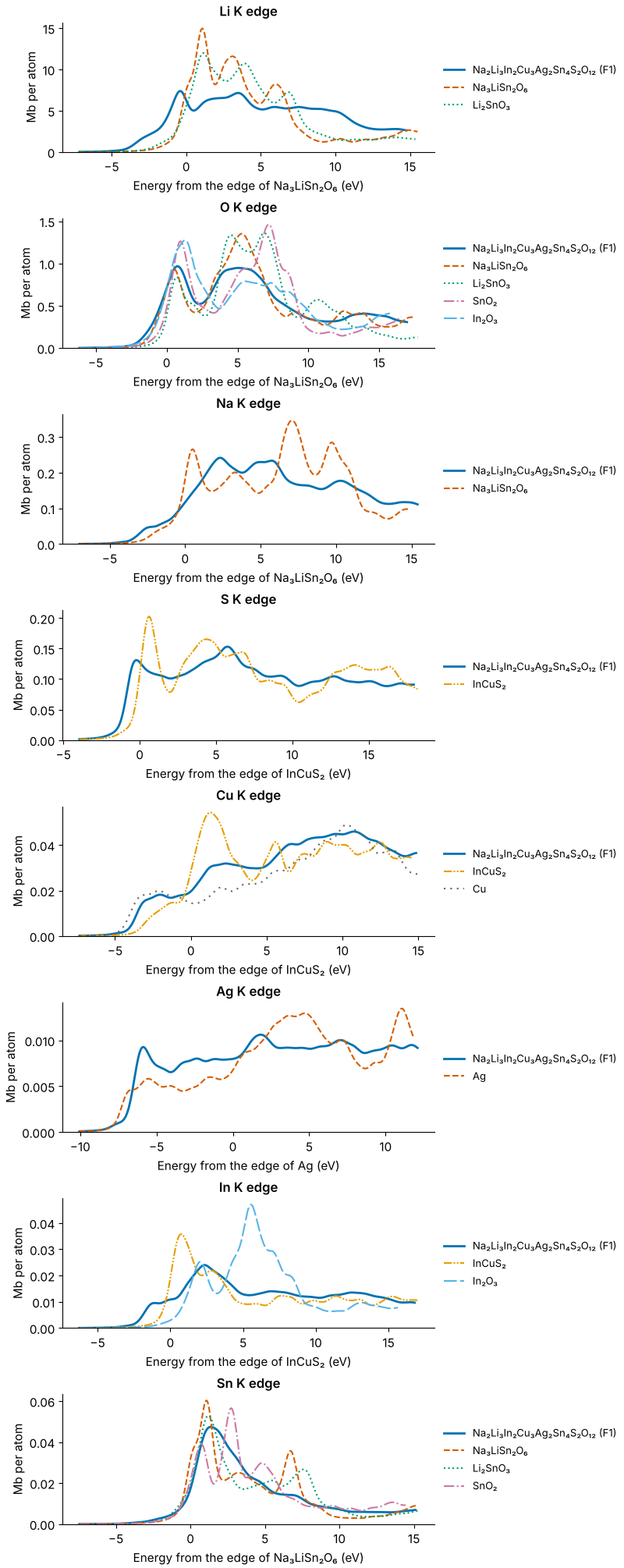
The K edges of a powder of Na2Li3In2Cu3Ag2Sn4S2O12 (F1) and of its competing phases, with a whole core hole, in r²SCAN. Lines are broadened by a Gaussian of 0.7 eV and a Lorentzian of 0.4 eV. The hole's lifetime isn't included, and would blur a heavy element's edge much more.

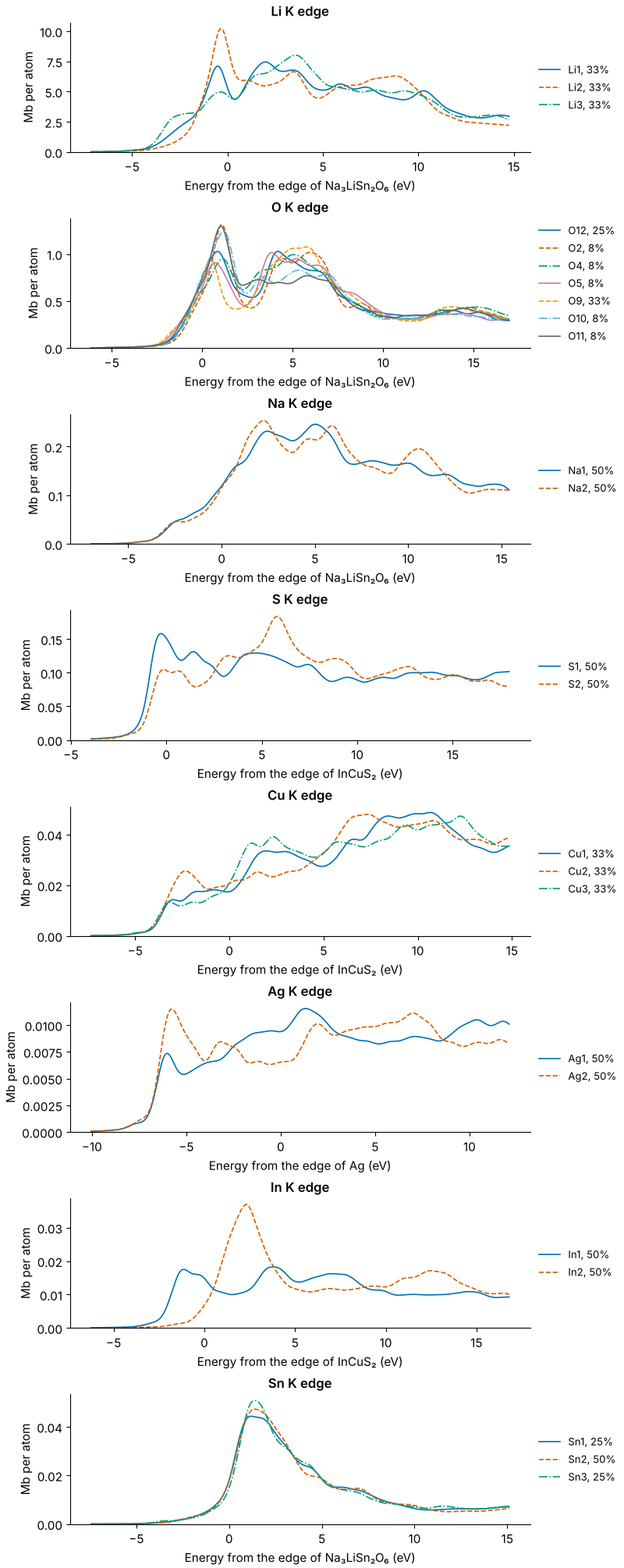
The K edges of single sites of Na2Li3In2Cu3Ag2Sn4S2O12 (F1-1), each with the share of the element's atoms that it stands for.

### Wall times

Each is the whole time from the start to the converged result. Like runs can differ several times over from one machine to another.

```
VASP, r²SCAN, ground state, a hole in Li1's 1s and its K edge, Na2Li3In2Cu3Ag2Sn4S2O12 (F1-1), 60 atoms, 450 eV, 3×3×3 k-points, then 656 bands on 3×3×3: 17.0 min on 16 virtual CPU cores (AMD EPYC)
VASP, r²SCAN, ground state, a hole in Li2's 1s and its K edge, Na2Li3In2Cu3Ag2Sn4S2O12 (F1-1), 60 atoms, 450 eV, 3×3×3 k-points, then 656 bands on 3×3×3: 17.3 min on 16 virtual CPU cores (AMD EPYC)
VASP, r²SCAN, ground state, a hole in Li3's 1s and its K edge, Na2Li3In2Cu3Ag2Sn4S2O12 (F1-1), 60 atoms, 450 eV, 3×3×3 k-points, then 656 bands on 3×3×3: 18.9 min on 16 virtual CPU cores (AMD EPYC)
VASP, r²SCAN, ground state, a hole in O2's 1s and its K edge, Na2Li3In2Cu3Ag2Sn4S2O12 (F1-1), 60 atoms, 450 eV, 3×3×3 k-points, then 656 bands on 3×3×3: 15.4 min on 16 virtual CPU cores (AMD EPYC)
VASP, r²SCAN, ground state, a hole in O4's 1s and its K edge, Na2Li3In2Cu3Ag2Sn4S2O12 (F1-1), 60 atoms, 450 eV, 3×3×3 k-points, then 656 bands on 3×3×3: 14.7 min on 16 virtual CPU cores (AMD EPYC)
VASP, r²SCAN, ground state, a hole in O5's 1s and its K edge, Na2Li3In2Cu3Ag2Sn4S2O12 (F1-1), 60 atoms, 450 eV, 3×3×3 k-points, then 656 bands on 3×3×3: 19.7 min on 16 virtual CPU cores (AMD EPYC)
VASP, r²SCAN, ground state, a hole in O9's 1s and its K edge, Na2Li3In2Cu3Ag2Sn4S2O12 (F1-1), 60 atoms, 450 eV, 3×3×3 k-points, then 656 bands on 3×3×3: 18.2 min on 16 virtual CPU cores (AMD EPYC)
VASP, r²SCAN, ground state, a hole in O10's 1s and its K edge, Na2Li3In2Cu3Ag2Sn4S2O12 (F1-1), 60 atoms, 450 eV, 3×3×3 k-points, then 656 bands on 3×3×3: 20.4 min on 16 virtual CPU cores (AMD EPYC)
VASP, r²SCAN, ground state, a hole in O11's 1s and its K edge, Na2Li3In2Cu3Ag2Sn4S2O12 (F1-1), 60 atoms, 450 eV, 3×3×3 k-points, then 656 bands on 3×3×3: 16.7 min on 16 virtual CPU cores (AMD EPYC)
VASP, r²SCAN, ground state, a hole in O12's 1s and its K edge, Na2Li3In2Cu3Ag2Sn4S2O12 (F1-1), 60 atoms, 450 eV, 3×3×3 k-points, then 656 bands on 3×3×3: 18.4 min on 16 virtual CPU cores (AMD EPYC)
VASP, r²SCAN, ground state, a hole in Na1's 1s and its K edge, Na2Li3In2Cu3Ag2Sn4S2O12 (F1-1), 60 atoms, 450 eV, 3×3×3 k-points, then 656 bands on 3×3×3: 21.2 min on 16 virtual CPU cores (AMD EPYC)
VASP, r²SCAN, ground state, a hole in Na2's 1s and its K edge, Na2Li3In2Cu3Ag2Sn4S2O12 (F1-1), 60 atoms, 450 eV, 3×3×3 k-points, then 656 bands on 3×3×3: 28.0 min on 16 virtual CPU cores (AMD EPYC)
VASP, r²SCAN, ground state, a hole in S1's 1s and its K edge, Na2Li3In2Cu3Ag2Sn4S2O12 (F1-1), 60 atoms, 450 eV, 3×3×3 k-points, then 656 bands on 3×3×3: 14.3 min on 16 virtual CPU cores (AMD EPYC)
VASP, r²SCAN, ground state, a hole in S2's 1s and its K edge, Na2Li3In2Cu3Ag2Sn4S2O12 (F1-1), 60 atoms, 450 eV, 3×3×3 k-points, then 656 bands on 3×3×3: 26.4 min on 16 virtual CPU cores (AMD EPYC)
VASP, r²SCAN, ground state, a hole in Cu1's 1s and its K edge, Na2Li3In2Cu3Ag2Sn4S2O12 (F1-1), 60 atoms, 450 eV, 3×3×3 k-points, then 656 bands on 3×3×3: 20.6 min on 16 virtual CPU cores (AMD EPYC)
VASP, r²SCAN, ground state, a hole in Cu2's 1s and its K edge, Na2Li3In2Cu3Ag2Sn4S2O12 (F1-1), 60 atoms, 450 eV, 3×3×3 k-points, then 656 bands on 3×3×3: 16.9 min on 16 virtual CPU cores (AMD EPYC)
VASP, r²SCAN, ground state, a hole in Cu3's 1s and its K edge, Na2Li3In2Cu3Ag2Sn4S2O12 (F1-1), 60 atoms, 450 eV, 3×3×3 k-points, then 656 bands on 3×3×3: 16.8 min on 16 virtual CPU cores (AMD EPYC)
VASP, r²SCAN, ground state, a hole in Ag1's 1s and its K edge, Na2Li3In2Cu3Ag2Sn4S2O12 (F1-1), 60 atoms, 450 eV, 3×3×3 k-points, then 656 bands on 3×3×3: 18.7 min on 16 virtual CPU cores (AMD EPYC)
VASP, r²SCAN, ground state, a hole in Ag2's 1s and its K edge, Na2Li3In2Cu3Ag2Sn4S2O12 (F1-1), 60 atoms, 450 eV, 3×3×3 k-points, then 656 bands on 3×3×3: 21.8 min on 16 virtual CPU cores (AMD EPYC)
VASP, r²SCAN, ground state, a hole in In1's 1s and its K edge, Na2Li3In2Cu3Ag2Sn4S2O12 (F1-1), 60 atoms, 450 eV, 3×3×3 k-points, then 656 bands on 3×3×3: 43.2 min on 16 virtual CPU cores (AMD EPYC)
VASP, r²SCAN, ground state, a hole in In2's 1s and its K edge, Na2Li3In2Cu3Ag2Sn4S2O12 (F1-1), 60 atoms, 450 eV, 3×3×3 k-points, then 656 bands on 3×3×3: 30.0 min on 16 virtual CPU cores (AMD EPYC)
VASP, r²SCAN, ground state, a hole in Sn1's 1s and its K edge, Na2Li3In2Cu3Ag2Sn4S2O12 (F1-1), 60 atoms, 450 eV, 3×3×3 k-points, then 656 bands on 3×3×3: 33.1 min on 16 virtual CPU cores (AMD EPYC)
VASP, r²SCAN, ground state, a hole in Sn2's 1s and its K edge, Na2Li3In2Cu3Ag2Sn4S2O12 (F1-1), 60 atoms, 450 eV, 3×3×3 k-points, then 656 bands on 3×3×3: 18.6 min on 16 virtual CPU cores (AMD EPYC)
VASP, r²SCAN, ground state, a hole in Sn3's 1s and its K edge, Na2Li3In2Cu3Ag2Sn4S2O12 (F1-1), 60 atoms, 450 eV, 3×3×3 k-points, then 656 bands on 3×3×3: 21.6 min on 16 virtual CPU cores (AMD EPYC)
VASP, r²SCAN, ground state, a hole in Li1's 1s and its K edge, Na3LiSn2O6, 48 atoms, 450 eV, 3×3×2 k-points, then 416 bands on 4×4×3: 13.2 min on 16 virtual CPU cores (Intel(R) Xeon(R) Processor)
VASP, r²SCAN, ground state, a hole in O1's 1s and its K edge, Na3LiSn2O6, 48 atoms, 450 eV, 3×3×2 k-points, then 416 bands on 4×4×3: 6.0 min on 16 virtual CPU cores (AMD EPYC)
VASP, r²SCAN, ground state, a hole in Na2's 1s and its K edge, Na3LiSn2O6, 48 atoms, 450 eV, 3×3×2 k-points, then 416 bands on 4×4×3: 10.1 min on 16 virtual CPU cores (AMD EPYC)
VASP, r²SCAN, ground state, a hole in Sn1's 1s and its K edge, Na3LiSn2O6, 48 atoms, 450 eV, 3×3×2 k-points, then 416 bands on 4×4×3: 8.8 min on 16 virtual CPU cores (AMD EPYC)
VASP, r²SCAN, ground state, a hole in Li1's 1s and its K edge, Li2SnO3, 60 atoms, 450 eV, 2×3×3 k-points, then 448 bands on 3×4×4: 7.6 min on 16 virtual CPU cores (AMD EPYC)
VASP, r²SCAN, ground state, a hole in Li2's 1s and its K edge, Li2SnO3, 60 atoms, 450 eV, 2×3×3 k-points, then 448 bands on 3×4×4: 6.1 min on 16 virtual CPU cores (AMD EPYC)
VASP, r²SCAN, ground state, a hole in O1's 1s and its K edge, Li2SnO3, 60 atoms, 450 eV, 2×3×3 k-points, then 448 bands on 3×4×4: 10.4 min on 16 virtual CPU cores (AMD EPYC)
VASP, r²SCAN, ground state, a hole in Sn1's 1s and its K edge, Li2SnO3, 60 atoms, 450 eV, 2×3×3 k-points, then 464 bands on 3×4×4: 11.7 min on 16 virtual CPU cores (AMD EPYC)
VASP, r²SCAN, ground state, a hole in O1's 1s and its K edge, SnO2, 48 atoms, 450 eV, 3×3×3 k-points, then 464 bands on 4×4×4: 14.3 min on 16 virtual CPU cores (Intel(R) Xeon(R) Processor @ 2.80GHz)
VASP, r²SCAN, ground state, a hole in Sn1's 1s and its K edge, SnO2, 48 atoms, 450 eV, 3×3×3 k-points, then 464 bands on 4×4×4: 14.5 min on 16 virtual CPU cores (AMD EPYC)
VASP, r²SCAN, ground state, a hole in S1's 1s and its K edge, InCuS2, 40 atoms, 450 eV, 3×3×3 k-points, then 608 bands on 3×3×3: 18.3 min on 16 virtual CPU cores (AMD EPYC)
VASP, r²SCAN, ground state, a hole in Cu1's 1s and its K edge, InCuS2, 40 atoms, 450 eV, 3×3×3 k-points, then 608 bands on 3×3×3: 7.8 min on 16 virtual CPU cores (AMD EPYC)
VASP, r²SCAN, ground state, a hole in In1's 1s and its K edge, InCuS2, 40 atoms, 450 eV, 3×3×3 k-points, then 608 bands on 3×3×3: 7.1 min on 16 virtual CPU cores (AMD EPYC)
VASP, r²SCAN, ground state, a hole in O1's 1s and its K edge, In2O3, 40 atoms, 450 eV, 3×3×3 k-points, then 400 bands on 4×4×4: 6.8 min on 16 virtual CPU cores (AMD EPYC)
VASP, r²SCAN, ground state, a hole in In2's 1s and its K edge, In2O3, 40 atoms, 450 eV, 3×3×3 k-points, then 400 bands on 4×4×4: 5.1 min on 16 virtual CPU cores (AMD EPYC)
VASP, r²SCAN, ground state, a hole in Cu1's 1s and its K edge, Cu, 27 atoms, 450 eV, 5×5×5 k-points, then 336 bands on 6×6×6: 11.3 min on 16 virtual CPU cores (AMD EPYC)
VASP, r²SCAN, ground state, a hole in Ag1's 1s and its K edge, Ag, 27 atoms, 450 eV, 5×5×5 k-points, then 416 bands on 5×5×5: 14.7 min on 16 virtual CPU cores (AMD EPYC)
```

Further known sources of error: the limited number of empty bands.

## Surface energies, cleavage and equilibrium shape of Na₂Li₃In₂Cu₃Ag₂Sn₄S₂O₁₂, polymorph F1

### Set-up

The slabs are cut from polymorph F1, in its state F1-1, as DFT relaxed it. Miller indices refer to the conventional P1 cell with a = 5.366, b = 8.980 and c = 9.381 Å, α = 110.6°, β = 90.2° and γ = 91.8°.

A face's energy γ is what it costs to make a unit of its area, found from a slab with two faces: γ = (E_slab − N e_crystal)/2A, where the slab has N atoms and A is the area of one side. It sets which faces a crystal shows, where it cleaves, and how much small particles or thin films pay for their surface.

The many faces and cuts are ranked first in PET-MAD, an open machine-learned potential trained on r²SCAN, with the D3 dispersion correction added. The faces tried are the lattice's densest planes and those whose planes of atoms lie furthest apart. Each is cut between every two planes of atoms, through a plane whose atoms can be shared between the two sides, and along the path that breaks the weakest bonds, which needn't be flat. Every slab has the crystal's own composition. The lowest cuts are relaxed with their middle held, first in their own symmetry and then after a random shake of 0.1 Å.

### The ranking in PET-MAD

| Face | Spacing of lattice planes (Å) | Widest empty space between planes of atoms (Å) | Faces of its kind, with their opposites |
| --- | --- | --- | --- |
| (001) | 8.78 | 0.85 | 2 |
| (010) | 8.40 | 1.39 | 2 |
| (0 1 −1) | 7.54 | 1.20 | 2 |
| (100) | 5.36 | 0.75 | 2 |
| (011) | 5.22 | 0.60 | 2 |
| (0 1 −2) | 4.62 | 0.91 | 2 |
| (1 0 −1) | 4.61 | 0.69 | 2 |
| (1 −1 0) | 4.59 | 0.73 | 2 |
| (101) | 4.54 | 0.53 | 2 |
| (110) | 4.45 | 0.64 | 2 |

For the cuts that were relaxed the program returned the following, with energies in J/m². Each relaxation has at most 90 steps, and a shake is kept only if it gains over 0.02 J/m² and 4%. A result is rejected if an atom moves over 3 Å, atoms come too close, the slab swells by 2.4 Å or its surface energy falls below −0.03 J/m², which may also drop a real reconstruction. Broken bonds are counted for one surface cell, whose area is given. A bond's cutoff is put in the widest gap among that pair's distances in the crystal, between 1.15 and 1.4 times the shortest, which gives 3.29 Å for Ag–In, 2.96 Å for Ag–O, 3.31 Å for Cu–In, 2.50 Å for Cu–O, 2.64 Å for In–O, 2.41 Å for Li–O, 3.08 Å for Na–O, 3.30 Å for Ag–S, 2.91 Å for Cu–S, 3.13 Å for In–S, 3.30 Å for Li–S, 3.64 Å for Na–S and 2.57 Å for Sn–O.

| Face | Atoms | Area (Å²) | Like sides | Broken bonds | Largest move (Å) | As cut | Relaxed | Shaken |
| --- | --- | --- | --- | --- | --- | --- | --- | --- |
| (010) | 120 | 100.7 | no | 3 Na–O, 3 Na–S, 4 Ag–O, 2 Cu–O, 2 Li–S, 2 In–S | 1.13 | 1.036 | 0.725 | 0.724 |
| (010) | 120 | 100.7 | no | 3 Na–O, 3 Na–S, 4 Ag–O, 2 Cu–O, 2 Li–S, 2 In–S | 1.14 | 1.058 | 0.743 | 0.743 |
| (010) | 60 | 50.3 | no | 3 Na–S, 1 In–O, 2 Cu–O | 0.49 | 1.013 | 0.768 | 0.768 |
| (010) | 60 | 50.3 | no | 2 Ag–O, 1 Cu–O, 3 Na–S, 1 Li–S, 1 In–S | 0.80 | 1.052 | 0.792 | 0.791 |
| (0 1 −1) | 120 | 112.1 | no | 3 Na–O, 7 Na–S, 4 Sn–O, 4 Li–O | 2.88 | 1.058 | 0.811 | 0.811 |
| (0 1 −1) | 120 | 112.1 | no | 3 Na–O, 7 Na–S, 4 Sn–O, 4 Li–O | 2.90 | 1.083 | 0.829 | 0.829 |
| (010) | 60 | 50.3 | no | 4 Na–S, 1 Ag–S, 1 Cu–S, 1 Li–S, 3 Ag–In, 1 Cu–In, 1 In–S | 2.22 | 1.204 | 0.861 (cut to 40 steps, as more were rejected) | rejected |
| (0 1 −1) | 60 | 56.1 | no | 2 Sn–O, 2 Li–O, 4 Na–S, 1 Li–S, 1 Ag–O | 0.93 | 1.138 | 0.901 | 0.901 |
| (010) | 60 | 50.3 | no | 3 Na–S, 1 Ag–S, 1 Cu–S, 1 Li–S, 1 Ag–In, 1 In–S, 1 Cu–In | 2.28 | 1.435 | 0.965 | 0.965 |
| (110) | 180 | 190.0 | no | 3 Ag–In, 3 Cu–In, 1 In–O, 1 In–S, 2 Cu–O, 4 Li–O, 8 Sn–O, 4 Na–S, 2 Li–S | 3.00 | 1.363 | 0.985 | 0.985 |
| (110) | 90 | 95.0 | no | 2 Ag–In, 1 Cu–In, 1 In–S, 1 Cu–O, 2 Li–O, 4 Sn–O, 2 Na–S, 1 Li–S | 2.94 | 1.373 | 1.002 | 1.002 |
| (110) | 90 | 95.0 | no | 1 Cu–O, 2 Cu–In, 2 Li–O, 4 Sn–O, 1 In–O, 2 Na–S, 1 Li–S, 1 Ag–In | 2.25 | 1.355 | 1.023 (cut to 40 steps, as more were rejected) | rejected |
| (011) | 60 | 81.0 | no | 1 Ag–S, 2 Li–O, 4 Sn–O, 2 Ag–O, 4 Na–O, 1 Cu–O, 1 In–S, 1 Li–S | 1.82 | 1.612 | 1.057 | 1.057 |
| (001) | 120 | 96.3 | no | 5 Na–S, 3 Na–O, 4 Sn–O, 2 In–O, 2 Li–O | 1.43 | 1.415 | 1.070 | 1.070 |
| (110) | 180 | 190.0 | no | 1 Cu–O, 3 Cu–In, 1 Cu–S, 4 Li–O, 8 Sn–O, 2 In–O, 4 Na–S, 2 Li–S, 2 Ag–In | 2.21 | 1.392 | 1.075 (cut to 40 steps, as more were rejected) | rejected |
| (001) | 60 | 48.2 | no | 2 Na–S, 1 Na–O, 2 Sn–O, 1 In–O, 1 Li–O | 0.73 | 1.397 | 1.083 | 1.083 |
| (001) | 120 | 96.3 | no | 5 Na–S, 3 Na–O, 4 Sn–O, 2 In–O, 2 Li–O | 1.47 | 1.441 | 1.090 | 1.090 |
| (011) | 60 | 81.0 | no | 1 Li–O, 2 Sn–O, 5 Na–O, 2 In–O, 1 Ag–S, 1 Cu–S, 1 Li–S, 2 Cu–In | 1.07 | 1.516 | 1.092 | 1.092 |
| (100) | 60 | 78.8 | no | 4 Sn–O, 2 Li–O, 2 Ag–S, 1 Ag–In, 2 Na–S, 1 Cu–In | 1.43 | 1.346 | 1.110 | 1.110 |
| (001) | 60 | 48.2 | no | 1 Li–O, 2 Sn–O, 2 Na–S, 1 In–O | 0.58 | 1.324 | 1.117 | 1.117 |
| (0 1 −2) | 60 | 91.6 | no | 2 Na–O, 5 Na–S, 3 Li–O, 4 Sn–O, 1 In–O | 0.96 | 1.321 | 1.135 | 1.135 |
| (011) | 60 | 81.0 | no | 2 Na–S, 1 In–S, 1 Li–O, 4 Sn–O, 2 Cu–O, 1 Ag–O | 1.53 | 1.580 | 1.139 | 1.139 |
| (110) | 90 | 95.0 | no | 5 Na–S, 2 Na–O, 1 Cu–S, 1 Li–O, 4 Sn–O, 1 In–O, 2 Ag–In, 1 In–S | 1.48 | 1.743 | 1.141 | 1.141 |
| (1 0 −1) | 60 | 91.8 | no | 2 Na–O, 3 Na–S, 4 Sn–O, 1 In–O, 3 Li–O, 2 Ag–S, 1 Ag–In, 1 Cu–In | 2.89 | 1.618 | 1.170 | 1.167 |
| (1 0 −1) | 60 | 91.8 | no | 4 Sn–O, 3 Li–O, 1 Cu–S, 2 Na–O, 3 Na–S, 1 In–O, 2 Ag–S, 1 Ag–In | 2.41 | 1.617 | 1.179 | 1.179 |
| (1 −1 0) | 120 | 184.1 | no | 1 Cu–O, 3 Cu–In, 1 Cu–S, 4 Li–O, 2 Na–O, 6 Na–S, 4 Ag–O, 12 Sn–O, 2 In–S, 2 Ag–In | 2.90 | 1.975 | 1.181 | 1.181 |
| (100) | 120 | 157.7 | no | 1 Cu–In, 1 Cu–S, 1 Cu–O, 8 Sn–O, 4 Li–O, 4 Ag–S, 2 Ag–In, 4 Na–S | 1.42 | 1.482 | 1.188 | 1.188 |
| (0 1 −2) | 60 | 91.6 | no | 3 Li–O, 4 Sn–O, 1 Na–O, 3 Na–S, 1 Ag–S, 1 In–O, 1 In–S | 1.37 | 1.503 | 1.200 | 1.199 |
| (011) | 120 | 162.0 | no | 6 Sn–O, 3 In–O, 9 Na–O, 2 Li–O, 2 Ag–S, 2 Cu–S, 2 Li–S, 4 Cu–In | 1.14 | 1.616 | 1.210 | 1.210 |
| (101) | 60 | 93.0 | no | 4 Sn–O, 3 Li–O, 1 Na–O, 3 Na–S, 1 Ag–S, 1 In–O, 2 Cu–S, 1 Ag–In | 1.98 | 1.568 | 1.222 | 1.222 |
| (1 −1 0) | 60 | 92.1 | no | 2 Li–O, 1 Na–O, 3 Na–S, 2 Ag–O, 6 Sn–O, 1 In–S, 1 Cu–In, 1 Cu–S, 1 Ag–In | 1.60 | 1.924 | 1.226 | 1.226 |
| (101) | 60 | 93.0 | no | 1 Cu–S, 4 Sn–O, 3 Li–O, 1 Ag–O, 1 Ag–S, 1 Ag–In, 1 In–O, 1 In–S, 3 Na–S | 2.41 | 1.684 | 1.230 (cut to 40 steps, as more were rejected) | rejected |
| (0 1 −2) | 120 | 183.2 | no | 5 Na–O, 5 Na–S, 2 Ag–In, 6 Cu–In, 2 In–O, 6 Li–O, 8 Sn–O | 1.27 | 1.596 | 1.231 | 1.231 |
| (0 1 −2) | 60 | 91.6 | no | 6 Na–S, 1 Li–S, 3 Li–O, 4 Sn–O, 1 Ag–O, 1 In–O | 0.69 | 1.441 | 1.243 | 1.243 |
| (1 0 −1) | 60 | 91.8 | no | 3 Li–O, 4 Sn–O, 1 Na–O, 1 Cu–S, 3 Na–S, 1 Ag–In, 1 Ag–S, 1 In–O | 0.65 | 1.505 | 1.247 | 1.247 |
| (1 0 −1) | 60 | 91.8 | no | 1 In–O, 1 In–S, 4 Sn–O, 3 Li–O, 1 Cu–S, 3 Na–S, 1 Ag–In, 1 Ag–S | 1.52 | 1.620 | 1.248 | 1.248 |
| (0 1 −2) | 60 | 91.6 | no | 3 Na–O, 2 Na–S, 1 Ag–In, 3 Cu–In, 1 In–O, 3 Li–O, 4 Sn–O | 1.28 | 1.566 | 1.249 | 1.249 |
| (100) | 60 | 78.8 | no | 4 Sn–O, 1 Li–O, 2 Na–O, 1 Cu–In, 1 Cu–S, 1 In–O, 2 Na–S, 1 Ag–In | 1.01 | 1.735 | 1.250 | 1.250 |
| (100) | 60 | 78.8 | no | 4 Sn–O, 3 Li–O, 1 Cu–S, 2 Ag–S, 1 Ag–In, 2 Na–S | 1.25 | 1.594 | 1.257 | 1.257 |
| (100) | 120 | 157.7 | no | 8 Sn–O, 6 Li–O, 2 Cu–S, 4 Ag–S, 2 Ag–In, 4 Na–S | 1.24 | 1.594 | 1.257 | 1.257 |
| (1 0 −1) | 120 | 183.5 | no | 8 Sn–O, 3 In–O, 1 Na–O, 6 Li–O, 2 Cu–S, 6 Na–S, 2 Ag–In, 2 Ag–S | 2.02 | 1.635 | 1.265 | 1.265 |
| (101) | 120 | 186.0 | no | 5 Na–S, 1 Ag–S, 3 Cu–S, 1 Li–S, 8 Sn–O, 6 Li–O, 2 Ag–O, 2 Ag–In, 2 In–O, 2 In–S | 2.95 | 1.705 | 1.265 | 1.265 |
| (1 −1 0) | 60 | 92.1 | no | 3 Li–O, 4 Sn–O, 2 In–O, 2 Na–S, 2 Ag–S, 1 Ag–In, 1 Cu–In | 1.74 | 1.617 | 1.274 | 1.274 |
| (011) | 60 | 81.0 | no | 5 Na–S, 1 Ag–S, 1 In–S, 1 Ag–In, 1 Li–O, 2 Sn–O, 1 Cu–In, 1 In–O, 1 Cu–S, 1 Li–S | 2.82 | 1.655 | 1.285 (cut to 40 steps, as more were rejected) | rejected |
| (101) | 60 | 93.0 | no | 2 Li–O, 6 Sn–O, 1 Ag–O, 1 Ag–S, 1 Ag–In, 1 Cu–In, 1 In–S, 3 Na–S | 2.33 | 1.706 | 1.332 | 1.332 |
| (101) | 60 | 93.0 | no | 2 Ag–In, 1 Cu–In, 1 In–S, 3 Na–S, 2 Na–O, 8 Sn–O | 2.03 | 1.782 | 1.351 | 1.351 |
| (1 −1 0) | 60 | 92.1 | no | 4 Sn–O, 1 In–O, 1 Ag–S, 2 Ag–In, 2 Li–O, 1 Na–O, 3 Na–S, 1 In–S, 1 Cu–In, 1 Cu–S | 2.93 | 1.967 | 1.566 (cut to 40 steps, as more were rejected) | 1.367 |
| (1 −1 0) | 60 | 92.1 | no | 1 Cu–O, 2 Cu–In, 2 Li–O, 1 Na–O, 3 Na–S, 2 Ag–O, 6 Sn–O, 1 In–S, 1 Ag–In | 1.22 | 2.027 | 1.422 (cut to 15 steps, as more were rejected) | rejected |
| (0 1 −2) | 60 | 91.6 | no | 1 Ag–O, 1 Ag–S, 2 Cu–In, 1 Cu–S, 3 Na–S, 2 Na–O, 8 Sn–O | 1.07 | 1.881 | 1.435 | 1.435 |
| (011) | 60 | 81.0 | no | 3 Ag–In, 1 Cu–In, 2 In–S, 4 Sn–O, 1 Na–O, 3 Na–S, 1 Ag–S, 1 Cu–S, 1 Li–S, 1 Ag–O | 2.96 | 1.813 | 1.441 (cut to 40 steps, as more were rejected) | rejected |
| (001) | 60 | 48.2 | no | 4 Sn–O, 1 Na–O, 1 Ag–S, 1 In–S, 1 Ag–O | 0.72 | 1.873 | 1.444 | 1.444 |
| (0 1 −1) | 60 | 56.1 | no | 2 Cu–In, 1 Cu–S, 3 Ag–In, 1 In–S, 4 Sn–O, 1 Na–O, 3 Na–S | 2.11 | 2.185 | 1.465 | 1.466 |
| (1 0 −1) | 60 | 91.8 | no | 8 Sn–O, 2 Na–O, 1 Ag–O, 2 Ag–In, 2 Cu–In, 3 Na–S, 1 Ag–S, 1 Cu–S | 0.89 | 1.938 | 1.536 | 1.536 |
| (1 −1 0) | 60 | 92.1 | no | 3 Cu–In, 2 Cu–S, 1 Ag–In, 1 Ag–S, 6 Sn–O, 2 Na–O, 1 In–O, 1 Li–S, 2 Na–S | 2.40 | 2.161 | 1.575 | 1.561 |

A face's best cut is its lowest, though a tie within 5% goes to one with like sides, and then to the one with fewest atoms. The whole ranking took 19 minutes on a machine with 16 CPU cores.

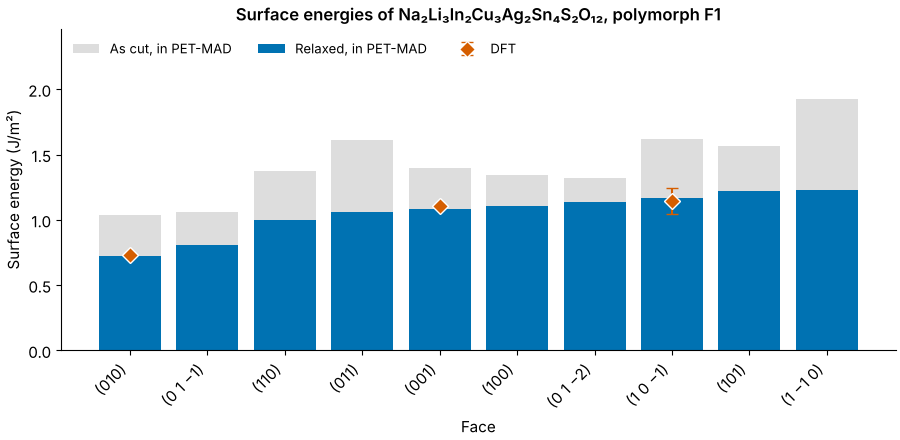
The energy of each face's best cut, before and after relaxing in PET-MAD, and in DFT for the faces that were run there, with their numerical errors where those are larger than the markers.

### The equilibrium shape

By Wulff's construction, the shape of least surface energy for its volume has each face at a distance from the centre in proportion to its γ. A face whose plane lies outside the others' doesn't appear. Where a slab's sides differ, both get their mean energy.

| Face | γ (J/m²) | Share of the area |
| --- | --- | --- |
| (010) | 0.725 | 27% |
| (0 1 −1) | 0.811 | 25% |
| (110) | 1.002 | 12% |
| (011) | 1.057 | 2% |
| (001) | 1.083 | 11% |
| (100) | 1.110 | 8% |
| (0 1 −2) | 1.135 | none |
| (1 0 −1) | 1.170 | 9% |
| (101) | 1.222 | 5% |
| (1 −1 0) | 1.226 | 3% |

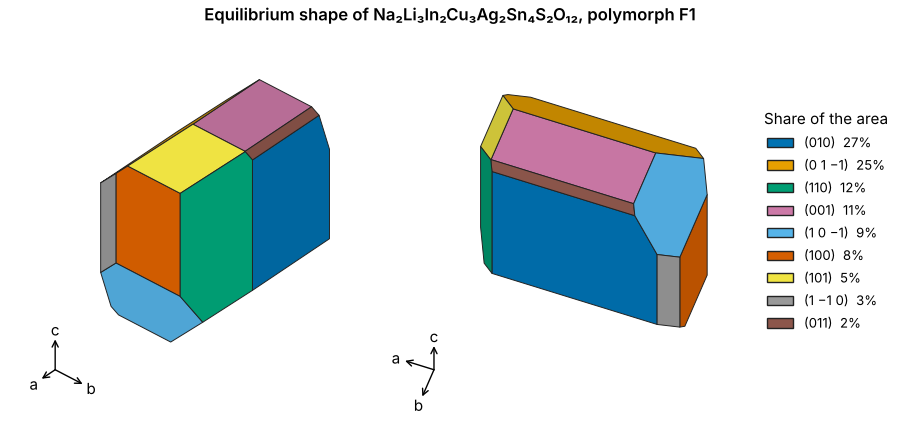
The equilibrium shape by Wulff's construction from PET-MAD's surface energies, seen from two directions. Faces that symmetry makes equal share a colour with their opposites, and the arrows are the cell's edges.

The mean over the area is Σ share × γ = 0.929 J/m², and the faces' spread about it is 19% of that. With the distances in units of γ, the shape has an area of 16.03 and a volume of 4.967, so its shape factor A/V^(2/3) is 5.51, against (36π)^(1/3) = 4.84 for a sphere. The crystal has 14.09 Å³ an atom, so a particle whose volume is that of a cube of side L has a surface energy per atom of 58.00 meV/Å² × 5.51 × 14.09 Å³/L, which is 90 meV for 5 nm, 23 meV for 20 nm and 5 meV for 100 nm.

### Slabs in DFT

The faces (010), (001) and (1 0 −1) are calculated in r²SCAN+rVV10, in VASP with a 600 eV cutoff. Each run starts from PET-MAD's slab. After each DFT point, the next geometry is the least of PET-MAD's energy with its slope corrected to DFT's forces, within 0.2 Å.

#### The (010) face

The slab has 120 atoms in 2 repeats of the crystal, and as cut is 16.8 Å thick between its outermost atoms, with 14.8 Å of vacuum. Its surface cell is 9.381 by 10.731 Å at 90.2°, with an area of 100.67 Å², and its k-mesh is 3×2×1. The cut breaks 3 Na–O bonds, 3 Na–S bonds, 4 Ag–O bonds, 2 Cu–O bonds, 2 Li–S bonds and 2 In–S bonds in each surface cell. For speed the projectors are applied in real space, here and in the crystal's run. The cell is twice the face's smallest, so that a plane of atoms can be shared between the two sides. Its two sides differ, so a dipole correction is applied, and the energy is the mean of the two. The 42 atoms nearest the middle are held.

The crystal itself is calculated first, in a cell with the same surface vectors and a 3×2×3 mesh, so that errors of the mesh cancel. VASP printed:

```
  FREE ENERGIE OF THE ION-ELECTRON SYSTEM (eV)
  ---------------------------------------------------
  free  energy   TOTEN  =      -714.07410886 eV

  energy  without entropy=     -714.07410886  energy(sigma->0) =     -714.07410886

 POSITION                                       TOTAL-FORCE (eV/Angst)
 -----------------------------------------------------------------------------------
     -6.45260      7.77937      0.86803        -0.017003      0.002631      0.011095
     -6.56107      7.49619      3.62135        -0.026502      0.006105      0.003569
     -9.31381      2.93155      0.69695         0.021098      0.009916      0.029916
     -1.08692      7.77937      0.86803        -0.017003      0.002631      0.011095
     -1.19539      7.49619      3.62135        -0.026502      0.006105      0.003569
     -3.94813      2.93155      0.69695         0.021098      0.009916      0.029916
     -5.64725      6.02377      0.92331         0.001565     -0.007903      0.007526
     -8.42853      7.73851      0.85578        -0.019371      0.009699      0.004218
     -8.33832      4.62083      0.85979        -0.003179      0.003557     -0.016690
    -10.22179      4.78205      3.20473         0.010947     -0.017971     -0.011408
     -9.99535      7.69131      3.14087         0.003618     -0.009647      0.009177
     -7.59876      5.97770      3.11305         0.003242      0.000736     -0.003295
     -8.26254      1.38362      1.10544         0.003823     -0.008859     -0.007874
     -5.79185      2.94639      1.14707         0.003830      0.005017      0.003437
     -5.60606      9.45918      1.06122         0.001892     -0.003407     -0.006270
    -10.17517      1.31391      3.39666         0.000104      0.006373     -0.002376
     -7.32462      3.04445      3.37806        -0.017631      0.000784     -0.007473
     -7.50872      9.29969      3.33682        -0.015084      0.005883      0.010766
     -0.28157      6.02377      0.92331         0.001565     -0.007903      0.007526
     -3.06285      7.73851      0.85578        -0.019371      0.009699      0.004218
     -2.97264      4.62083      0.85979        -0.003179      0.003557     -0.016690
     -4.85611      4.78205      3.20473         0.010947     -0.017971     -0.011408
     -4.62967      7.69131      3.14087         0.003618     -0.009647      0.009177
     -2.23308      5.97770      3.11305         0.003242      0.000736     -0.003295
     -2.89686      1.38362      1.10544         0.003823     -0.008859     -0.007874
     -0.42617      2.94639      1.14707         0.003830      0.005017      0.003437
     -0.24038      9.45918      1.06122         0.001892     -0.003407     -0.006270
     -4.80949      1.31391      3.39666         0.000104      0.006373     -0.002376
     -1.95894      3.04445      3.37806        -0.017631      0.000784     -0.007473
     -2.14304      9.29969      3.33682        -0.015084      0.005883      0.010766
     -9.25880      6.23197      4.97820        -0.000810     -0.002548     -0.008399
     -6.87799      4.76900      7.70235        -0.006034      0.007671     -0.018160
     -3.89312      6.23197      4.97820        -0.000810     -0.002548     -0.008399
     -1.51231      4.76900      7.70235        -0.006034      0.007671     -0.018160
     -9.68660      3.70729      6.37110         0.003761      0.037238     -0.005029
     -6.75868      7.17144      6.17779        -0.019388     -0.051981      0.014569
     -4.32092      3.70729      6.37110         0.003761      0.037238     -0.005029
     -1.39300      7.17144      6.17779        -0.019388     -0.051981      0.014569
     -7.42647      9.25639      5.35675         0.016172      0.016078      0.009396
     -8.50040      8.12436      7.29904         0.023830      0.002265      0.007132
     -5.73728      8.82673      7.40353         0.007472      0.020031     -0.024225
     -2.06079      9.25639      5.35675         0.016172      0.016078      0.009396
     -3.13472      8.12436      7.29904         0.023830      0.002265      0.007132
     -0.37160      8.82673      7.40353         0.007472      0.020031     -0.024225
    -10.03319      9.10298      5.20087        -0.008956      0.039631     -0.017571
     -6.18536     11.36279      6.31795         0.027614     -0.043470     -0.005495
     -4.66751      9.10298      5.20087        -0.008956      0.039631     -0.017571
     -0.81968     11.36279      6.31795         0.027614     -0.043470     -0.005495
     -8.73884     10.73498      7.08779        -0.018382     -0.024075      0.009018
     -9.28878      3.10475      4.02366         0.001077     -0.009178      0.017741
     -3.37316     10.73498      7.08779        -0.018382     -0.024075      0.009018
     -3.92310      3.10475      4.02366         0.001077     -0.009178      0.017741
     -9.24536      6.14723      1.94547         0.000906      0.006211      0.002245
     -6.60400      4.55061      2.06255         0.011620     -0.001452      0.005263
     -6.58645      1.42593      2.28654         0.010074     -0.000877     -0.004245
     -9.21305      9.27522      2.05718        -0.000307      0.001541     -0.006559
     -3.87968      6.14723      1.94547         0.000906      0.006211      0.002245
     -1.23832      4.55061      2.06255         0.011620     -0.001452      0.005263
     -1.22077      1.42593      2.28654         0.010074     -0.000877     -0.004245
     -3.84737      9.27522      2.05718        -0.000307      0.001541     -0.006559
 -----------------------------------------------------------------------------------
    total drift:                               -0.031713      0.034117     -0.043855
```

Its 60 atoms have −714.0741 eV, or −11.90124 eV each, and its largest force is 0.057 eV/Å. Those leftover forces are taken off the slab's, and the work that they do is added back to its energy, so that only the face moves the atoms.

The slab's point 1:

```
       N       E                     dE             d eps       ncg     rms          rms(c)
DAV:   1    -0.142333455755E+04   -0.14233E+04   -0.56292E+01  9660   0.463E+01    0.861E+00
DAV:   2    -0.141971034489E+04    0.36242E+01   -0.36306E+01  9900   0.328E+01    0.747E+00
DAV:   3    -0.141955264490E+04    0.15770E+00   -0.31154E+00  9585   0.833E+00    0.592E+00
DAV:   4    -0.141922388112E+04    0.32876E+00   -0.75806E-01 10230   0.599E+00    0.552E+00
DAV:   5    -0.141901906903E+04    0.20481E+00   -0.17537E+00  9255   0.737E+00    0.441E+00
DAV:   6    -0.141993344134E+04   -0.91437E+00   -0.98475E+00 10080   0.112E+01    0.442E+00
DAV:   7    -0.141936998145E+04    0.56346E+00   -0.73244E-01 10305   0.517E+00    0.437E+00
DAV:   8    -0.141956797981E+04   -0.19800E+00   -0.18080E-01 10245   0.211E+00    0.462E+00
DAV:   9    -0.141924221245E+04    0.32577E+00   -0.63588E-02  9750   0.232E+00    0.480E+00
DAV:  10    -0.142014409855E+04   -0.90189E+00   -0.33735E-01  9840   0.648E+00    0.519E+00
DAV:  11    -0.141930201468E+04    0.84208E+00   -0.12962E+01  9885   0.145E+01    0.399E+00
DAV:  12    -0.141954521230E+04   -0.24320E+00   -0.66045E-01 10155   0.463E+00    0.588E+00
DAV:  13    -0.141939112018E+04    0.15409E+00   -0.21583E-01 10185   0.240E+00    0.497E+00
DAV:  14    -0.141969212965E+04   -0.30101E+00   -0.16907E-01 10110   0.330E+00    0.609E+00
DAV:  15    -0.141969217944E+04   -0.49798E-04   -0.48361E-02 10260   0.609E-01    0.634E+00
DAV:  16    -0.141965787417E+04    0.34305E-01   -0.14747E-02  9750   0.159E+00    0.595E+00
DAV:  17    -0.141935144662E+04    0.30643E+00   -0.72068E-01  9705   0.420E+00    0.372E+00
DAV:  18    -0.141924013220E+04    0.11131E+00   -0.88560E-02 10260   0.205E+00    0.273E+00
DAV:  19    -0.141922466693E+04    0.15465E-01   -0.40674E-02 10020   0.671E-01    0.259E+00
DAV:  20    -0.141921918876E+04    0.54782E-02   -0.57608E-03  8880   0.274E-01    0.253E+00
DAV:  21    -0.141920891586E+04    0.10273E-01   -0.17335E-03  7065   0.356E-01    0.262E+00
DAV:  22    -0.141929261020E+04   -0.83694E-01   -0.47025E-03  8985   0.139E+00    0.249E+00
DAV:  23    -0.141922143562E+04    0.71175E-01   -0.15701E-03  6990   0.107E+00    0.245E+00
DAV:  24    -0.141898575790E+04    0.23568E+00   -0.43216E-02  8985   0.343E+00    0.192E+00
DAV:  25    -0.141898820721E+04   -0.24493E-02   -0.46805E-02 10035   0.955E-01    0.155E+00
DAV:  26    -0.141897885577E+04    0.93514E-02   -0.13287E-02  9675   0.376E-01    0.155E+00
DAV:  27    -0.141898075108E+04   -0.18953E-02   -0.32942E-03  8655   0.186E-01    0.153E+00
DAV:  28    -0.141898109944E+04   -0.34837E-03   -0.74579E-04  7305   0.759E-02    0.153E+00
DAV:  29    -0.141898815025E+04   -0.70508E-02   -0.20511E-04  4890   0.166E-01    0.153E+00
DAV:  30    -0.141898241566E+04    0.57346E-02   -0.90439E-04  6150   0.257E-01    0.150E+00
DAV:  31    -0.141888806241E+04    0.94353E-01   -0.41478E-02  9435   0.172E+00    0.134E+00
DAV:  32    -0.141889616645E+04   -0.81040E-02   -0.14293E-02  9375   0.262E-01    0.136E+00
DAV:  33    -0.141889550711E+04    0.65934E-03   -0.17611E-03  8175   0.135E-01    0.134E+00
DAV:  34    -0.141889459018E+04    0.91693E-03   -0.43614E-04  6180   0.653E-02    0.135E+00
DAV:  35    -0.141890067485E+04   -0.60847E-02   -0.70128E-04  4230   0.149E-01    0.137E+00
DAV:  36    -0.141889578474E+04    0.48901E-02   -0.37500E-04  4290   0.127E-01    0.136E+00
DAV:  37    -0.141889528761E+04    0.49713E-03   -0.46760E-04  5400   0.303E-01    0.130E+00
DAV:  38    -0.141885670980E+04    0.38578E-01   -0.60627E-02  9285   0.107E+00    0.960E-01
DAV:  39    -0.141886164354E+04   -0.49337E-02   -0.69221E-03  9105   0.328E-01    0.895E-01
DAV:  40    -0.141885143664E+04    0.10207E-01   -0.34377E-02  5700   0.457E-01    0.610E-01
DAV:  41    -0.141886056306E+04   -0.91264E-02   -0.13139E-02  8115   0.276E-01    0.708E-01
DAV:  42    -0.141887088170E+04   -0.10319E-01   -0.29300E-02  5730   0.396E-01    0.948E-01
DAV:  43    -0.141884776871E+04    0.23113E-01   -0.90923E-02  9090   0.100E+00    0.900E-01
DAV:  44    -0.141887012993E+04   -0.22361E-01   -0.12438E-01  9000   0.780E-01    0.141E+00
DAV:  45    -0.141887456076E+04   -0.44308E-02   -0.18564E-02  8745   0.372E-01    0.109E+00
DAV:  46    -0.141886908650E+04    0.54743E-02   -0.32610E-03  7980   0.164E-01    0.103E+00
DAV:  47    -0.141886526102E+04    0.38255E-02   -0.61792E-03  5895   0.142E-01    0.951E-01
DAV:  48    -0.141886224142E+04    0.30196E-02   -0.21206E-03  6615   0.148E-01    0.876E-01
DAV:  49    -0.141886133836E+04    0.90306E-03   -0.34844E-04  6720   0.724E-02    0.880E-01
DAV:  50    -0.141886124569E+04    0.92675E-04   -0.32657E-05  4230   0.463E-02    0.879E-01
DAV:  51    -0.141886217564E+04   -0.92995E-03   -0.16800E-03  3960   0.941E-02    0.918E-01
DAV:  52    -0.141890128914E+04   -0.39113E-01   -0.17204E-01  4725   0.876E-01    0.187E+00
DAV:  53    -0.141890964592E+04   -0.83568E-02   -0.10047E-02  6900   0.198E-01    0.175E+00
DAV:  54    -0.141890843132E+04    0.12146E-02   -0.12014E-03  7965   0.145E-01    0.180E+00
DAV:  55    -0.141890880982E+04   -0.37850E-03   -0.19660E-04  6075   0.531E-02    0.179E+00
DAV:  56    -0.141890572569E+04    0.30841E-02   -0.74396E-04  4200   0.910E-02    0.172E+00
DAV:  57    -0.141889219703E+04    0.13529E-01   -0.16253E-02  5310   0.300E-01    0.135E+00
DAV:  58    -0.141887470982E+04    0.17487E-01   -0.12992E-01  5445   0.590E-01    0.895E-01
DAV:  59    -0.141886773178E+04    0.69780E-02   -0.18705E-02  7995   0.269E-01    0.108E+00
DAV:  60    -0.141886702665E+04    0.70513E-03   -0.26624E-03  8250   0.185E-01    0.108E+00
DAV:  61    -0.141886906707E+04   -0.20404E-02   -0.22059E-03  5850   0.128E-01    0.116E+00
DAV:  62    -0.141888377569E+04   -0.14709E-01   -0.25311E-01  9165   0.108E+00    0.140E+00
DAV:  63    -0.141888461655E+04   -0.84086E-03   -0.59239E-02  8490   0.487E-01    0.839E-01
DAV:  64    -0.141888422725E+04    0.38930E-03   -0.26667E-01  6540   0.883E-01    0.108E+00
DAV:  65    -0.141886747796E+04    0.16749E-01   -0.11698E-02  7980   0.348E-01    0.105E+00
DAV:  66    -0.141887095109E+04   -0.34731E-02   -0.54954E-03  7155   0.346E-01    0.109E+00
DAV:  67    -0.141886152407E+04    0.94270E-02   -0.82282E-03  8415   0.437E-01    0.964E-01
DAV:  68    -0.141885855998E+04    0.29641E-02   -0.72964E-03  6435   0.355E-01    0.789E-01
DAV:  69    -0.141885938158E+04   -0.82160E-03   -0.29809E-03  8235   0.208E-01    0.765E-01
DAV:  70    -0.141886115397E+04   -0.17724E-02   -0.15176E-03  8100   0.142E-01    0.814E-01
DAV:  71    -0.141886185783E+04   -0.70386E-03   -0.76821E-04  5550   0.865E-02    0.841E-01
DAV:  72    -0.141886524363E+04   -0.33858E-02   -0.95331E-03  6690   0.546E-01    0.823E-01
DAV:  73    -0.141885959467E+04    0.56490E-02   -0.43159E-03  7215   0.298E-01    0.675E-01
DAV:  74    -0.141885959265E+04    0.20163E-05   -0.17947E-03  5550   0.317E-01    0.629E-01
DAV:  75    -0.141885868471E+04    0.90794E-03   -0.52290E-03  8025   0.422E-01    0.579E-01
DAV:  76    -0.141886023663E+04   -0.15519E-02   -0.40667E-03  8580   0.248E-01    0.592E-01
DAV:  77    -0.141886260340E+04   -0.23668E-02   -0.50409E-03  8085   0.430E-01    0.598E-01
DAV:  78    -0.141886622029E+04   -0.36169E-02   -0.13210E-02  7875   0.314E-01    0.724E-01
DAV:  79    -0.141885831700E+04    0.79033E-02   -0.81469E-03  7230   0.323E-01    0.543E-01
DAV:  80    -0.141886176470E+04   -0.34477E-02   -0.22512E-03  5580   0.173E-01    0.600E-01
DAV:  81    -0.141885995094E+04    0.18138E-02   -0.65413E-04  6450   0.967E-02    0.581E-01
DAV:  82    -0.141885889390E+04    0.10570E-02   -0.35099E-03  5025   0.373E-01    0.537E-01
DAV:  83    -0.141886007607E+04   -0.11822E-02   -0.88604E-04  7425   0.965E-02    0.595E-01
DAV:  84    -0.141885970893E+04    0.36714E-03   -0.17023E-04  4980   0.978E-02    0.603E-01
DAV:  85    -0.141886007562E+04   -0.36669E-03   -0.11843E-04  4560   0.630E-02    0.631E-01
DAV:  86    -0.141886151667E+04   -0.14410E-02   -0.89630E-04  4290   0.928E-02    0.684E-01
DAV:  87    -0.141885836733E+04    0.31493E-02   -0.30947E-03  8100   0.508E-01    0.527E-01
DAV:  88    -0.141886221760E+04   -0.38503E-02   -0.48387E-03  6435   0.374E-01    0.681E-01
DAV:  89    -0.141885765010E+04    0.45675E-02   -0.26717E-03  6960   0.194E-01    0.534E-01
DAV:  90    -0.141885760323E+04    0.46869E-04   -0.27412E-03  5190   0.160E-01    0.470E-01
DAV:  91    -0.141885795307E+04   -0.34984E-03   -0.12627E-03  7560   0.886E-02    0.415E-01
DAV:  92    -0.141885685974E+04    0.10933E-02   -0.68770E-03  8610   0.543E-01    0.189E-01
DAV:  93    -0.141885896261E+04   -0.21029E-02   -0.23337E-03  7050   0.264E-01    0.257E-01
DAV:  94    -0.141885983364E+04   -0.87103E-03   -0.27864E-03  7365   0.225E-01    0.223E-01
DAV:  95    -0.141885884400E+04    0.98964E-03   -0.87608E-04  4590   0.103E-01    0.177E-01
DAV:  96    -0.141885942796E+04   -0.58396E-03   -0.97173E-04  4710   0.112E-01    0.222E-01
DAV:  97    -0.141885934123E+04    0.86735E-04   -0.22342E-03  5160   0.173E-01    0.288E-01
DAV:  98    -0.141885785488E+04    0.14863E-02   -0.57125E-03  5295   0.175E-01    0.142E-01
DAV:  99    -0.141886017644E+04   -0.23216E-02   -0.63906E-03  3930   0.220E-01    0.313E-01
DAV: 100    -0.141885824419E+04    0.19322E-02   -0.11125E-03  5715   0.114E-01    0.226E-01
DAV: 101    -0.141885869762E+04   -0.45343E-03   -0.14579E-04  4995   0.109E-01    0.212E-01
DAV: 102    -0.141885845046E+04    0.24716E-03   -0.51956E-04  4650   0.142E-01    0.157E-01
DAV: 103    -0.141885879458E+04   -0.34412E-03   -0.26532E-04  4740   0.924E-02    0.153E-01
DAV: 104    -0.141885872368E+04    0.70898E-04   -0.93378E-04  4575   0.118E-01    0.533E-02
DAV: 105    -0.141885938035E+04   -0.65666E-03   -0.88557E-04  7455   0.732E-02    0.836E-02
DAV: 106    -0.141885973722E+04   -0.35687E-03   -0.19202E-04  4650   0.683E-02    0.485E-02
DAV: 107    -0.141885952053E+04    0.21669E-03   -0.39597E-05  3900   0.557E-02    0.283E-02
DAV: 108    -0.141885946806E+04    0.52472E-04   -0.70251E-05  4140   0.512E-02    0.360E-02
DAV: 109    -0.141885958078E+04   -0.11272E-03   -0.29155E-05  4185   0.389E-02    0.344E-02
DAV: 110    -0.141885958619E+04   -0.54120E-05   -0.20192E-05  4095   0.569E-02
   1 F= -.14188596E+04 E0= -.14188521E+04  d E =-.149706E-01

  FREE ENERGIE OF THE ION-ELECTRON SYSTEM (eV)
  ---------------------------------------------------
  free  energy   TOTEN  =     -1418.85958619 eV

  energy  without entropy=    -1418.84461555  energy(sigma->0) =    -1418.85210087

 dipolmoment           0.000000      0.000000      0.282021 electrons x Angstroem

 POSITION                                       TOTAL-FORCE (eV/Angst)
 -----------------------------------------------------------------------------------
     -9.65639      5.95977     11.39543        -0.028340     -0.021393      0.060614
     -4.29317      5.94008     11.38626        -0.022409     -0.010520      0.044857
     -6.76592      1.54224     11.59567         0.035309     -0.007664      0.051829
     -1.38773      1.54170     11.61589         0.023693     -0.004561      0.040827
     -6.87263      1.28075     14.45244        -0.000557      0.059470     -0.034082
     -1.50695      1.28075     14.45244         0.007100      0.057458     -0.015513
     -9.92274      9.33670     20.17479         0.021820      0.019998      0.036379
     -4.62265      9.33982     19.48775         0.007654      0.002318     -0.013845
     -7.09990      4.81702     20.42257         0.023047     -0.048832      0.022699
     -1.80621      4.80349     20.46160         0.005088     -0.043483      0.031790
     -7.16395      4.69789     22.88201        -0.021369     -0.023577     -0.056151
     -1.92468      4.71644     22.85460        -0.000598      0.000271     -0.008667
     -8.76312      1.55842     11.64814        -0.000632     -0.089799     -0.084651
     -3.38912      1.56320     11.64497         0.004559     -0.090783     -0.084544
     -8.65141      7.75208     11.71605        -0.114114     -0.000962     -0.149314
     -3.29891      7.74741     11.74398        -0.127328      0.008934     -0.154032
     -5.90674      9.13371     11.70340         0.040485      0.113013     -0.194945
     -0.54522      9.12582     11.69097         0.016023      0.113446     -0.127857
     -5.93042      3.21654     11.92943         0.004848     -0.031817     -0.060039
     -0.56458      3.22150     11.92841         0.002946     -0.028052     -0.065058
     -8.53462      4.54736     11.95406         0.005731     -0.004529     -0.048772
     -3.16305      4.53928     11.94751         0.014532     -0.016429     -0.057364
     -6.10794      6.12920     11.92888        -0.002209      0.031755     -0.034767
     -0.73813      6.13104     11.93197        -0.002516      0.023075     -0.034844
     -7.87825      9.14284     13.94414        -0.031490      0.017317     -0.375782
     -2.51257      9.14284     13.94414         0.009869      0.070173     -0.315967
    -10.30691      1.47587     13.97196         0.029750     -0.313101     -0.107291
     -4.94123      1.47587     13.97196         0.058694     -0.266394     -0.069020
    -10.50128      7.94719     14.03582        -0.070749      0.211106     -0.328520
     -5.13560      7.94719     14.03582        -0.079057      0.160900     -0.221370
     -7.82028      3.08424     14.16791        -0.079924     -0.054804      0.049631
     -2.45460      3.08424     14.16791        -0.099574     -0.059310      0.051582
     -7.60411      6.20959     14.20915         0.185829      0.074593     -0.157524
     -2.23843      6.20959     14.20915         0.151485      0.063899     -0.152017
    -10.45466      4.47905     14.22775        -0.056258      0.101590     -0.144984
     -5.08898      4.47905     14.22775        -0.023885      0.147721     -0.147806
     -9.08667      4.73296     20.00031        -0.020958      0.046834      0.001041
     -3.74084      4.75777     19.98799        -0.027166      0.022227     -0.004388
     -8.96127      1.65663     20.04878        -0.075125      0.037741     -0.036128
     -3.66370      1.61647     20.08463        -0.088038      0.010217     -0.119689
     -6.29323      2.99950     20.09221        -0.016027     -0.011887      0.006246
     -0.91125      3.04751     20.04979         0.043457     -0.035523      0.048506
     -6.25762      6.52690     20.13215         0.016569     -0.018999     -0.055180
     -0.92144      6.49981     20.17133         0.014900     -0.002298     -0.078448
     -8.88870      7.76005     20.20050         0.021536     -0.030964     -0.011957
     -3.66292      7.99941     20.42906         0.023649     -0.022733     -0.045435
     -6.26580      9.36864     20.45470        -0.020909     -0.015323     -0.032191
     -1.08661      9.36997     20.26636        -0.005782     -0.035947      0.008961
     -8.22849      3.10232     22.32482         0.023336     -0.015897      0.001478
     -2.76632      3.14407     22.17210        -0.002948     -0.005461      0.043693
     -0.02325      4.67767     22.23914         0.027700     -0.019274      0.016785
     -5.44492      4.70961     22.14682         0.009461      0.025170      0.078119
     -0.09148      1.78005     22.37243         0.056581     -0.105873      0.093519
     -5.51344      1.79670     22.42917         0.019337     -0.029943      0.030107
     -8.19893      6.19932     22.36573        -0.038368      0.038485     -0.010096
     -2.80894      6.27055     22.30443        -0.039406      0.005348      0.033666
     -8.08167      0.05761     22.44211        -0.106574     -0.004712      0.120525
     -2.60836      0.11975     22.54647         0.029794     -0.035615      0.074465
     -0.06535      7.73526     22.51613         0.079954      0.124315      0.121429
     -5.54669      7.60966     22.59510         0.015929     -0.010450      0.081478
     -4.40495      6.52445      7.53788         0.009673     -0.070712     -0.092825
     -7.11355      5.08664     10.06346         0.032073      0.012801     -0.003825
     -1.61105      5.07321     10.05339        -0.002021     -0.001774      0.030399
     -9.57036      0.01653     15.80929        -0.000837     -0.045232      0.055026
     -4.20468      0.01653     15.80929         0.003331     -0.026862     -0.018893
     -7.15748      7.93414     18.53344        -0.218524      0.019331      0.061039
     -1.79180      7.93414     18.53344         0.096748      0.128070      0.050935
     -9.90758      3.27668     23.96285        -0.001267      0.075759      0.014841
     -6.98904      7.50921      8.24181         0.180787     -0.114775     -0.015178
     -1.77050      7.51877      8.23707         0.082331     -0.145406     -0.037325
     -9.80290      4.32648      8.92446         0.038115      0.257315      0.051698
     -4.46540      4.36772      9.02018        -0.024140      0.184704      0.077621
     -7.07024      0.95600     17.00888        -0.010910     -0.158813     -0.138482
     -1.70456      0.95600     17.00888        -0.147497      0.051614     -0.225356
     -9.96609      6.87242     17.20219         0.049756     -0.069872     -0.219920
     -4.60041      6.87242     17.20219         0.077389      0.184495     -0.118212
     -7.29866      0.33214      8.45972        -0.078930     -0.072312      0.034019
     -1.95355      0.34406      8.41982         0.005007     -0.057861      0.061362
     -8.47482      7.94976      9.82806         0.141927      0.067211     -0.043212
     -3.15716      7.97472      9.87062         0.166638      0.038230     -0.071095
     -5.90635      8.21077     10.01472        -0.152681      0.045787     -0.004087
     -0.60766      8.23418      9.98252        -0.102186      0.056827     -0.016344
     -7.73803      3.04095     16.18784         0.127193      0.078372      0.084864
     -2.37235      3.04095     16.18784         0.103806      0.057469      0.072008
     -8.81196      1.90892     18.13013         0.175692     -0.082153      0.072282
     -3.44628      1.90892     18.13013         0.224791     -0.069512      0.319964
     -6.04884      2.61129     18.23462        -0.194436     -0.050062      0.172616
     -0.68316      2.61129     18.23462        -0.231806     -0.196788     -0.175477
     -9.98675      0.07708      8.21796        -0.060207      0.102336      0.037726
     -4.64395      0.18602      8.26675        -0.058275      0.084545      0.075629
     -6.11215      2.54357      8.72915         0.069603     -0.019387      0.042149
     -0.72404      2.52703      8.67524         0.058959     -0.055634      0.040415
    -10.34475      2.88754     16.03196         0.001692      0.097072     -0.095894
     -4.97907      2.88754     16.03196        -0.032064      0.112838     -0.062057
     -6.49692      5.14735     17.14904         0.078061     -0.029363     -0.007123
     -1.13124      5.14735     17.14904         0.094245      0.014168     -0.026055
     -8.74891      2.18057      9.49216        -0.018091     -0.068779     -0.186832
     -3.32656      2.21816      9.51022        -0.077552     -0.024626     -0.199766
     -9.56827      6.26988     14.85475        -0.026902     -0.036057      0.176630
     -4.20259      6.26988     14.85475         0.004459     -0.018672      0.063403
     -9.05040      4.51954     17.91888        -0.079394      0.147971      0.212518
     -3.68472      4.51954     17.91888        -0.106102      0.100124      0.253778
     -9.95569      0.05620     23.54437        -0.048507     -0.149175     -0.311817
     -4.58508      9.35067     22.12762         0.004067      0.049886     -0.068913
     -9.52503      9.32783     12.75917        -0.003481      0.049845      0.154461
     -4.16025      9.33239     12.76861         0.000075      0.054275      0.175752
     -9.52461      3.05978     12.88827        -0.005809      0.052645      0.299627
     -4.15893      3.05978     12.88827        -0.002051      0.077606      0.333637
     -6.88349      7.71575     12.89364        -0.106027     -0.195138      0.835768
     -1.51781      7.71575     12.89364        -0.050573     -0.164735      0.847767
     -6.86594      4.59106     13.11763         0.050895     -0.188101     -0.034793
     -1.50026      4.59106     13.11763         0.077328     -0.185822     -0.012285
     -9.89747      3.18170     21.12255         0.006640      0.038407      0.021202
     -4.54233      3.18898     21.22056        -0.018868     -0.007023      0.016321
     -9.91466      6.30729     21.25683         0.062128     -0.009949      0.010367
     -4.55959      6.29235     21.25369         0.005778      0.033652      0.017897
     -7.27426      1.59396     21.32056         0.081754      0.021792     -0.030778
     -1.83851      1.59102     21.26416        -0.002377     -0.025326      0.010726
     -7.28243      7.76742     21.47480         0.006964     -0.038336     -0.038173
     -1.81896      7.84301     21.48405        -0.084749      0.012648     -0.041715
 -----------------------------------------------------------------------------------
    total drift:                                0.148867      0.037824      0.001668
```

The slab's point 2:

```
       N       E                     dE             d eps       ncg     rms          rms(c)
DAV:   1    -0.138711314572E+04   -0.13871E+04   -0.18406E+03  7560   0.116E+02    0.199E+01
DAV:   2    -0.141487982702E+04   -0.27767E+02   -0.29909E+02  9810   0.651E+01    0.988E+00
DAV:   3    -0.141820955363E+04   -0.33297E+01   -0.40631E+01  9690   0.274E+01    0.438E+00
DAV:   4    -0.141902430602E+04   -0.81475E+00   -0.98029E+00 10035   0.114E+01    0.454E+00
DAV:   5    -0.141904906132E+04   -0.24755E-01   -0.26643E+00 10155   0.574E+00    0.343E+00
DAV:   6    -0.141911971611E+04   -0.70655E-01   -0.78546E-01  9990   0.266E+00    0.356E+00
DAV:   7    -0.141910325566E+04    0.16460E-01   -0.50271E-01  9720   0.203E+00    0.341E+00
DAV:   8    -0.141910037828E+04    0.28774E-02   -0.67399E-02  8610   0.108E+00    0.325E+00
DAV:   9    -0.141915890144E+04   -0.58523E-01   -0.42674E-01  9870   0.331E+00    0.293E+00
DAV:  10    -0.141946496670E+04   -0.30607E+00   -0.79675E-01  9795   0.419E+00    0.345E+00
DAV:  11    -0.141938817726E+04    0.76789E-01   -0.34116E-01  9570   0.222E+00    0.341E+00
DAV:  12    -0.141926165222E+04    0.12653E+00   -0.64845E-02  9735   0.130E+00    0.291E+00
DAV:  13    -0.141912976374E+04    0.13189E+00   -0.57104E-02  9120   0.138E+00    0.237E+00
DAV:  14    -0.141898893165E+04    0.14083E+00   -0.16870E-01  9735   0.223E+00    0.116E+00
DAV:  15    -0.141900167043E+04   -0.12739E-01   -0.90670E-02  9540   0.991E-01    0.149E+00
DAV:  16    -0.141898907481E+04    0.12596E-01   -0.29440E-02  9150   0.632E-01    0.106E+00
DAV:  17    -0.141898021529E+04    0.88595E-02   -0.94577E-03  8670   0.336E-01    0.838E-01
DAV:  18    -0.141897562834E+04    0.45870E-02   -0.46371E-03  8100   0.283E-01    0.716E-01
DAV:  19    -0.141897120956E+04    0.44188E-02   -0.67021E-02  8325   0.662E-01    0.472E-01
DAV:  20    -0.141896581464E+04    0.53949E-02   -0.16373E-02  8730   0.382E-01    0.226E-01
DAV:  21    -0.141896832371E+04   -0.25091E-02   -0.57046E-03  7815   0.249E-01    0.296E-01
DAV:  22    -0.141896671760E+04    0.16061E-02   -0.52830E-03  7605   0.211E-01    0.131E-01
DAV:  23    -0.141896828549E+04   -0.15679E-02   -0.11183E-03  7845   0.131E-01    0.543E-02
DAV:  24    -0.141896886935E+04   -0.58386E-03   -0.42453E-04  7170   0.895E-02    0.741E-02
DAV:  25    -0.141896921398E+04   -0.34463E-03   -0.12908E-04  4440   0.719E-02    0.668E-02
DAV:  26    -0.141896935275E+04   -0.13877E-03   -0.30390E-04  4650   0.756E-02    0.387E-02
DAV:  27    -0.141896934896E+04    0.37869E-05   -0.73653E-05  4245   0.619E-02
   1 F= -.14189693E+04 E0= -.14189616E+04  d E =-.154262E-01

  FREE ENERGIE OF THE ION-ELECTRON SYSTEM (eV)
  ---------------------------------------------------
  free  energy   TOTEN  =     -1418.96934896 eV

  energy  without entropy=    -1418.95392273  energy(sigma->0) =    -1418.96163585

 dipolmoment           0.000000      0.000000      0.154056 electrons x Angstroem
```

The slab's point 3, which is its lowest:

```
       N       E                     dE             d eps       ncg     rms          rms(c)
DAV:   1    -0.140839841632E+04   -0.14084E+04   -0.38760E+02  7125   0.495E+01    0.854E+00
DAV:   2    -0.141774971487E+04   -0.93513E+01   -0.99504E+01  9885   0.306E+01    0.411E+00
DAV:   3    -0.141882585071E+04   -0.10761E+01   -0.16978E+01  9870   0.157E+01    0.343E+00
DAV:   4    -0.141892048023E+04   -0.94630E-01   -0.36699E+00 10080   0.692E+00    0.177E+00
DAV:   5    -0.141901439456E+04   -0.93914E-01   -0.98896E-01  9975   0.302E+00    0.193E+00
DAV:   6    -0.141901047121E+04    0.39233E-02   -0.36735E-01 10005   0.160E+00    0.159E+00
DAV:   7    -0.141900958476E+04    0.88645E-03   -0.93716E-02  8745   0.886E-01    0.149E+00
DAV:   8    -0.141898616489E+04    0.23420E-01   -0.53185E-02  7515   0.931E-01    0.113E+00
DAV:   9    -0.141898403354E+04    0.21313E-02   -0.17316E-01  8880   0.161E+00    0.723E-01
DAV:  10    -0.141898655413E+04   -0.25206E-02   -0.99769E-02  9180   0.977E-01    0.617E-01
DAV:  11    -0.141899210714E+04   -0.55530E-02   -0.18849E-02  9450   0.574E-01    0.611E-01
DAV:  12    -0.141898356886E+04    0.85383E-02   -0.11889E-02  7785   0.517E-01    0.545E-01
DAV:  13    -0.141897633044E+04    0.72384E-02   -0.30452E-02  8400   0.881E-01    0.420E-01
DAV:  14    -0.141898060285E+04   -0.42724E-02   -0.24321E-02  8700   0.334E-01    0.250E-01
DAV:  15    -0.141897887009E+04    0.17328E-02   -0.27202E-03  7965   0.159E-01    0.230E-01
DAV:  16    -0.141897828153E+04    0.58856E-03   -0.33783E-04  6600   0.121E-01    0.155E-01
DAV:  17    -0.141897787664E+04    0.40489E-03   -0.11446E-03  7740   0.219E-01    0.744E-02
DAV:  18    -0.141897769920E+04    0.17744E-03   -0.13570E-03  8445   0.118E-01    0.621E-02
DAV:  19    -0.141897786726E+04   -0.16805E-03   -0.17373E-04  5040   0.910E-02    0.452E-02
DAV:  20    -0.141897811553E+04   -0.24827E-03   -0.25833E-04  5805   0.859E-02    0.360E-02
DAV:  21    -0.141897805197E+04    0.63564E-04   -0.62168E-05  4515   0.563E-02    0.287E-02
DAV:  22    -0.141897809097E+04   -0.39008E-04   -0.30483E-05  4095   0.523E-02    0.318E-02
DAV:  23    -0.141897816270E+04   -0.71729E-04   -0.28316E-05  4245   0.377E-02    0.258E-02
DAV:  24    -0.141897816514E+04   -0.24357E-05   -0.21000E-05  4020   0.465E-02
   1 F= -.14189782E+04 E0= -.14189704E+04  d E =-.155406E-01

  FREE ENERGIE OF THE ION-ELECTRON SYSTEM (eV)
  ---------------------------------------------------
  free  energy   TOTEN  =     -1418.97816514 eV

  energy  without entropy=    -1418.96262452  energy(sigma->0) =    -1418.97039483

 dipolmoment           0.000000      0.000000      0.222043 electrons x Angstroem

 POSITION                                       TOTAL-FORCE (eV/Angst)
 -----------------------------------------------------------------------------------
     -9.64945      5.97346     11.41536        -0.012088     -0.017242     -0.004915
     -4.29380      5.94718     11.38809        -0.008577      0.002652      0.026888
     -6.77446      1.54950     11.59817        -0.036551      0.017625      0.031599
     -1.39229      1.54536     11.61179        -0.015098      0.023436      0.005382
     -6.87263      1.28075     14.45244         0.006823      0.065134     -0.034870
     -1.50695      1.28075     14.45244         0.014080      0.065746     -0.018430
     -9.91968      9.31631     20.06992         0.020899      0.010599      0.012734
     -4.62747      9.32782     19.45818         0.002688      0.002521      0.006662
     -7.07396      4.77615     20.37997        -0.028158      0.034415      0.016179
     -1.78596      4.76892     20.44914         0.011098      0.000454      0.006549
     -7.16067      4.68509     22.85356        -0.016987     -0.005674      0.008718
     -1.92089      4.69770     22.85070        -0.023984      0.008745      0.003370
     -8.76841      1.55801     11.62818        -0.024534      0.010734      0.007194
     -3.39361      1.56289     11.62461        -0.021954      0.006329      0.007231
     -8.64980      7.76641     11.68154        -0.001126      0.006501     -0.015754
     -3.30345      7.76108     11.71528        -0.002954      0.007417     -0.018254
     -5.90897      9.16027     11.70794         0.004470     -0.002508      0.004051
     -0.54638      9.14444     11.69122         0.000864     -0.002528      0.011086
     -5.92956      3.22044     11.92449         0.003186     -0.004203     -0.007877
     -0.56388      3.22476     11.92408         0.001215     -0.004396     -0.011852
     -8.53366      4.55120     11.95729         0.004054     -0.010597     -0.004817
     -3.16342      4.54478     11.95237         0.006695     -0.013338     -0.003823
     -6.10876      6.13529     11.92699         0.002982      0.004516      0.007617
     -0.73777      6.13653     11.93152         0.001863      0.003964      0.007545
     -7.87825      9.14284     13.94414        -0.049809     -0.017800     -0.402962
     -2.51257      9.14284     13.94414         0.018162      0.036248     -0.327769
    -10.30691      1.47587     13.97196         0.049223     -0.291796     -0.101369
     -4.94123      1.47587     13.97196         0.067035     -0.226230     -0.043521
    -10.50128      7.94719     14.03582        -0.031406      0.233188     -0.385084
     -5.13560      7.94719     14.03582        -0.052031      0.186565     -0.276455
     -7.82028      3.08424     14.16791        -0.074033     -0.070980      0.062931
     -2.45460      3.08424     14.16791        -0.096967     -0.073278      0.067548
     -7.60411      6.20959     14.20915         0.176265      0.106565     -0.164018
     -2.23843      6.20959     14.20915         0.147413      0.096783     -0.150691
    -10.45466      4.47905     14.22775        -0.057744      0.116115     -0.135668
     -5.08898      4.47905     14.22775        -0.037916      0.154144     -0.137351
     -9.07511      4.72212     20.01150        -0.015605      0.010024      0.003719
     -3.73302      4.74128     20.00074        -0.014529      0.006924     -0.001337
     -8.95933      1.63808     20.05992        -0.008449      0.000285     -0.019214
     -3.66494      1.59224     20.09640        -0.007762      0.002139     -0.024076
     -6.28460      2.98199     20.10251        -0.002132     -0.008240      0.001343
     -0.89853      3.01193     20.06986         0.007449     -0.017006      0.011117
     -6.25061      6.50395     20.13551         0.000746     -0.009131     -0.009954
     -0.90899      6.48167     20.16790         0.010932     -0.005162     -0.004608
     -8.88109      7.75327     20.21386         0.007061     -0.004902     -0.011080
     -3.65430      7.98134     20.41613         0.001390     -0.010624     -0.010403
     -6.26804      9.34848     20.44523        -0.009652     -0.005063      0.009594
     -1.06807      9.34681     20.28348         0.012660     -0.002693      0.007428
     -8.21964      3.08265     22.33130         0.005665     -0.011580      0.008427
     -2.76084      3.11610     22.19152         0.000804     -0.007450     -0.002274
     -0.01369      4.66230     22.24270         0.010697     -0.010927      0.013593
     -5.42770      4.69633     22.16879        -0.000605     -0.008929      0.014930
     -0.08758      1.77097     22.40517         0.028200     -0.046258      0.030862
     -5.50678      1.77541     22.43433         0.007380     -0.018950     -0.012897
     -8.19982      6.19902     22.38155        -0.020051     -0.000619      0.028400
     -2.80584      6.25675     22.31306        -0.009466     -0.001220      0.013794
     -8.05227      0.04093     22.46606        -0.040785     -0.000464      0.022308
     -2.59190      0.08873     22.55556        -0.008122     -0.007219      0.002086
     -0.07049      7.69519     22.53201         0.007513      0.024061      0.028173
     -5.52915      7.60341     22.59577        -0.004639     -0.000509     -0.005986
     -4.26878      6.47646      7.42484         0.004193     -0.009795      0.001115
     -7.08842      5.09494     10.06475        -0.010947      0.002111     -0.016562
     -1.61453      5.07639     10.07068         0.010676     -0.012045     -0.013202
     -9.57036      0.01653     15.80929        -0.001722     -0.036131      0.044731
     -4.20468      0.01653     15.80929         0.007373     -0.018225     -0.021150
     -7.15748      7.93414     18.53344        -0.202590     -0.015127      0.029639
     -1.79180      7.93414     18.53344         0.082519      0.103100     -0.003246
     -9.88334      3.33756     23.96921        -0.016830      0.005693     -0.023640
     -6.83368      7.52534      8.22248         0.016428     -0.005843     -0.010034
     -1.67664      7.50889      8.22011        -0.006902     -0.009880     -0.005829
     -9.79859      4.38665      8.95032         0.032611      0.013678      0.000837
     -4.45687      4.43003      9.05585         0.003244     -0.004545     -0.002791
     -7.07024      0.95600     17.00888        -0.011271     -0.188989     -0.095850
     -1.70456      0.95600     17.00888        -0.146450     -0.014823     -0.167786
     -9.96609      6.87242     17.20219         0.050152     -0.039577     -0.200850
     -4.60041      6.87242     17.20219         0.069816      0.191007     -0.092877
     -7.32347      0.33208      8.44420        -0.005524      0.004097     -0.003841
     -1.95940      0.33734      8.42591         0.002033      0.007063     -0.003505
     -8.40663      7.96498      9.78975         0.021938      0.010498     -0.001089
     -3.09417      7.96384      9.84077         0.019122      0.013197      0.001268
     -5.91665      8.23966     10.04753        -0.005297     -0.006114     -0.009847
     -0.60614      8.25545      9.99767        -0.006746     -0.004794     -0.015624
     -7.73803      3.04095     16.18784         0.109902      0.091292      0.075784
     -2.37235      3.04095     16.18784         0.090498      0.073289      0.068091
     -8.81196      1.90892     18.13013         0.145351     -0.057184      0.053064
     -3.44628      1.90892     18.13013         0.178877     -0.058949      0.288115
     -6.04884      2.61129     18.23462        -0.144076     -0.031096      0.115715
     -0.68316      2.61129     18.23462        -0.179269     -0.138574     -0.193127
    -10.00317      0.09477      8.23081        -0.015833      0.031371      0.000153
     -4.65978      0.17344      8.28965        -0.021308      0.002932      0.014743
     -6.08903      2.54493      8.74053         0.031578      0.005514      0.004133
     -0.70853      2.53352      8.69404         0.024610     -0.006355     -0.006004
    -10.34475      2.88754     16.03196        -0.006091      0.098894     -0.065521
     -4.97907      2.88754     16.03196        -0.029780      0.115461     -0.031802
     -6.49692      5.14735     17.14904         0.069856     -0.043134     -0.004948
     -1.13124      5.14735     17.14904         0.082468     -0.002175     -0.010459
     -8.74189      2.21014      9.44690         0.011040      0.007293     -0.004100
     -3.33837      2.23652      9.45594        -0.029408     -0.013891      0.001805
     -9.56827      6.26988     14.85475        -0.028127     -0.045784      0.176666
     -4.20259      6.26988     14.85475         0.008317     -0.026420      0.048138
     -9.05040      4.51954     17.91888        -0.061130      0.120768      0.143499
     -3.68472      4.51954     17.91888        -0.074798      0.063962      0.238702
     -9.96000      0.02850     23.41890        -0.003568     -0.022360     -0.022309
     -4.56752      9.34210     22.09486        -0.001633      0.001441      0.000108
     -9.52196      9.33442     12.75600         0.005681      0.004008     -0.019220
     -4.15630      9.34059     12.76755         0.004097      0.005405     -0.020457
     -9.52461      3.05978     12.88827         0.027984      0.009094      0.118913
     -4.15893      3.05978     12.88827         0.060233      0.027778      0.136147
     -6.88349      7.71575     12.89364        -0.155565     -0.071560      0.740314
     -1.51781      7.71575     12.89364        -0.129580     -0.057932      0.731209
     -6.86594      4.59106     13.11763         0.070984     -0.191580     -0.067768
     -1.50026      4.59106     13.11763         0.089989     -0.196776     -0.024883
     -9.88567      3.16541     21.12810         0.008766      0.015477      0.002820
     -4.53403      3.17466     21.23165         0.005140     -0.002020      0.012029
     -9.90124      6.28771     21.25327         0.008822     -0.012539     -0.019307
     -4.55219      6.27504     21.25877         0.001499      0.005637      0.004962
     -7.26143      1.57845     21.31768         0.022979      0.008646      0.001096
     -1.83557      1.56814     21.27260        -0.002397     -0.011651      0.003361
     -7.26647      7.74599     21.47617         0.027339     -0.012905     -0.005712
     -1.81934      7.81577     21.47753        -0.015069      0.003759     -0.015566
 -----------------------------------------------------------------------------------
    total drift:                                0.021050     -0.046028      0.024603
```

The whole job in r²SCAN+rVV10, with the crystal's run, took 219 minutes on a machine with 60 CPU cores. For each point the relaxation's driver returned the following. Its force is the largest on a free atom, after the crystal's are taken off.

| Point | Energy (eV) | Work added back (eV) | Largest force (eV/Å) | Surface energy (J/m²) | Expected further fall (J/m²) | Electronic cycles |
| --- | --- | --- | --- | --- | --- | --- |
| 1 | −1418.8521 | −0.0288 | 0.355 | 0.7375 | 0.0099 | 110 |
| 2 | −1418.9616 | −0.0399 | 0.110 | 0.7279 | 0.0013 | 27 |
| 3 | −1418.9704 | −0.0358 | 0.054 | 0.7275 | 0.0005 | 24 |

At the lowest point, γ = (E_slab + W − N e_crystal)/2A = (−1418.9704 + (−0.0358) − 120 × (−11.90124))/(2 × 100.67) = 0.04541 eV/Å², or 0.728 J/m². PET-MAD gave 0.725. The largest force on a held atom is 0.76 eV/Å. The relaxation ends here, since a further step is expected to gain under 0.004 J/m².

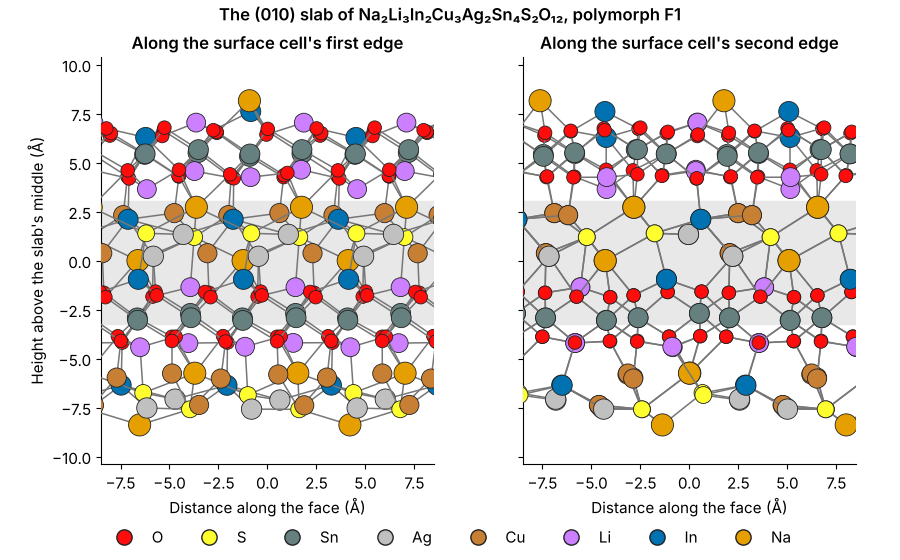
The (010) slab at its lowest point in DFT, seen edge on from two directions, with vacuum above and below. The grey band spans the atoms that were held where the crystal has them.

The crystal has a gap of 0.71 eV, but this slab has none. Its sides differ, so charge may pass between them, which PET-MAD can't test. So this γ is rough and has no error bar.

Once relaxed it has Na and In outermost on top and Na below. The atom that moved most is In 104, by 1.17 Å. The atoms are numbered in the order of VASP's output. In the table x and y lie in the face and z is the height above the slab's middle, all in Å. The move is from the atom's place in the crystal, and a positive outward move is away from the middle. Neighbours are counted out to the bonds' cutoffs.

| Atom | x | y | z | Move | Outward | Neighbours in the crystal, as cut and relaxed |
| --- | --- | --- | --- | --- | --- | --- |
| Li 1 | −9.649 | 5.973 | −4.394 | 0.176 | +0.113 | 3, 3, 4 |
| Li 2 | −4.294 | 5.947 | −4.421 | 0.215 | +0.140 | 3, 3, 4 |
| Li 3 | −6.774 | 1.550 | −4.211 | 0.102 | +0.101 | 3, 3, 3 |
| Li 4 | −1.392 | 1.545 | −4.198 | 0.090 | +0.087 | 3, 3, 3 |
| Li 5 | −6.873 | 1.281 | −1.357 | held |  | 4, 4, 4 |
| Li 6 | −1.507 | 1.281 | −1.357 | held |  | 4, 4, 4 |
| Li 7 | −9.920 | 9.316 | 4.261 | 0.160 | +0.143 | 3, 3, 3 |
| Li 8 | −4.627 | 9.328 | 3.649 | 0.489 | −0.469 | 3, 3, 3 |
| Li 9 | −7.074 | 4.776 | 4.571 | 0.287 | +0.282 | 3, 3, 3 |
| Li 10 | −1.786 | 4.769 | 4.640 | 0.369 | +0.351 | 3, 3, 3 |
| Li 11 | −7.161 | 4.685 | 7.044 | 0.239 | +0.002 | 4, 3, 3 |
| Li 12 | −1.921 | 4.698 | 7.041 | 0.285 | −0.001 | 4, 3, 3 |
| O 13 | −8.768 | 1.558 | −4.181 | 0.074 | +0.059 | 4, 4, 4 |
| O 14 | −3.394 | 1.563 | −4.185 | 0.076 | +0.062 | 4, 4, 4 |
| O 15 | −8.650 | 7.766 | −4.128 | 0.039 | +0.009 | 4, 4, 4 |
| O 16 | −3.303 | 7.761 | −4.094 | 0.062 | −0.024 | 4, 4, 4 |
| O 17 | −5.909 | 9.160 | −4.101 | 0.057 | +0.046 | 4, 4, 4 |
| O 18 | −0.546 | 9.144 | −4.118 | 0.079 | +0.063 | 4, 4, 4 |
| O 19 | −5.930 | 3.220 | −3.885 | 0.041 | −0.032 | 4, 4, 4 |
| O 20 | −0.564 | 3.225 | −3.885 | 0.039 | −0.032 | 4, 4, 4 |
| O 21 | −8.534 | 4.551 | −3.852 | 0.023 | −0.021 | 4, 4, 4 |
| O 22 | −3.163 | 4.545 | −3.857 | 0.021 | −0.016 | 4, 4, 4 |
| O 23 | −6.109 | 6.135 | −3.882 | 0.068 | +0.051 | 4, 4, 4 |
| O 24 | −0.738 | 6.137 | −3.878 | 0.062 | +0.047 | 4, 4, 4 |
| O 25 | −7.878 | 9.143 | −1.865 | held |  | 4, 4, 4 |
| O 26 | −2.513 | 9.143 | −1.865 | held |  | 4, 4, 4 |
| O 27 | −10.307 | 1.476 | −1.837 | held |  | 5, 5, 5 |
| O 28 | −4.941 | 1.476 | −1.837 | held |  | 5, 5, 5 |
| O 29 | −10.501 | 7.947 | −1.773 | held |  | 4, 4, 4 |
| O 30 | −5.136 | 7.947 | −1.773 | held |  | 4, 4, 4 |
| O 31 | −7.820 | 3.084 | −1.641 | held |  | 4, 4, 4 |
| O 32 | −2.455 | 3.084 | −1.641 | held |  | 4, 4, 4 |
| O 33 | −7.604 | 6.210 | −1.600 | held |  | 3, 3, 3 |
| O 34 | −2.238 | 6.210 | −1.600 | held |  | 3, 3, 3 |
| O 35 | −10.455 | 4.479 | −1.582 | held |  | 4, 4, 4 |
| O 36 | −5.089 | 4.479 | −1.582 | held |  | 4, 4, 4 |
| O 37 | −9.075 | 4.722 | 4.202 | 0.099 | −0.075 | 4, 4, 4 |
| O 38 | −3.733 | 4.741 | 4.191 | 0.128 | −0.085 | 4, 4, 4 |
| O 39 | −8.959 | 1.638 | 4.251 | 0.080 | −0.030 | 4, 4, 4 |
| O 40 | −3.665 | 1.592 | 4.287 | 0.104 | +0.006 | 4, 4, 4 |
| O 41 | −6.285 | 2.982 | 4.293 | 0.070 | −0.051 | 4, 4, 4 |
| O 42 | −0.899 | 3.012 | 4.261 | 0.096 | −0.084 | 4, 4, 4 |
| O 43 | −6.251 | 6.504 | 4.326 | 0.190 | −0.156 | 4, 4, 4 |
| O 44 | −0.909 | 6.482 | 4.359 | 0.163 | −0.124 | 4, 4, 4 |
| O 45 | −8.881 | 7.753 | 4.405 | 0.141 | −0.122 | 4, 4, 4 |
| O 46 | −3.654 | 7.981 | 4.607 | 0.343 | +0.080 | 4, 4, 5 |
| O 47 | −6.268 | 9.348 | 4.636 | 0.129 | +0.068 | 4, 4, 5 |
| O 48 | −1.068 | 9.347 | 4.474 | 0.144 | −0.094 | 4, 4, 4 |
| O 49 | −8.220 | 3.083 | 6.522 | 0.159 | −0.012 | 4, 4, 4 |
| O 50 | −2.761 | 3.116 | 6.382 | 0.250 | −0.152 | 4, 3, 3 |
| O 51 | −10.745 | 4.662 | 6.433 | 0.205 | −0.129 | 5, 4, 4 |
| O 52 | −5.428 | 4.696 | 6.359 | 0.295 | −0.202 | 5, 3, 3 |
| O 53 | −0.088 | 1.771 | 6.596 | 0.050 | −0.030 | 4, 4, 4 |
| O 54 | −5.507 | 1.775 | 6.625 | 0.074 | −0.001 | 4, 3, 3 |
| O 55 | −8.200 | 6.199 | 6.572 | 0.217 | −0.186 | 4, 3, 3 |
| O 56 | −2.806 | 6.257 | 6.504 | 0.264 | −0.254 | 4, 3, 3 |
| O 57 | −8.020 | 9.421 | 6.657 | 0.203 | −0.142 | 3, 3, 3 |
| O 58 | −2.560 | 9.469 | 6.746 | 0.116 | −0.053 | 3, 3, 3 |
| O 59 | −0.070 | 7.695 | 6.723 | 0.127 | −0.095 | 4, 3, 3 |
| O 60 | −5.529 | 7.603 | 6.786 | 0.169 | −0.031 | 4, 3, 3 |
| Na 61 | −4.269 | 6.476 | −8.384 | 0.448 | −0.015 | 6, 3, 3 |
| Na 62 | −7.088 | 5.095 | −5.745 | 0.394 | +0.069 | 6, 6, 6 |
| Na 63 | −1.615 | 5.076 | −5.739 | 0.330 | +0.063 | 6, 6, 6 |
| Na 64 | −9.570 | 0.017 | 0.000 | held |  | 6, 6, 6 |
| Na 65 | −4.205 | 0.017 | 0.000 | held |  | 6, 6, 6 |
| Na 66 | −7.157 | 7.934 | 2.724 | held |  | 6, 6, 6 |
| Na 67 | −1.792 | 7.934 | 2.724 | held |  | 6, 6, 6 |
| Na 68 | −9.883 | 3.338 | 8.160 | 0.288 | −0.239 | 6, 3, 3 |
| S 69 | −6.834 | 7.525 | −7.587 | 0.530 | +0.387 | 8, 6, 6 |
| S 70 | −1.677 | 7.509 | −7.589 | 0.588 | +0.389 | 8, 6, 6 |
| S 71 | −9.799 | 4.387 | −6.859 | 0.704 | −0.147 | 6, 4, 5 |
| S 72 | −4.457 | 4.430 | −6.753 | 0.778 | −0.253 | 6, 5, 6 |
| S 73 | −7.070 | 0.956 | 1.200 | held |  | 8, 8, 8 |
| S 74 | −1.705 | 0.956 | 1.200 | held |  | 8, 8, 8 |
| S 75 | −9.966 | 6.872 | 1.393 | held |  | 6, 6, 6 |
| S 76 | −4.600 | 6.872 | 1.393 | held |  | 6, 6, 6 |
| Cu 77 | −7.291 | 9.713 | −7.365 | 0.810 | −0.656 | 3, 2, 2 |
| Cu 78 | −1.927 | 9.718 | −7.383 | 0.798 | −0.637 | 3, 2, 2 |
| Cu 79 | −8.407 | 7.965 | −6.020 | 0.194 | −0.059 | 3, 3, 2 |
| Cu 80 | −3.094 | 7.964 | −5.969 | 0.199 | −0.110 | 3, 3, 2 |
| Cu 81 | −5.917 | 8.240 | −5.762 | 0.650 | −0.212 | 3, 3, 2 |
| Cu 82 | −0.606 | 8.255 | −5.812 | 0.639 | −0.162 | 3, 3, 2 |
| Cu 83 | −7.738 | 3.041 | 0.379 | held |  | 3, 3, 3 |
| Cu 84 | −2.372 | 3.041 | 0.379 | held |  | 3, 3, 3 |
| Cu 85 | −8.812 | 1.909 | 2.321 | held |  | 3, 3, 3 |
| Cu 86 | −3.446 | 1.909 | 2.321 | held |  | 3, 3, 3 |
| Cu 87 | −6.049 | 2.611 | 2.425 | held |  | 3, 3, 3 |
| Cu 88 | −0.683 | 2.611 | 2.425 | held |  | 3, 3, 3 |
| Ag 89 | −9.971 | 9.475 | −7.578 | 0.707 | −0.598 | 4, 2, 2 |
| Ag 90 | −4.628 | 9.554 | −7.520 | 0.798 | −0.657 | 4, 2, 2 |
| Ag 91 | −6.089 | 2.545 | −7.069 | 0.577 | +0.009 | 3, 3, 3 |
| Ag 92 | −0.709 | 2.534 | −7.115 | 0.572 | +0.056 | 3, 3, 3 |
| Ag 93 | −10.345 | 2.888 | 0.223 | held |  | 4, 4, 4 |
| Ag 94 | −4.979 | 2.888 | 0.223 | held |  | 4, 4, 4 |
| Ag 95 | −6.497 | 5.147 | 1.340 | held |  | 3, 3, 3 |
| Ag 96 | −1.131 | 5.147 | 1.340 | held |  | 3, 3, 3 |
| In 97 | −8.742 | 2.210 | −6.362 | 0.859 | +0.073 | 8, 8, 6 |
| In 98 | −3.338 | 2.237 | −6.353 | 0.887 | +0.064 | 8, 8, 6 |
| In 99 | −9.568 | 6.270 | −0.955 | held |  | 4, 4, 4 |
| In 100 | −4.203 | 6.270 | −0.955 | held |  | 4, 4, 4 |
| In 101 | −9.050 | 4.520 | 2.110 | held |  | 8, 8, 8 |
| In 102 | −3.685 | 4.520 | 2.110 | held |  | 8, 8, 8 |
| In 103 | −9.960 | 0.029 | 7.610 | 0.185 | +0.165 | 4, 3, 3 |
| In 104 | −4.600 | −0.038 | 6.286 | 1.166 | −1.159 | 4, 3, 5 |
| Sn 105 | −9.522 | 9.334 | −3.053 | 0.030 | +0.021 | 6, 6, 6 |
| Sn 106 | −4.156 | 9.341 | −3.042 | 0.030 | +0.009 | 6, 6, 6 |
| Sn 107 | −9.525 | 3.060 | −2.921 | held |  | 6, 6, 6 |
| Sn 108 | −4.159 | 3.060 | −2.921 | held |  | 6, 6, 6 |
| Sn 109 | −6.883 | 7.716 | −2.916 | held |  | 6, 6, 6 |
| Sn 110 | −1.518 | 7.716 | −2.916 | held |  | 6, 6, 6 |
| Sn 111 | −6.866 | 4.591 | −2.692 | held |  | 6, 6, 6 |
| Sn 112 | −1.500 | 4.591 | −2.692 | held |  | 6, 6, 6 |
| Sn 113 | −9.886 | 3.165 | 5.319 | 0.097 | −0.048 | 6, 6, 6 |
| Sn 114 | −4.534 | 3.175 | 5.422 | 0.115 | +0.056 | 6, 6, 6 |
| Sn 115 | −9.901 | 6.288 | 5.444 | 0.121 | −0.034 | 6, 6, 6 |
| Sn 116 | −4.552 | 6.275 | 5.449 | 0.128 | −0.029 | 6, 6, 6 |
| Sn 117 | −7.261 | 1.578 | 5.508 | 0.105 | +0.025 | 6, 6, 6 |
| Sn 118 | −1.836 | 1.568 | 5.463 | 0.071 | −0.020 | 6, 6, 6 |
| Sn 119 | −7.266 | 7.746 | 5.667 | 0.128 | −0.041 | 6, 6, 6 |
| Sn 120 | −1.819 | 7.816 | 5.668 | 0.082 | −0.039 | 6, 6, 6 |

These are the cut slab's bonds that have an atom within 2 Å of the outermost ones, with the same pairs of atoms after relaxing.

| Bond | Count | Mean and range as cut (Å) | Relaxed (Å) |
| --- | --- | --- | --- |
| Ag–In | 6 | 2.844 (2.74 to 2.98) | 2.776 (2.71 to 2.86) |
| Cu–In | 2 | 2.628 (2.63) | 2.561 (2.56) |
| In–O | 6 | 2.083 (2.07 to 2.09) | 2.102 (2.05 to 2.19) |
| Li–O | 6 | 1.988 (1.91 to 2.06) | 1.922 (1.86 to 2.00) |
| Na–O | 3 | 2.485 (2.46 to 2.51) | 2.364 (2.34 to 2.40) |
| Ag–S | 4 | 2.787 (2.56 to 3.01) | 2.783 (2.49 to 3.13) |
| Cu–S | 6 | 2.306 (2.28 to 2.34) | 2.219 (2.16 to 2.26) |
| In–S | 2 | 2.625 (2.62) | 2.482 (2.47 to 2.49) |
| Na–S | 9 | 3.055 (2.85 to 3.28) | 2.932 (2.62 to 3.09) |
| Sn–O | 24 | 2.091 (2.03 to 2.16) | 2.064 (2.00 to 2.12) |

No surface stress is taken from this slab, since a held atom is under more than 0.5 eV/Å or has lost a neighbour.

#### The (001) face

The slab has 60 atoms in 2 repeats of the crystal, and as cut is 16.9 Å thick between its outermost atoms, with 14.8 Å of vacuum. Its surface cell is 5.366 by 8.980 Å at 91.8°, with an area of 48.16 Å², and its k-mesh is 5×3×1. The cut breaks 2 Na–S bonds, 1 Na–O bond, 2 Sn–O bonds, 1 In–O bond and 1 Li–O bond in each surface cell. For speed the projectors are applied in real space, here and in the crystal's run. Its two sides differ, so a dipole correction is applied, and the energy is the mean of the two. The 20 atoms nearest the middle are held.

The crystal itself is calculated first, in a cell with the same surface vectors and a 5×3×3 mesh, so that errors of the mesh cancel. VASP printed:

```
  FREE ENERGIE OF THE ION-ELECTRON SYSTEM (eV)
  ---------------------------------------------------
  free  energy   TOTEN  =      -357.03256454 eV

  energy  without entropy=     -357.03256454  energy(sigma->0) =     -357.03256454

 POSITION                                       TOTAL-FORCE (eV/Angst)
 -----------------------------------------------------------------------------------
      4.21462      4.56227      4.72558        -0.015469     -0.021274      0.008706
      4.38564     -1.93700      5.96146        -0.033196      0.004697      0.021081
      1.38548      6.00055      0.42366         0.030479      0.017025      0.014315
      5.01997      3.99492      6.38790         0.002545      0.000344      0.006980
      2.23869      4.53639      4.75950        -0.016283      0.006805     -0.009293
      2.32891      3.44077      7.67832        -0.004531     -0.015997     -0.008465
      0.44543      5.69193      8.35434         0.010475     -0.014250      0.008229
      0.67187      6.65805      5.60944         0.000606      0.008635      0.013016
      3.06846      6.02776      7.20317         0.004594      0.000527     -0.004525
      2.43675      5.83696      2.01620         0.005801     -0.013640      0.001615
      4.90744      6.42699      0.56850         0.006527      0.000588     -0.006246
      5.06116      5.33539      3.22179         0.001097     -0.009931     -0.000347
      0.80361     -1.01945      2.88938        -0.002472      0.000586     -0.006351
      3.65416     -0.42662      1.26344        -0.016923     -0.005708     -0.005390
      3.43799     -1.56729      4.17348        -0.014731      0.015148     -0.000781
      1.68791     -1.11311      7.62294         0.003286      0.010841     -0.000967
      4.10079      4.22801      1.17453        -0.017177      0.000970     -0.005358
      1.29218      2.60789      1.69861         0.000253      0.012351     -0.046073
      4.18803      0.34071      7.16682        -0.022493     -0.006094      0.064513
      3.52024      0.30762      4.92628         0.020605      0.020321     -0.011909
      2.44631      1.72596      6.67049         0.027210      0.011593     -0.006784
     -0.15625      2.07141      6.05009         0.004909     -0.022619     -0.030728
      0.91352      0.10765      5.01486        -0.003028      0.005804     -0.050376
      4.76135      1.94985      3.29413         0.018601     -0.015071      0.031511
      2.20787      2.44885      4.15308        -0.013629     -0.000842      0.021532
      1.69000      0.19877      1.43468         0.000948      0.009634      0.013652
      1.42186      4.99496      6.63281        -0.001087      0.003571     -0.008635
      4.06322      4.54151      8.16815         0.008875      0.005269     -0.000117
      4.11284      6.95711      2.39310         0.011146     -0.003743     -0.000011
      1.45417      6.20251      3.74514         0.003063     -0.005543     -0.002794
 -----------------------------------------------------------------------------------
    total drift:                               -0.029721     -0.019869      0.044862
```

Its 30 atoms have −357.0326 eV, or −11.90109 eV each, and its largest force is 0.069 eV/Å. Those leftover forces are taken off the slab's, and the work that they do is added back to its energy, so that only the face moves the atoms.

The slab's point 1:

```
       N       E                     dE             d eps       ncg     rms          rms(c)
DAV:   1    -0.708452305582E+03   -0.70845E+03   -0.18829E+01  9456   0.402E+01    0.720E+00
DAV:   2    -0.707828454961E+03    0.62385E+00   -0.19351E+01  9768   0.418E+01    0.667E+00
DAV:   3    -0.707335108789E+03    0.49335E+00   -0.17034E+00  9488   0.175E+01    0.370E+00
DAV:   4    -0.707424814830E+03   -0.89706E-01   -0.81437E-01 10112   0.858E+00    0.398E+00
DAV:   5    -0.707400607390E+03    0.24207E-01   -0.17651E+00 10000   0.968E+00    0.316E+00
DAV:   6    -0.707455680288E+03   -0.55073E-01   -0.15971E+00  9944   0.118E+01    0.275E+00
DAV:   7    -0.707322100378E+03    0.13358E+00   -0.25280E-01 10136   0.662E+00    0.104E+00
DAV:   8    -0.707304788463E+03    0.17312E-01   -0.10192E-01  9776   0.223E+00    0.698E-01
DAV:   9    -0.707307586372E+03   -0.27979E-02   -0.36996E-02  9992   0.151E+00    0.907E-01
DAV:  10    -0.707330209724E+03   -0.22623E-01   -0.22109E-01  9912   0.318E+00    0.130E+00
DAV:  11    -0.707309012661E+03    0.21197E-01   -0.34475E-01  9512   0.365E+00    0.105E+00
DAV:  12    -0.707316809970E+03   -0.77973E-02   -0.19706E-02  9832   0.803E-01    0.743E-01
DAV:  13    -0.707312732879E+03    0.40771E-02   -0.39654E-03  9352   0.383E-01    0.683E-01
DAV:  14    -0.707310680437E+03    0.20524E-02   -0.15033E-03  5928   0.388E-01    0.658E-01
DAV:  15    -0.707304996623E+03    0.56838E-02   -0.75780E-03  5824   0.136E+00    0.309E-01
DAV:  16    -0.707301212088E+03    0.37845E-02   -0.51630E-03  7904   0.347E-01    0.207E-01
DAV:  17    -0.707301668069E+03   -0.45598E-03   -0.92455E-04  8488   0.197E-01    0.186E-01
DAV:  18    -0.707302080587E+03   -0.41252E-03   -0.17442E-03  6632   0.450E-01    0.223E-01
DAV:  19    -0.707303289616E+03   -0.12090E-02   -0.35085E-03  5248   0.607E-01    0.234E-01
DAV:  20    -0.707301570362E+03    0.17193E-02   -0.19270E-03  6992   0.225E-01    0.420E-02
DAV:  21    -0.707302700232E+03   -0.11299E-02   -0.50949E-04  6904   0.133E-01    0.766E-02
DAV:  22    -0.707302790982E+03   -0.90750E-04   -0.72413E-05  4912   0.758E-02    0.538E-02
DAV:  23    -0.707302757385E+03    0.33597E-04   -0.28218E-05  4336   0.715E-02    0.794E-02
DAV:  24    -0.707302860629E+03   -0.10324E-03   -0.21397E-04  4272   0.160E-01    0.220E-02
DAV:  25    -0.707302693171E+03    0.16746E-03   -0.16894E-04  5504   0.822E-02    0.240E-02
DAV:  26    -0.707302829743E+03   -0.13657E-03   -0.49331E-05  4784   0.541E-02    0.341E-02
DAV:  27    -0.707302874305E+03   -0.44562E-04   -0.22878E-05  4352   0.608E-02    0.249E-02
DAV:  28    -0.707302852273E+03    0.22032E-04   -0.24983E-05  4584   0.550E-02    0.231E-02
DAV:  29    -0.707302850799E+03    0.14732E-05   -0.10017E-04  4664   0.893E-02
   1 F= -.70730285E+03 E0= -.70729498E+03  d E =-.157428E-01

  FREE ENERGIE OF THE ION-ELECTRON SYSTEM (eV)
  ---------------------------------------------------
  free  energy   TOTEN  =      -707.30285080 eV

  energy  without entropy=     -707.28710797  energy(sigma->0) =     -707.29497939

 dipolmoment           0.000000      0.000000      0.085035 electrons x Angstroem

 POSITION                                       TOTAL-FORCE (eV/Angst)
 -----------------------------------------------------------------------------------
      4.21419      4.70505     10.94302         0.014030      0.059873      0.038013
      4.12949      7.04174     12.28691        -0.007602      0.003974      0.008949
      1.35341      2.69270     15.43713         0.031610      0.051839      0.059884
      4.14060      1.28035     19.70236        -0.036171      0.039460     -0.017432
      4.10590      3.70068     21.03101        -0.036592     -0.009494     -0.019380
      1.02439      0.05026     24.29254         0.076451      0.039198      0.016502
      3.52163      8.95543      7.98517        -0.017151      0.070444      0.106353
      2.57509      6.04865      8.26244         0.047708      0.036647     -0.028078
      0.60812      8.01678      9.20764        -0.055498     -0.031756     -0.073949
      5.05242      5.47127      9.33267        -0.047650     -0.043438     -0.053362
      3.15184      7.35943     10.63473        -0.002134     -0.023516     -0.178816
      2.21929      4.53023     10.97169         0.004630     -0.101587     -0.101743
      0.63176      6.61232     11.84008         0.003441      0.054567     -0.001508
      5.00876      4.00140     12.60822        -0.017965     -0.072237     -0.081783
      3.06846      6.02776     13.43864        -0.068715     -0.125598      0.170826
      2.32891      3.44077     13.91379        -0.099160     -0.135312     -0.069850
      0.44543      5.69193     14.58981        -0.020437     -0.059825     -0.092636
      4.87537      3.11915     15.58197        -0.001754     -0.026972     -0.174501
      3.34260      5.24140     16.27692        -0.006112      0.032955     -0.094851
      2.40468      2.52911     17.02967         0.024718     -0.062504     -0.094219
      0.49205      4.64857     17.90285        -0.023205      0.135896     -0.094826
      5.02909      2.02755     18.23526        -0.064349     -0.066470     -0.149309
      3.13213      4.09525     19.17929         0.002454     -0.000982      0.048501
      2.18278      1.22088     19.78724        -0.007925      0.000599      0.013699
      0.66089      3.40582     20.58570        -0.020754      0.008814      0.054724
      4.95834      0.69758     21.29088        -0.035758     -0.010429      0.101038
      3.03100      2.71946     22.28029         0.024919     -0.029711      0.033178
      2.19653      0.16404     22.69009        -0.030853     -0.091120     -0.004877
      0.36400      2.40533     23.30278        -0.035026     -0.022920      0.031155
      4.30692      8.95931     24.49791        -0.069279      0.020156      0.008117
      3.79237      4.16615      7.82503         0.018030      0.026272     -0.038049
      1.40842      7.86276     13.85841         0.015149     -0.083796      0.066823
      4.06872      0.92017     16.18800        -0.002132      0.044364      0.033844
      1.52826      4.37017     23.10129        -0.001072     -0.016317      0.000598
      1.18718      2.57297      8.04535         0.056399      0.004520     -0.116771
      4.18803      0.34071     13.40229         0.134112      0.040599      0.421923
      0.98062      8.27591     16.71209         0.029405      0.026194     -0.012692
      3.91006      5.97170     22.10177        -0.045268     -0.115933      0.154364
      3.39986      0.26665     11.25724         0.182088      0.134471     -0.051336
      5.13503      2.09732     12.23629        -0.021514      0.024739      0.100267
      2.44631      1.72596     12.90596        -0.004046      0.335179     -0.019902
      3.19202      5.95709     19.92911         0.153995      0.068158     -0.038996
      4.79033      7.77830     21.06679        -0.039650     -0.003295      0.011053
      2.27694      7.44785     21.87999         0.042533      0.007793     -0.019244
      4.61846      1.64869      9.41245         0.119170     -0.028405     -0.140858
      0.82781      0.07725     11.30658         0.027262     -0.086659     -0.131859
      4.44979      7.61787     18.30760        -0.007775     -0.157580      0.085390
      0.61727      5.75720     20.22103         0.013246     -0.070396     -0.030745
      1.76783      0.05874      7.31142        -0.047175     -0.147367      0.035599
      2.08092      2.41844     10.37880        -0.227372     -0.017168      0.130829
      1.37844      5.86679     16.44815        -0.081042     -0.072044      0.249225
      1.86237      8.09908     19.23956        -0.110299      0.080457     -0.023386
      4.09858      7.25497      8.82946        -0.042111     -0.060090      0.150985
      1.46376      6.22401      9.94780         0.007727      0.099449      0.003385
      1.42186      4.99496     12.86828         0.008219      0.051999     -0.250474
      4.06322      4.54151     14.40362         0.043887      0.031238      0.155363
      4.08077      3.64926     17.40657         0.170150      0.040845      0.131886
      1.42210      2.89466     18.75862        -0.023224      0.081313     -0.111645
      1.34142      1.74958     21.67103         0.054164      0.093889      0.000300
      4.06242      1.21017     23.14971         0.051270      0.027016     -0.105699
 -----------------------------------------------------------------------------------
    total drift:                                0.053464      0.038230      0.118223
```

The slab's point 2, which is its lowest:

```
       N       E                     dE             d eps       ncg     rms          rms(c)
DAV:   1    -0.707378870212E+03   -0.70738E+03   -0.19944E-05  3968   0.676E-02    0.912E-02
DAV:   2    -0.707379476926E+03   -0.60671E-03   -0.32573E-04  4624   0.336E-01    0.217E-01
DAV:   3    -0.707378079849E+03    0.13971E-02   -0.48024E-04  4368   0.369E-01    0.998E-02
DAV:   4    -0.707379051725E+03   -0.97188E-03   -0.28989E-04  4288   0.175E-01    0.558E-02
DAV:   5    -0.707378612458E+03    0.43927E-03   -0.17578E-04  5648   0.120E-01    0.160E-02
DAV:   6    -0.707378805048E+03   -0.19259E-03   -0.39493E-05  4512   0.622E-02    0.913E-03
DAV:   7    -0.707378767151E+03    0.37896E-04   -0.15037E-05  4120   0.482E-02    0.708E-03
DAV:   8    -0.707378758984E+03    0.81673E-05   -0.10633E-05  4144   0.484E-02
   1 F= -.70737876E+03 E0= -.70737278E+03  d E =-.119614E-01

  FREE ENERGIE OF THE ION-ELECTRON SYSTEM (eV)
  ---------------------------------------------------
  free  energy   TOTEN  =      -707.37875898 eV

  energy  without entropy=     -707.36679762  energy(sigma->0) =     -707.37277830

 dipolmoment           0.000000      0.000000      0.051335 electrons x Angstroem

 POSITION                                       TOTAL-FORCE (eV/Angst)
 -----------------------------------------------------------------------------------
      4.21176      4.75947     10.96645         0.002926     -0.015477     -0.008056
      4.12593      7.06759     12.28741        -0.016158     -0.012713      0.043389
      1.35341      2.69270     15.43713         0.034796      0.048550      0.056737
      4.13574      1.29624     19.70997         0.003096     -0.003588      0.024951
      4.09100      3.69332     21.01229        -0.042199      0.002155      0.040556
      1.02002      0.10776     24.32055         0.010422      0.026231     -0.007319
      3.48759      8.95574      8.02989        -0.016220      0.036559     -0.007614
      2.56705      6.05879      8.25351         0.009692     -0.007725      0.026160
      0.59567      8.00475      9.20153        -0.000549     -0.004915      0.024077
      5.04384      5.46242      9.32947        -0.003029     -0.014097      0.018989
      3.13988      7.37002     10.63716        -0.006165      0.029697      0.021765
      2.21484      4.52171     10.96006         0.000694      0.009617      0.008817
      0.62380      6.60840     11.83794        -0.003700      0.005361      0.027814
      5.01289      3.98875     12.60378        -0.012519      0.031710      0.021057
      3.06846      6.02776     13.43864        -0.029060     -0.111259      0.111319
      2.32891      3.44077     13.91379        -0.086780     -0.100874     -0.051266
      0.44543      5.69193     14.58981        -0.029193     -0.069034     -0.097366
      4.87537      3.11915     15.58197        -0.003878     -0.029704     -0.171080
      3.34260      5.24140     16.27692        -0.004219      0.029171     -0.081800
      2.40468      2.52911     17.02967         0.028925     -0.059132     -0.077076
      0.49205      4.64857     17.90285        -0.004806      0.109681     -0.078870
      5.02909      2.02755     18.23526        -0.064318     -0.086793     -0.137426
      3.13675      4.08729     19.18810        -0.018800      0.025935      0.009634
      2.17887      1.21804     19.79232        -0.007814      0.013129     -0.003922
      0.65261      3.39561     20.59151         0.000341      0.012299      0.012580
      4.95296      0.68278     21.30379        -0.000065      0.028493      0.026922
      3.03200      2.70975     22.28405         0.007648     -0.009912     -0.003135
      2.18587      0.15186     22.69462        -0.031212     -0.037529     -0.000366
      0.36796      2.38332     23.31990         0.012935     -0.014560      0.003250
      4.28677      8.97415     24.52652         0.004348      0.000615     -0.011835
      3.81098      4.18941      7.78836         0.014484      0.006756     -0.036618
      1.40842      7.86276     13.85841        -0.001350     -0.062990      0.028040
      4.06872      0.92017     16.18800        -0.000994      0.043231      0.029954
      1.53031      4.35050     23.14191        -0.000536     -0.022168      0.013263
      1.26301      2.56423      7.98428         0.031275     -0.004164     -0.003592
      4.18803      0.34071     13.40229         0.115264     -0.046674      0.403640
      0.98062      8.27591     16.71209         0.045818      0.038238     -0.040957
      3.88842      5.93354     22.12511        -0.062104     -0.037946      0.152892
      3.48164      0.34099     11.21105         0.014214      0.015370     -0.025054
      5.17325      2.07592     12.33661         0.023188     -0.048357     -0.035594
      2.44631      1.72596     12.90596         0.011950      0.284040     -0.110448
      3.23977      5.97021     19.92574         0.057340      0.038219     -0.011396
      4.76264      7.75729     21.08488        -0.006262     -0.035958     -0.075988
      2.28383      7.43276     21.91126         0.062675      0.014302     -0.014450
      4.68187      1.65289      9.29989        -0.033927     -0.018869      0.076027
      0.87563      0.09392     11.26106        -0.002910      0.014143     -0.050835
      4.44979      7.61787     18.30760         0.016109     -0.152054      0.104328
      0.65578      5.74421     20.26539        -0.030503     -0.000160     -0.075467
      1.47921      8.94587      7.26454        -0.010526     -0.023992     -0.023469
      2.06075      2.42468     10.35453        -0.041647      0.001866     -0.015749
      1.37844      5.86679     16.44815        -0.100601     -0.066793      0.262629
      1.84460      8.09797     19.24789        -0.045473      0.005772      0.010388
      4.08716      7.25017      8.84584         0.021989      0.005763     -0.020168
      1.45684      6.22423      9.94457        -0.005235     -0.000513     -0.035675
      1.42186      4.99496     12.86828        -0.020591      0.025766     -0.380548
      4.06322      4.54151     14.40362         0.072054      0.020356      0.088088
      4.08077      3.64926     17.40657         0.183558      0.063052      0.150816
      1.42210      2.89466     18.75862        -0.052661      0.093462     -0.068544
      1.33955      1.74553     21.67727        -0.015213      0.008873     -0.021984
      4.05782      1.19856     23.14966         0.025473      0.009538     -0.014415
 -----------------------------------------------------------------------------------
    total drift:                                0.048810      0.005747     -0.014565
```

The whole job in r²SCAN+rVV10, with the crystal's run, took 106 minutes on a machine with 16 CPU cores. For each point the relaxation's driver returned the following. Its force is the largest on a free atom, after the crystal's are taken off.

| Point | Energy (eV) | Work added back (eV) | Largest force (eV/Å) | Surface energy (J/m²) | Expected further fall (J/m²) | Electronic cycles |
| --- | --- | --- | --- | --- | --- | --- |
| 1 | −707.2950 | −0.0413 | 0.242 | 1.1192 | 0.0109 | 29 |
| 2 | −707.3728 | −0.0358 | 0.104 | 1.1072 | 0.0012 | 8 |

At the lowest point, γ = (E_slab + W − N e_crystal)/2A = (−707.3728 + (−0.0358) − 60 × (−11.90109))/(2 × 48.16) = 0.06911 eV/Å², or 1.107 J/m². PET-MAD gave 1.083. The largest force on a held atom is 0.42 eV/Å. The relaxation ends here, since a further step is expected to gain under 0.004 J/m².

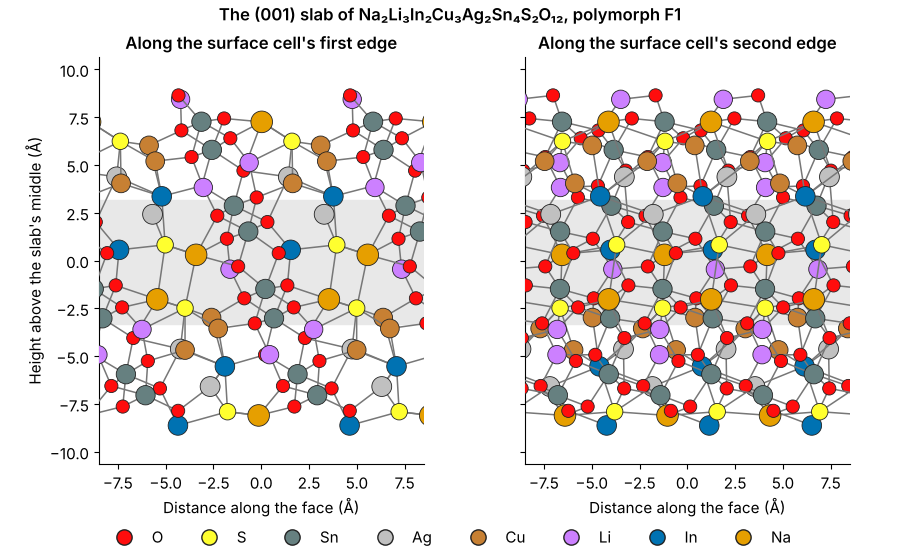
The (001) slab at its lowest point in DFT, seen edge on from two directions, with vacuum above and below. The grey band spans the atoms that were held where the crystal has them.

The crystal has a gap of 0.71 eV, but this slab has none. Its sides differ, so charge may pass between them, which PET-MAD can't test. So this γ is rough and has no error bar.

To test the mesh, the first point is run again on 6×4×1, with the crystal on 6×4×4. The crystal's energy and then the slab's:

```
  FREE ENERGIE OF THE ION-ELECTRON SYSTEM (eV)
  ---------------------------------------------------
  free  energy   TOTEN  =      -357.03177232 eV

  energy  without entropy=     -357.03177232  energy(sigma->0) =     -357.03177232

  FREE ENERGIE OF THE ION-ELECTRON SYSTEM (eV)
  ---------------------------------------------------
  free  energy   TOTEN  =      -707.31838035 eV

  energy  without entropy=     -707.30624360  energy(sigma->0) =     -707.31231197
```

With −0.0418 eV of work added back, they give 1.1160 J/m² against 1.1192, a change of −0.0032.

Once relaxed it has O and Li outermost on top and In and Na below. The atom that moved most is Li 6, by 0.79 Å. The atoms are numbered in the order of VASP's output. In the table x and y lie in the face and z is the height above the slab's middle, all in Å. The move is from the atom's place in the crystal, and a positive outward move is away from the middle. Neighbours are counted out to the bonds' cutoffs.

| Atom | x | y | z | Move | Outward | Neighbours in the crystal, as cut and relaxed |
| --- | --- | --- | --- | --- | --- | --- |
| Li 1 | 4.212 | 4.759 | −4.919 | 0.197 | −0.005 | 3, 3, 3 |
| Li 2 | 4.126 | 7.068 | −3.598 | 0.097 | −0.090 | 4, 4, 4 |
| Li 3 | 1.353 | 2.693 | −0.448 | held |  | 3, 3, 3 |
| Li 4 | 4.136 | 1.296 | 3.825 | 0.069 | −0.029 | 3, 3, 3 |
| Li 5 | 4.091 | 3.693 | 5.127 | 0.056 | +0.037 | 4, 4, 4 |
| Li 6 | 0.741 | 9.084 | 8.436 | 0.790 | +0.105 | 3, 2, 2 |
| O 7 | 3.488 | 8.956 | −7.855 | 0.678 | −0.531 | 3, 2, 3 |
| O 8 | 2.567 | 6.059 | −7.631 | 0.257 | −0.002 | 4, 3, 3 |
| O 9 | 0.596 | 8.005 | −6.683 | 0.115 | −0.077 | 4, 4, 4 |
| O 10 | 5.044 | 5.462 | −6.556 | 0.181 | +0.128 | 4, 4, 4 |
| O 11 | 3.140 | 7.370 | −5.248 | 0.232 | −0.228 | 4, 4, 4 |
| O 12 | 2.215 | 4.522 | −4.925 | 0.045 | +0.035 | 4, 4, 4 |
| O 13 | 0.624 | 6.608 | −4.047 | 0.069 | +0.007 | 5, 5, 5 |
| O 14 | 5.013 | 3.989 | −3.281 | 0.022 | +0.020 | 4, 4, 4 |
| O 15 | 3.068 | 6.028 | −2.446 | held |  | 4, 4, 4 |
| O 16 | 2.329 | 3.441 | −1.971 | held |  | 4, 4, 4 |
| O 17 | 0.445 | 5.692 | −1.295 | held |  | 4, 4, 4 |
| O 18 | 4.875 | 3.119 | −0.303 | held |  | 4, 4, 4 |
| O 19 | 3.343 | 5.241 | 0.392 | held |  | 3, 3, 3 |
| O 20 | 2.405 | 2.529 | 1.145 | held |  | 4, 4, 4 |
| O 21 | 0.492 | 4.649 | 2.018 | held |  | 4, 4, 4 |
| O 22 | 5.029 | 2.028 | 2.350 | held |  | 4, 4, 4 |
| O 23 | 3.137 | 4.087 | 3.303 | 0.017 | +0.001 | 4, 4, 4 |
| O 24 | 2.179 | 1.218 | 3.907 | 0.035 | +0.019 | 4, 4, 4 |
| O 25 | 0.653 | 3.396 | 4.707 | 0.057 | −0.031 | 5, 5, 5 |
| O 26 | 4.953 | 0.683 | 5.419 | 0.104 | −0.098 | 4, 4, 4 |
| O 27 | 3.032 | 2.710 | 6.399 | 0.068 | +0.067 | 4, 4, 4 |
| O 28 | 2.186 | 0.152 | 6.810 | 0.113 | +0.003 | 4, 4, 4 |
| O 29 | 0.368 | 2.383 | 7.435 | 0.066 | −0.048 | 4, 3, 3 |
| O 30 | 4.287 | 8.974 | 8.642 | 0.373 | +0.167 | 4, 2, 2 |
| Na 31 | 3.811 | 4.189 | −8.097 | 0.478 | −0.378 | 6, 4, 4 |
| Na 32 | 1.408 | 7.863 | −2.027 | held |  | 6, 6, 6 |
| Na 33 | 4.069 | 0.920 | 0.303 | held |  | 6, 6, 6 |
| Na 34 | 1.530 | 4.351 | 7.257 | 0.567 | +0.505 | 6, 5, 5 |
| S 35 | 1.263 | 2.564 | −7.901 | 0.073 | −0.050 | 6, 5, 5 |
| S 36 | 4.188 | 0.341 | −2.483 | held |  | 8, 8, 8 |
| S 37 | 0.981 | 8.276 | 0.827 | held |  | 6, 6, 6 |
| S 38 | 3.888 | 5.934 | 6.240 | 0.094 | −0.055 | 8, 7, 7 |
| Cu 39 | 3.482 | 0.341 | −4.674 | 0.071 | −0.049 | 3, 3, 3 |
| Cu 40 | 5.173 | 2.076 | −3.548 | 0.063 | −0.051 | 3, 3, 3 |
| Cu 41 | 2.446 | 1.726 | −2.979 | held |  | 3, 3, 3 |
| Cu 42 | 3.240 | 5.970 | 4.041 | 0.035 | −0.014 | 3, 3, 3 |
| Cu 43 | 4.763 | 7.757 | 5.200 | 0.138 | +0.021 | 3, 3, 3 |
| Cu 44 | 2.284 | 7.433 | 6.026 | 0.275 | +0.227 | 3, 3, 3 |
| Ag 45 | 4.682 | 1.653 | −6.585 | 0.384 | +0.230 | 3, 3, 4 |
| Ag 46 | 0.876 | 0.094 | −4.624 | 0.042 | −0.011 | 4, 4, 4 |
| Ag 47 | 4.450 | 7.618 | 2.423 | held |  | 3, 3, 3 |
| Ag 48 | 0.656 | 5.744 | 4.380 | 0.245 | +0.237 | 4, 4, 4 |
| In 49 | 1.759 | −0.030 | −8.620 | 0.471 | +0.406 | 4, 3, 3 |
| In 50 | 2.061 | 2.425 | −5.530 | 0.153 | +0.034 | 8, 8, 8 |
| In 51 | 1.378 | 5.867 | 0.563 | held |  | 4, 4, 4 |
| In 52 | 1.845 | 8.098 | 3.363 | 0.098 | +0.081 | 8, 8, 8 |
| Sn 53 | 4.087 | 7.250 | −7.039 | 0.366 | −0.217 | 6, 5, 5 |
| Sn 54 | 1.457 | 6.224 | −5.940 | 0.042 | +0.036 | 6, 6, 6 |
| Sn 55 | 1.422 | 4.995 | −3.017 | held |  | 6, 6, 6 |
| Sn 56 | 4.063 | 4.542 | −1.481 | held |  | 6, 6, 6 |
| Sn 57 | 4.081 | 3.649 | 1.522 | held |  | 6, 6, 6 |
| Sn 58 | 1.422 | 2.895 | 2.874 | held |  | 6, 6, 6 |
| Sn 59 | 1.340 | 1.746 | 5.792 | 0.083 | +0.031 | 6, 6, 6 |
| Sn 60 | 4.058 | 1.199 | 7.265 | 0.054 | −0.032 | 6, 5, 5 |

These are the cut slab's bonds that have an atom within 2 Å of the outermost ones, with the same pairs of atoms after relaxing.

| Bond | Count | Mean and range as cut (Å) | Relaxed (Å) |
| --- | --- | --- | --- |
| Ag–O | 1 | 2.408 (2.41) | 2.319 (2.32) |
| Cu–O | 1 | 1.993 (1.99) | 1.905 (1.91) |
| In–O | 2 | 2.081 (2.07 to 2.09) | 2.239 (2.15 to 2.33) |
| Li–O | 2 | 1.928 (1.90 to 1.96) | 1.918 (1.83 to 2.00) |
| Na–O | 5 | 2.487 (2.46 to 2.52) | 2.436 (2.29 to 2.86) |
| Ag–S | 1 | 2.564 (2.56) | 2.520 (2.52) |
| In–S | 2 | 2.540 (2.46 to 2.62) | 2.621 (2.50 to 2.74) |
| Na–S | 4 | 3.132 (2.93 to 3.28) | 3.213 (3.02 to 3.55) |
| Sn–O | 14 | 2.077 (2.02 to 2.16) | 2.049 (1.90 to 2.19) |

#### The (1 0 −1) face

The slab has 60 atoms in 2 repeats of the crystal, and as cut is 9.5 Å thick between its outermost atoms, with 14.8 Å of vacuum. Its surface cell is 8.980 by 10.791 Å at 108.8°, with an area of 91.75 Å², and its k-mesh is 3×3×1. The cut breaks 2 Na–O bonds, 3 Na–S bonds, 4 Sn–O bonds, 1 In–O bond, 3 Li–O bonds, 2 Ag–S bonds, 1 Ag–In bond and 1 Cu–In bond in each surface cell. For speed the projectors are applied in real space, here and in the crystal's run. Its two sides differ, so a dipole correction is applied, and the energy is the mean of the two. The 27 atoms nearest the middle are held.

The crystal itself is calculated first, in a cell with the same surface vectors and a 3×3×5 mesh, so that errors of the mesh cancel. VASP printed:

```
  FREE ENERGIE OF THE ION-ELECTRON SYSTEM (eV)
  ---------------------------------------------------
  free  energy   TOTEN  =      -357.03146952 eV

  energy  without entropy=     -357.03146952  energy(sigma->0) =     -357.03146952

 POSITION                                       TOTAL-FORCE (eV/Angst)
 -----------------------------------------------------------------------------------
     -1.41308      9.05982      4.15099         0.015735     -0.008235     -0.008010
      1.06569     10.10561      3.49166        -0.001844     -0.015722     -0.027604
      0.11255      3.93970      3.96126         0.013082      0.025015     -0.007292
     -2.00522     10.89090      3.97679        -0.001827      0.007261     -0.004336
     -1.37745      8.07795      2.43613         0.008035     -0.014370     -0.007741
     -2.47535     10.61438      0.99072        -0.015715     -0.007400     -0.002781
      3.13858      2.79509      3.69531        -0.015522      0.013157      0.003755
      0.79195      8.04061      0.71244         0.006747      0.013385     -0.003930
      0.08737     10.62559      1.93812        -0.001654      0.000587      0.003854
     -0.08368      5.84303      4.04475        -0.013781      0.004441      0.004260
      0.59617      3.12795      2.31526         0.002885     -0.001767      0.005603
     -0.49968      5.46879      1.06037        -0.010276     -0.000647      0.002037
      2.09428      5.64875      2.01215         0.000839     -0.005387      0.001624
      2.76510      2.97487      0.70015        -0.006190     -0.011761     -0.013182
      1.46472      8.09065      3.60268         0.013068     -0.007253     -0.011603
      1.97315     10.16643      0.34684        -0.001052     -0.004242      0.006653
      7.40358      3.20104      1.25365        -0.005424     -0.008325      0.007007
      5.70466      4.93334      3.13802         0.013310     -0.037745      0.023766
      3.34845     11.07641      2.76608        -0.009790      0.042207     -0.053216
      3.33616      8.80935      3.33823         0.016424      0.000648      0.023242
      4.78723      9.78123      1.56140         0.009335      0.011389      0.024644
      5.04653     10.66692      4.26091        -0.019399     -0.023025      0.018536
      3.21742      7.54905      1.04904         0.006624     -0.043726      0.023917
      5.10596      5.32368      0.67537        -0.012492      0.039374     -0.003269
      5.51720      7.50792      2.66415         0.000242      0.012313     -0.023521
      3.28432      4.87168      3.55028         0.009856      0.013942     -0.006695
     -0.89368      9.27695      0.78836         0.004789     -0.007321      0.004276
      2.04312      1.72283      2.25884         0.004046      0.006813      0.007221
      1.15076      4.29761      0.71342        -0.004199      0.006230      0.009138
      0.31228      6.83174      2.32603        -0.005853      0.000161      0.003646
 -----------------------------------------------------------------------------------
    total drift:                               -0.005929     -0.002008     -0.032426
```

Its 30 atoms have −357.0315 eV, or −11.90105 eV each, and its largest force is 0.069 eV/Å. Those leftover forces are taken off the slab's, and the work that they do is added back to its energy, so that only the face moves the atoms.

The slab's point 1:

```
       N       E                     dE             d eps       ncg     rms          rms(c)
DAV:   1    -0.700952751912E+03   -0.70095E+03   -0.11672E+01  5880   0.272E+01    0.762E+00
DAV:   2    -0.700854817619E+03    0.97934E-01   -0.23756E+00  5760   0.146E+01    0.372E+00
DAV:   3    -0.700853288252E+03    0.15294E-02   -0.44425E-01  6480   0.470E+00    0.330E+00
DAV:   4    -0.700832324380E+03    0.20964E-01   -0.85826E-02  6408   0.280E+00    0.249E+00
DAV:   5    -0.700822967208E+03    0.93572E-02   -0.17978E-01  6320   0.525E+00    0.880E-01
DAV:   6    -0.700819925205E+03    0.30420E-02   -0.78703E-02  5976   0.303E+00    0.923E-01
DAV:   7    -0.700820502642E+03   -0.57744E-03   -0.14116E-02  6432   0.794E-01    0.918E-01
DAV:   8    -0.700820634715E+03   -0.13207E-03   -0.18331E-03  6088   0.307E-01    0.880E-01
DAV:   9    -0.700821075182E+03   -0.44047E-03   -0.51214E-04  5336   0.288E-01    0.753E-01
DAV:  10    -0.700824629866E+03   -0.35547E-02   -0.12525E-02  6072   0.113E+00    0.494E-01
DAV:  11    -0.700822602776E+03    0.20271E-02   -0.60587E-03  5888   0.775E-01    0.355E-01
DAV:  12    -0.700822042917E+03    0.55986E-03   -0.18256E-03  5912   0.296E-01    0.260E-01
DAV:  13    -0.700822190688E+03   -0.14777E-03   -0.52396E-04  5424   0.146E-01    0.232E-01
DAV:  14    -0.700822505643E+03   -0.31495E-03   -0.52865E-04  4872   0.254E-01    0.146E-01
DAV:  15    -0.700823481331E+03   -0.97569E-03   -0.14170E-03  5408   0.303E-01    0.665E-02
DAV:  16    -0.700823666216E+03   -0.18488E-03   -0.52585E-04  5400   0.145E-01    0.740E-02
DAV:  17    -0.700823905290E+03   -0.23907E-03   -0.55406E-05  3040   0.810E-02    0.634E-02
DAV:  18    -0.700824812251E+03   -0.90696E-03   -0.47635E-04  4512   0.120E-01    0.426E-02
DAV:  19    -0.700825471638E+03   -0.65939E-03   -0.29887E-04  4384   0.160E-01    0.660E-02
DAV:  20    -0.700825733957E+03   -0.26232E-03   -0.19070E-04  4032   0.782E-02    0.684E-02
DAV:  21    -0.700825835695E+03   -0.10174E-03   -0.37756E-05  2904   0.807E-02    0.562E-02
DAV:  22    -0.700826108069E+03   -0.27237E-03   -0.37529E-04  4536   0.132E-01    0.241E-02
DAV:  23    -0.700826193771E+03   -0.85702E-04   -0.73773E-05  3224   0.845E-02    0.257E-02
DAV:  24    -0.700826201469E+03   -0.76978E-05   -0.20144E-05  2728   0.629E-02
   1 F= -.70082620E+03 E0= -.70082620E+03  d E =-.171548E-22

  FREE ENERGIE OF THE ION-ELECTRON SYSTEM (eV)
  ---------------------------------------------------
  free  energy   TOTEN  =      -700.82620147 eV

  energy  without entropy=     -700.82620147  energy(sigma->0) =     -700.82620147

 dipolmoment           0.000000      0.000000      0.053270 electrons x Angstroem

 POSITION                                       TOTAL-FORCE (eV/Angst)
 -----------------------------------------------------------------------------------
      1.06569     10.10561     10.55482        -0.380951     -0.093118     -0.124016
      0.11255      3.93970     11.02442         0.166365      0.110024      0.521609
     -1.41308      9.05982     11.21415         0.013190     -0.076154     -0.253311
      4.72838      5.49543     15.09483         0.058303      0.056986     -0.040515
     -1.06230      6.95413     15.19022         0.108259      0.064386      0.045887
      2.48187      1.90401     15.49180         0.105635     -0.041656      0.025608
      2.53257      2.93460      7.63597         0.056980     -0.024458     -0.002482
      1.07780      8.05714      7.85836        -0.236989      0.035884     -0.132651
      0.86115      0.38890      8.16367         0.144913     -0.097130     -0.243969
     -0.37605      5.40152      8.00552        -0.040644     -0.092552     -0.053158
      3.47194      0.31693      8.87284        -0.141227      0.115813      0.044993
      2.17601      5.67402      9.08675        -0.170317     -0.009644     -0.086013
      0.47677      3.04359      9.45354         0.034190      0.134893     -0.093391
     -1.40379      8.03620      9.40380        -0.028796     -0.002188     -0.125653
      1.46472      8.09065     10.66584         0.006447      0.088583      0.437497
      3.13858      2.79509     10.75848        -0.197252     -0.121079     -0.547630
      1.46702      0.67394     11.03996        -0.034157      0.011831      0.416008
     -0.08368      5.84303     11.10791         0.139853      0.188885     -0.886280
      2.59811      5.71919     12.37106        -0.248405     -0.099796     -0.002895
      4.09719      0.56798     12.38335        -0.101467      0.132540     -0.291516
      0.82990      3.14175     12.66163        -0.241777     -0.208955     -0.621896
     -0.66668      8.21311     12.73129        -0.181222     -0.114904      0.090866
      3.39261      3.15296     13.60903         0.372907     -0.007461     -0.042370
      1.92729      8.39307     13.68306         0.095523      0.317162     -0.528262
      0.42918      5.87227     13.98617        -0.616279      0.734709      0.611638
      1.92780      0.60531     14.10704        -0.445228     -0.395985     -0.096334
      4.33917      0.76275     15.31565         0.066100     -0.007558      0.045615
      2.94639      5.65746     15.28501         0.139142     -0.242370      0.083951
      1.25954      3.34407     15.50716        -0.175125     -0.180578      0.157359
      0.10966      8.27543     15.68024        -0.211732      0.032404      0.182134
      5.30427      0.04751      7.75410         0.108550     -0.060408     -0.021908
      7.20774      3.61388      8.86011         0.035489     -0.037062      0.000322
      5.27839      2.69380     12.01775        -0.103069      0.100544     -0.374806
     -1.74363      5.94536     12.92456        -0.040385      0.099455     -0.762310
      6.69893      1.00763     10.02769         0.007709      0.189307      0.058772
      5.68326      5.19025     10.48852         0.135851     -0.175041      0.160180
      6.54724      3.83131     14.40377         0.185198     -0.064164      0.105377
      5.69432      7.65572     14.69053         0.031091     -0.120112      0.325510
      4.72413     10.04047      8.81763        -0.120487     -0.082707      0.025321
      3.33616      8.80935     10.40139         0.039027      0.126014      0.453425
      8.51877      0.44997     11.32407         0.183568     -0.136963     -0.315901
      8.09248      2.30860     13.23231        -0.042290     -0.170603      0.292208
      4.99801      2.41530     14.73599        -0.115737      0.066007     -0.004177
     -0.54807      3.40185     15.34552        -0.023533      0.067652      0.081718
      3.28657      7.78575      8.07535        -0.044096     -0.117176     -0.035740
      4.93897      8.06800     12.34628        -0.167486     -0.102151     -0.103697
      6.52266      0.07641     12.71995        -0.094843     -0.228670      0.321106
      6.68883      0.79364     15.38533         0.050343      0.076635     -0.084143
      5.49683      7.57330      9.62450        -0.133304      0.095398     -0.181045
      3.28432      4.87168     10.61344         0.406548     -0.014083      0.479658
      5.45421     10.11039     14.35709         0.108529     -0.155756     -0.315627
      1.78193      7.21748     15.42871        -0.194273      0.221570     -0.091191
      1.20453      4.26390      8.04283        -0.064023     -0.073156      0.009285
     -1.07621      9.21668      7.54853         0.101694     -0.011835      0.301703
      2.01659      1.64305      9.25586         0.023611      0.021175      0.135357
      0.32957      6.90847      9.32159         0.314749      0.280870      0.309736
      0.98376      7.04193     12.38433         0.390164      0.530890     -1.403513
      2.41156      1.80432     12.45927        -0.081898     -0.120848     -0.696869
      1.87612      4.46715     13.92975         0.367320     -0.674646      1.312108
      0.14528      9.57606     13.99694         0.679747      0.261353      1.528316
 -----------------------------------------------------------------------------------
    total drift:                                0.025810     -0.072000      0.009857
```

The slab's point 2, which is its lowest:

```
       N       E                     dE             d eps       ncg     rms          rms(c)
DAV:   1    -0.647996389421E+03   -0.64800E+03   -0.17684E+03  4968   0.187E+02    0.201E+01
DAV:   2    -0.696284851922E+03   -0.48288E+02   -0.51919E+02  6440   0.100E+02    0.754E+00
DAV:   3    -0.700473224250E+03   -0.41884E+01   -0.48820E+01  6144   0.356E+01    0.437E+00
DAV:   4    -0.701144064326E+03   -0.67084E+00   -0.87326E+00  6544   0.128E+01    0.406E+00
DAV:   5    -0.701226217882E+03   -0.82154E-01   -0.21233E+00  6376   0.570E+00    0.360E+00
DAV:   6    -0.701148657781E+03    0.77560E-01   -0.54272E-01  6512   0.331E+00    0.308E+00
DAV:   7    -0.700988181642E+03    0.16048E+00   -0.23719E-01  6232   0.385E+00    0.197E+00
DAV:   8    -0.700946572761E+03    0.41609E-01   -0.31418E-01  6384   0.359E+00    0.108E+00
DAV:   9    -0.700964179750E+03   -0.17607E-01   -0.16580E-01  5728   0.240E+00    0.942E-01
DAV:  10    -0.700964042045E+03    0.13771E-03   -0.40586E-02  5448   0.166E+00    0.740E-01
DAV:  11    -0.700967593180E+03   -0.35511E-02   -0.30511E-02  5584   0.126E+00    0.457E-01
DAV:  12    -0.700968708773E+03   -0.11156E-02   -0.98276E-03  5672   0.711E-01    0.281E-01
DAV:  13    -0.700967215073E+03    0.14937E-02   -0.60602E-03  6072   0.670E-01    0.120E-01
DAV:  14    -0.700967678247E+03   -0.46317E-03   -0.46458E-03  6280   0.274E-01    0.150E-01
DAV:  15    -0.700967768002E+03   -0.89755E-04   -0.64284E-04  5072   0.128E-01    0.114E-01
DAV:  16    -0.700967851417E+03   -0.83415E-04   -0.13028E-04  3968   0.149E-01    0.617E-02
DAV:  17    -0.700967969771E+03   -0.11835E-03   -0.27745E-04  5008   0.963E-02    0.549E-02
DAV:  18    -0.700967989771E+03   -0.20000E-04   -0.30763E-05  2872   0.581E-02    0.470E-02
DAV:  19    -0.700968012646E+03   -0.22875E-04   -0.14303E-05  2688   0.561E-02    0.417E-02
DAV:  20    -0.700968056846E+03   -0.44199E-04   -0.27746E-05  2720   0.458E-02    0.223E-02
DAV:  21    -0.700968073303E+03   -0.16457E-04   -0.15090E-05  2720   0.580E-02
   1 F= -.70096807E+03 E0= -.70096807E+03  d E =-.214273E-39

  FREE ENERGIE OF THE ION-ELECTRON SYSTEM (eV)
  ---------------------------------------------------
  free  energy   TOTEN  =      -700.96807330 eV

  energy  without entropy=     -700.96807330  energy(sigma->0) =     -700.96807330

 dipolmoment           0.000000      0.000000      0.092202 electrons x Angstroem

 POSITION                                       TOTAL-FORCE (eV/Angst)
 -----------------------------------------------------------------------------------
      1.06569     10.10561     10.55482        -0.371884     -0.021473     -0.082775
      0.11255      3.93970     11.02442         0.178149      0.107355      0.519839
     -1.41308      9.05982     11.21415        -0.019293     -0.087935     -0.292989
      4.71679      5.52401     15.09581        -0.006112      0.012587      0.023606
     -1.07511      6.96154     15.25425        -0.016970      0.011374      0.020476
      2.51288      1.86887     15.51402         0.005394     -0.011035      0.006862
      2.55008      2.94765      7.65094        -0.002574     -0.007146     -0.005950
      1.02356      8.06745      7.84572         0.015895     -0.002446     -0.000105
      0.86497      0.38920      8.14618        -0.013792     -0.034137     -0.003006
     -0.38308      5.40011      8.00067        -0.006745     -0.011262     -0.002114
      3.47282      0.33137      8.89603         0.002438      0.007333      0.005201
      2.15179      5.67334      9.08903         0.010042     -0.002803     -0.012160
      0.47627      3.05822      9.44605         0.003038     -0.003465     -0.006157
     -1.41769      8.02512      9.39556         0.006203     -0.019568     -0.002250
      1.46472      8.09065     10.66584         0.066253      0.172765      0.429765
      3.13858      2.79509     10.75848        -0.228042     -0.079921     -0.524956
      1.46702      0.67394     11.03996        -0.075625      0.003645      0.413060
     -0.08368      5.84303     11.10791         0.148324      0.212323     -0.815471
      2.59811      5.71919     12.37106        -0.252392     -0.053778      0.004418
      4.09719      0.56798     12.38335        -0.100333      0.113631     -0.376312
      0.82990      3.14175     12.66163        -0.264004     -0.112559     -0.634082
     -0.66668      8.21311     12.73129        -0.230192     -0.126418      0.067992
      3.39261      3.15296     13.60903         0.377071      0.054883     -0.094858
      1.92729      8.39307     13.68306         0.048824      0.255739     -0.519371
      0.42918      5.87227     13.98617        -0.614829      0.738382      0.616875
      1.92780      0.60531     14.10704        -0.287074     -0.417308     -0.177864
      4.37056      0.76078     15.29807         0.003820     -0.000819     -0.014499
      2.92714      5.64035     15.31224        -0.012627      0.010205     -0.000862
      1.26235      3.30506     15.50929        -0.022763     -0.009386     -0.005646
      0.08689      8.28770     15.70325         0.000765      0.006354     -0.009746
      5.33013      0.04586      7.77166        -0.014022      0.007964     -0.007898
      7.21299      3.61901      8.86952        -0.004285     -0.005044      0.002347
      5.27839      2.69380     12.01775        -0.100114      0.086622     -0.296617
     -1.74363      5.94536     12.92456        -0.041624      0.104450     -0.613416
      6.71455      1.03710     10.04849         0.002335     -0.037563     -0.078476
      5.69567      5.18590     10.54808         0.003588     -0.013316      0.006391
      6.55383      3.86316     14.49538         0.004206      0.019799     -0.012741
      5.67792      7.66080     14.79317         0.005582     -0.028835     -0.033602
      4.71828     10.02948      8.81159         0.001828      0.028663      0.023135
      3.33616      8.80935     10.40139         0.029978      0.126051      0.341082
      8.51877      0.44997     11.32407         0.202978     -0.141660     -0.241173
      8.09248      2.30860     13.23231         0.077730     -0.168812      0.381798
      4.96740      2.44937     14.75032        -0.012958      0.021000      0.008800
     -0.53664      3.40296     15.38402        -0.024237     -0.028203      0.005100
      3.24555      7.75884      8.05746        -0.016326     -0.019027      0.026971
      4.93897      8.06800     12.34628        -0.150057     -0.357166     -0.096028
      6.52266      0.07641     12.71995        -0.180790     -0.223747      0.270522
      6.82459      0.99161     15.28756         0.034365     -0.005790      0.017396
      5.47312      7.56344      9.57917         0.043602      0.004129      0.000282
      3.28432      4.87168     10.61344         0.406513     -0.042470      0.394524
      5.47824     10.05422     14.21585        -0.022503      0.055923     -0.060260
      1.75871      7.22303     15.42621        -0.015733     -0.023172      0.005287
      1.19501      4.26148      8.02533        -0.018371      0.012262      0.006238
     -1.04621      9.21424      7.57499        -0.007417      0.008082     -0.023867
      2.00712      1.64811      9.25985         0.012324     -0.011529      0.037196
      0.33704      6.91382      9.33855        -0.020160     -0.004020      0.036194
      0.98376      7.04193     12.38433         0.378126      0.485589     -1.249340
      2.41156      1.80432     12.45927        -0.019237     -0.110468     -0.645024
      1.87612      4.46715     13.92975         0.306136     -0.884297      1.575957
      0.14528      9.57606     13.99694         0.797578      0.439469      1.692301
 -----------------------------------------------------------------------------------
    total drift:                               -0.007586     -0.017528      0.020166
```

The whole job in r²SCAN+rVV10, with the crystal's run, took 82 minutes on a machine with 16 CPU cores. For each point the relaxation's driver returned the following. Its force is the largest on a free atom, after the crystal's are taken off.

| Point | Energy (eV) | Work added back (eV) | Largest force (eV/Å) | Surface energy (J/m²) | Expected further fall (J/m²) | Electronic cycles |
| --- | --- | --- | --- | --- | --- | --- |
| 1 | −700.8262 | −0.0024 | 0.525 | 1.1555 | 0.0119 | 24 |
| 2 | −700.9681 | 0.0006 | 0.084 | 1.1434 | 0.0005 | 21 |

At the lowest point, γ = (E_slab + W − N e_crystal)/2A = (−700.9681 + (0.0006) − 60 × (−11.90105))/(2 × 91.75) = 0.07136 eV/Å², or 1.143 J/m². PET-MAD gave 1.170. The largest force on a held atom is 1.92 eV/Å. The relaxation ends here, since a further step is expected to gain under 0.004 J/m².

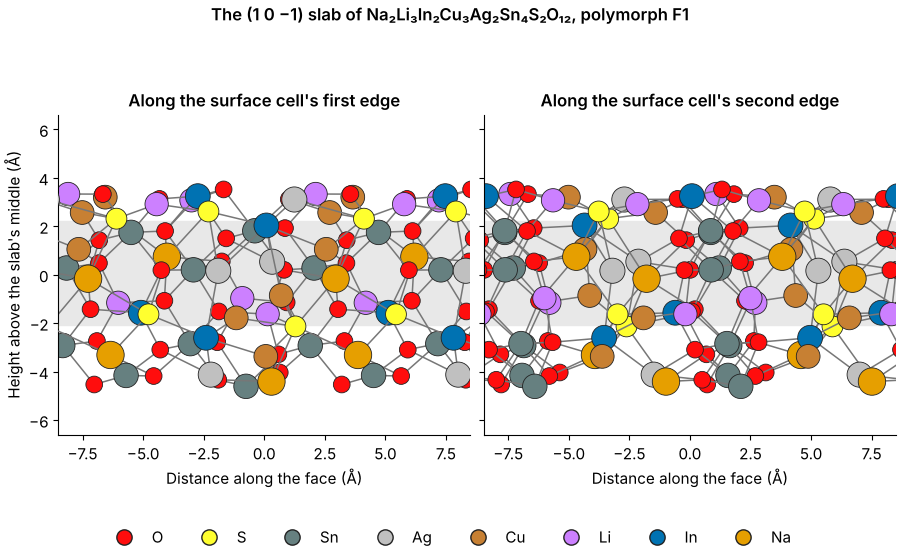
The (1 0 −1) slab at its lowest point in DFT, seen edge on from two directions, with vacuum above and below. The grey band spans the atoms that were held where the crystal has them.

To test the thickness, the same cut is relaxed in PET-MAD with more repeats and a deeper skin of free atoms, in the cut's own symmetry. It returned:

| Atoms | Thickness (Å) | Energy (eV) | Crystal's energy per atom (eV) | γ (J/m²) |
| --- | --- | --- | --- | --- |
| 60 | 9.54 | −331.5811 | −5.749190 | 1.1674 |
| 90 | 14.15 | −504.8459 | −5.749190 | 1.0985 |
| 120 | 18.76 | −677.6769 | −5.749190 | 1.0675 |

Once relaxed it has O, Li, In, Cu and Ag outermost on top and Sn, O, Na and Ag below. The atom that moved most is Li 4, by 2.91 Å. The atoms are numbered in the order of VASP's output. In the table x and y lie in the face and z is the height above the slab's middle, all in Å. The move is from the atom's place in the crystal, and a positive outward move is away from the middle. Neighbours are counted out to the bonds' cutoffs.

| Atom | x | y | z | Move | Outward | Neighbours in the crystal, as cut and relaxed |
| --- | --- | --- | --- | --- | --- | --- |
| Li 1 | 1.066 | 10.106 | −1.627 | held |  | 4, 4, 4 |
| Li 2 | 0.113 | 3.940 | −1.158 | held |  | 3, 3, 3 |
| Li 3 | −1.413 | 9.060 | −0.968 | held |  | 3, 3, 3 |
| Li 4 | 4.717 | 5.524 | 2.914 | 2.912 | −0.067 | 4, 3, 3 |
| Li 5 | −1.075 | 6.962 | 3.072 | 1.123 | −0.378 | 3, 2, 3 |
| Li 6 | 2.513 | 1.869 | 3.332 | 0.748 | −0.308 | 3, 2, 3 |
| O 7 | 2.550 | 2.948 | −4.531 | 0.244 | +0.112 | 3, 2, 2 |
| O 8 | 1.024 | 8.067 | −4.336 | 0.243 | −0.070 | 5, 4, 4 |
| O 9 | 0.865 | 0.389 | −4.036 | 0.161 | −0.092 | 4, 3, 3 |
| O 10 | −0.383 | 5.400 | −4.181 | 0.183 | +0.123 | 4, 3, 3 |
| O 11 | 3.473 | 0.331 | −3.286 | 0.157 | +0.105 | 4, 4, 4 |
| O 12 | 2.152 | 5.673 | −3.093 | 0.064 | −0.014 | 4, 4, 4 |
| O 13 | 0.476 | 3.058 | −2.736 | 0.154 | −0.068 | 4, 4, 4 |
| O 14 | −1.418 | 8.025 | −2.786 | 0.123 | +0.104 | 4, 4, 4 |
| O 15 | 1.465 | 8.091 | −1.516 | held |  | 4, 4, 4 |
| O 16 | 3.139 | 2.795 | −1.424 | held |  | 4, 4, 4 |
| O 17 | 1.467 | 0.674 | −1.142 | held |  | 4, 4, 4 |
| O 18 | −0.084 | 5.843 | −1.074 | held |  | 4, 4, 4 |
| O 19 | 2.598 | 5.719 | 0.189 | held |  | 3, 3, 3 |
| O 20 | 4.097 | 0.568 | 0.201 | held |  | 5, 5, 5 |
| O 21 | 0.830 | 3.142 | 0.480 | held |  | 4, 4, 4 |
| O 22 | −0.667 | 8.213 | 0.549 | held |  | 4, 4, 4 |
| O 23 | 3.393 | 3.153 | 1.427 | held |  | 4, 4, 4 |
| O 24 | 1.927 | 8.393 | 1.501 | held |  | 4, 4, 4 |
| O 25 | 0.429 | 5.872 | 1.804 | held |  | 4, 4, 5 |
| O 26 | 1.928 | 0.605 | 1.925 | held |  | 4, 4, 4 |
| O 27 | 4.371 | 0.761 | 3.116 | 0.425 | +0.024 | 4, 3, 4 |
| O 28 | 2.927 | 5.640 | 3.130 | 0.123 | −0.054 | 4, 2, 3 |
| O 29 | 1.262 | 3.305 | 3.327 | 0.183 | −0.138 | 4, 3, 3 |
| O 30 | 0.087 | 8.288 | 3.521 | 0.452 | −0.012 | 4, 2, 3 |
| Na 31 | 1.858 | 10.263 | −4.410 | 0.392 | −0.362 | 6, 3, 3 |
| Na 32 | 7.213 | 3.619 | −3.312 | 0.719 | −0.553 | 6, 4, 4 |
| Na 33 | 5.278 | 2.694 | −0.164 | held |  | 6, 6, 6 |
| Na 34 | −1.744 | 5.945 | 0.743 | held |  | 6, 6, 6 |
| S 35 | 6.715 | 1.037 | −2.134 | 0.301 | −0.219 | 8, 8, 8 |
| S 36 | 5.696 | 5.186 | −1.634 | 0.429 | −0.347 | 6, 5, 5 |
| S 37 | 6.554 | 3.863 | 2.313 | 0.284 | +0.058 | 8, 6, 7 |
| S 38 | 5.678 | 7.661 | 2.611 | 0.142 | −0.016 | 6, 4, 5 |
| Cu 39 | 4.718 | 10.029 | −3.370 | 0.318 | −0.187 | 3, 3, 3 |
| Cu 40 | 3.336 | 8.809 | −1.781 | held |  | 3, 3, 3 |
| Cu 41 | 8.519 | 0.450 | −0.858 | held |  | 3, 3, 3 |
| Cu 42 | 8.092 | 2.309 | 1.050 | held |  | 3, 3, 3 |
| Cu 43 | 4.967 | 2.449 | 2.568 | 2.027 | −0.259 | 3, 3, 3 |
| Cu 44 | −0.537 | 3.403 | 3.202 | 0.593 | −0.548 | 3, 2, 2 |
| Ag 45 | 3.246 | 7.759 | −4.125 | 0.219 | +0.055 | 4, 3, 3 |
| Ag 46 | 4.939 | 8.068 | 0.164 | held |  | 3, 3, 3 |
| Ag 47 | 6.523 | 0.076 | 0.538 | held |  | 4, 4, 4 |
| Ag 48 | 6.825 | 0.992 | 3.106 | 2.225 | −1.666 | 3, 1, 3 |
| In 49 | 5.473 | 7.563 | −2.603 | 0.164 | +0.148 | 8, 6, 6 |
| In 50 | 3.284 | 4.872 | −1.569 | held |  | 4, 4, 4 |
| In 51 | 8.950 | −0.163 | 2.034 | 0.264 | −0.119 | 8, 8, 7 |
| In 52 | 1.759 | 7.223 | 3.244 | 1.429 | +0.205 | 4, 3, 4 |
| Sn 53 | 1.195 | 4.261 | −4.157 | 0.255 | −0.249 | 6, 4, 4 |
| Sn 54 | −1.046 | 9.214 | −4.607 | 0.322 | +0.277 | 6, 4, 4 |
| Sn 55 | 2.007 | 1.648 | −2.922 | 0.104 | +0.062 | 6, 6, 6 |
| Sn 56 | 0.337 | 6.914 | −2.843 | 0.100 | +0.051 | 6, 6, 6 |
| Sn 57 | 0.984 | 7.042 | 0.202 | held |  | 6, 6, 6 |
| Sn 58 | 2.412 | 1.804 | 0.277 | held |  | 6, 6, 6 |
| Sn 59 | 1.876 | 4.467 | 1.748 | held |  | 6, 6, 6 |
| Sn 60 | 0.145 | 9.576 | 1.815 | held |  | 6, 6, 6 |

These are the cut slab's bonds that have an atom within 2 Å of the outermost ones, with the same pairs of atoms after relaxing.

| Bond | Count | Mean and range as cut (Å) | Relaxed (Å) |
| --- | --- | --- | --- |
| Ag–In | 4 | 2.836 (2.74 to 2.98) | 2.748 (2.65 to 2.86) |
| Ag–O | 2 | 2.453 (2.41 to 2.50) | 2.412 (2.25 to 2.57) |
| Cu–In | 4 | 2.736 (2.63 to 3.05) | 3.317 (2.69 to 4.79) |
| Cu–O | 3 | 1.992 (1.96 to 2.02) | 1.851 (1.81 to 1.87) |
| In–O | 5 | 2.125 (2.09 to 2.17) | 2.078 (1.97 to 2.15) |
| Li–O | 9 | 1.941 (1.90 to 2.06) | 2.421 (1.82 to 4.78) |
| Na–O | 5 | 2.465 (2.42 to 2.52) | 2.352 (2.19 to 2.42) |
| Ag–S | 1 | 2.564 (2.56) | 2.588 (2.59) |
| Cu–S | 4 | 2.299 (2.28 to 2.34) | 2.272 (2.14 to 2.53) |
| In–S | 2 | 2.540 (2.46 to 2.62) | 3.232 (2.47 to 3.99) |
| Li–S | 1 | 2.585 (2.58) | 2.548 (2.55) |
| Na–S | 6 | 2.949 (2.85 to 3.07) | 2.862 (2.70 to 3.02) |
| Sn–O | 34 | 2.081 (2.02 to 2.16) | 2.093 (1.92 to 2.38) |

No surface stress is taken from this slab, since a held atom is under more than 0.5 eV/Å or has lost a neighbour.

By Tersoff and Hamann's rule, an STM's current follows the density of the states between the Fermi level and the bias, at the tip. The tip is set to follow the density that those states have on average 2.5 Å above the outermost atom, or 8 times their largest near 5 Å if that is more. From VASP's partial densities the program returned:

| States | Window on the slab's zero (eV) | Levels in it | Density followed (e/Å³) | Lowest and highest tip (Å) | Corrugation (Å) |
| --- | --- | --- | --- | --- | --- |
| filled | −1.51 to −1.00 | 19 | 1.86e−05 | 1.17 and 2.92 | at least 1.75 |
| empty | −0.35 to 0.16 | 10 | 1.25e−04 | −0.55 and 3.38 | at least 3.93 |

The tip is kept between −2.0 and 5 Å. An image that rests on few levels depends on the k-mesh. A crystal with a gap would have to be doped, or be a thin film on a conductor, to be imaged.

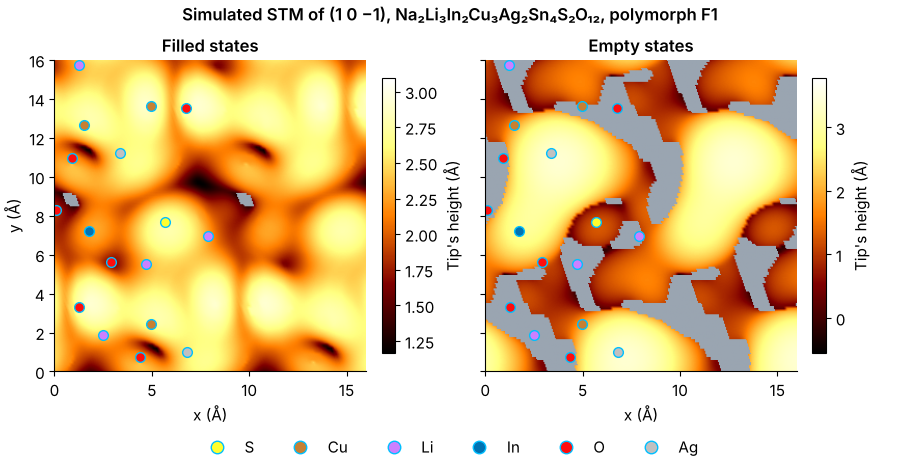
The (1 0 −1) slab's upper side in a simulated constant-current STM, from its filled and empty states within 0.5 eV of the gap. Heights are from the outermost atom, and the atoms within 1.2 Å of that are marked in the left half. In the grey areas the tip came within 1.5 Å of an atom, or within 0.15 Å of its lowest allowed height, before it reached that current, and gaps of under about 1 Å between such areas are grey too.

### What the slabs give

| Face | DFT (J/m²) | PET-MAD (J/m²) | Ratio | 2γ in DFT (meV/Å²) |
| --- | --- | --- | --- | --- |
| (010) | 0.728 | 0.725 | 1.00 | 90.8 |
| (001) | 1.107 | 1.083 | 1.02 | 138.2 |
| (1 0 −1) | 1.143 | 1.170 | 0.98 | 142.7 |

The errors of (1 0 −1) in J/m² are 0.000 for further relaxation, 0.100 for the thickness and 0.003 for the mesh, which combine as √(0.000² + 0.100² + 0.003²) = 0.100. The mesh's was found on (001), and is taken for every face. The error bars cover further relaxation, the thickness and the mesh. They don't cover the functional's own error.

The least work that parts the crystal along (010) is that of making two faces, 2γ = 1.455 J/m². A real crack takes more.

### Result

Of the 3 faces calculated in r²SCAN+rVV10, the lowest is (010) at roughly 0.73 J/m², with Na and In outermost on top and Na below. Its cut breaks 3 Na–O bonds, 3 Na–S bonds, 4 Ag–O bonds, 2 Cu–O bonds, 2 Li–S bonds and 2 In–S bonds in each surface cell. Making two such faces takes 2γ = 1.46 J/m², or 91 meV/Å². Next come (001) at roughly 1.11 and (1 0 −1) at 1.14 ± 0.10 J/m². PET-MAD gives 0.72, 1.08 and 1.17 for these. The error bars cover further relaxation, the thickness and the mesh. They don't cover the functional's own error. In PET-MAD the 10 faces run from 0.72 to 1.23 J/m².

By PET-MAD's energies the equilibrium crystal has the most area on (010) (27% of its area), (0 1 −1) (25%) and (110) (12%), with a mean of 0.93 J/m².

### Limits

The faces are clean, in vacuum and at 0 K, and have the crystal's own composition. A rearrangement that one shake missed, a reconstruction in a larger cell, another termination or adsorbed molecules could lower them. The two sides of (010) differ, so its energy is their mean. The two sides of (001) differ, so its energy is their mean. The two sides of (1 0 −1) differ, so its energy is their mean. In PET-MAD an atom moves over 2 Å on (0 1 −1) and (110), which may be a reaction. DFT didn't check that, and the ranking depends on it. The (010) slab has lost the crystal's gap, so its γ is rough. The (001) slab has lost the crystal's gap, so its γ is rough.

Further known sources of error: forms, sites, paths or phases that the search missed.

## Adsorption of small molecules on Na₂Li₃In₂Cu₃Ag₂Sn₄S₂O₁₂, polymorph F1

### Set-up

The slabs are cut from polymorph F1, in its state F1-1, as DFT relaxed it. Its indices are those of the surface energies.

The adsorption energy is E = E_both − E_slab − E_molecule, which is negative where the molecule binds. It bears on how the crystal takes to air, and on its use as a sensor or a catalyst.

The face is (1 0 −1), on its best cut. It is the upper side of the (1 0 −1) slab, whose other side differs and isn't searched. It is in a slab of 60 atoms whose surface cell is 8.98 by 10.79 Å at 108.8°, with one molecule in it. The sites are searched in PET-MAD, an open machine-learned potential trained on r²SCAN, with the D3 dispersion correction added. In each try the molecule is turned at random, lowered at a random place until it touches, and relaxed together with 31 of the slab's atoms. Those over 4 Å under the top are held. Water is also started split, as OH and H. A molecule counts as split if its own bonds have changed. After each try the molecule is taken away and the face relaxed again. If that lies over 0.05 eV under the clean face, the molecule has also set off a change of the face, and E_slab is the changed face's energy. A try doesn't count if it gains over 6 eV, if it only swaps an H with the slab, or if the molecule or a piece of it ends over 4.5 Å from the slab.

### The search

PET-MAD returned −332.3081 eV for the clean slab, and the following for the molecules alone.

| Molecule | Energy (eV) | Bonds (Å) |
| --- | --- | --- |
| H₂O | −15.3019 | O–H 0.96, O–H 0.96 |
| CO₂ | −24.7570 | C–O 1.16, C–O 1.16 |
| CO | −16.0395 | O–C 1.13 |
| NH₃ | −20.7768 | N–H 1.01, N–H 1.01, N–H 1.01 |

#### H₂O

The contacts are the shortest distance from each of the molecule's elements to the slab, and name the molecule's atom first. The height is its mean above the face's outermost atom.

| Started | Ended | Energy (eV) | E_slab (eV) | Adsorption energy (eV) | Its bonds (Å) | Closest contacts (Å) | Height (Å) | Face's largest move (Å) | Counts |
| --- | --- | --- | --- | --- | --- | --- | --- | --- | --- |
| whole | split | −349.7424 | −332.3081 | −2.132 | O–H 0.96 | H–O 0.97, O–In 2.10 | 0.85 | 0.47 | yes |
| whole | split | −349.7420 | −332.3081 | −2.132 | O–H 0.96 | H–O 0.97, O–In 2.10 | 0.86 | 0.50 | yes |
| split | split | −349.7413 | −332.3081 | −2.131 | O–H 0.96 | H–O 0.97, O–In 2.10 | 0.82 | 0.50 | yes |
| whole | split | −349.7006 | −332.3081 | −2.091 | O–H 0.96 | H–O 0.97, O–In 2.10 | 1.00 | 0.50 | yes, though still falling |
| split | split | −349.5481 | −332.3081 | −1.938 | O–H 0.96 | H–O 0.97, O–Li 1.93 | 0.32 | 2.24 | yes |
| split | split | −348.9145 | −332.3081 | −1.304 | O–H 0.96 | H–O 0.96, O–Li 1.89 | 0.87 | 0.70 | yes |
| whole | split | −348.8710 | −332.3081 | −1.261 | O–H 0.96 | H–O 0.99, O–Li 1.88 | 0.96 | 0.80 | yes |
| whole | split | −348.8707 | −332.3081 | −1.261 | O–H 0.96 | H–O 0.99, O–Li 1.88 | 0.96 | 0.79 | yes |
| whole | whole | −348.7531 | −332.3081 | −1.143 | O–H 0.96, O–H 1.01 | H–S 2.04, O–In 2.29 | 1.04 | 0.46 | yes |
| whole | whole | −348.7526 | −332.3081 | −1.143 | O–H 0.96, O–H 1.01 | H–S 2.06, O–In 2.29 | 1.02 | 0.25 | yes |
| whole | whole | −348.6802 | −332.3081 | −1.070 | O–H 0.96, O–H 1.04 | H–O 1.55, O–Li 2.21 | 1.29 | 0.67 | yes |
| split | split | −348.6203 | −332.3081 | −1.010 | O–H 0.96 | H–O 0.98, O–Cu 1.86 | 1.05 | 1.39 | yes |
| whole | whole | −348.5771 | −332.3081 | −0.967 | O–H 0.96, O–H 1.00 | H–O 1.73, O–Li 2.09 | 1.18 | 0.39 | yes |
| split | split | −348.5757 | −332.3081 | −0.966 | O–H 0.96 | H–O 0.96, O–Cu 1.84 | 1.38 | 1.12 | yes |
| whole | whole | −348.5560 | −332.3081 | −0.946 | O–H 0.96, O–H 1.00 | H–O 1.65, O–Li 1.91 | 1.11 | 0.71 | yes |
| split | split | −348.5461 | −332.3081 | −0.936 | O–H 0.96 | H–O 0.98, O–Li 1.91 | 0.20 | 1.55 | yes |
| whole | whole | −348.3516 | −332.3081 | −0.742 | O–H 0.96, O–H 0.98 | H–O 1.83, O–Li 1.99 | 1.17 | 0.54 | yes |
| whole | whole | −348.3507 | −332.3081 | −0.741 | O–H 0.96, O–H 0.98 | H–O 1.98, O–Li 2.04 | 1.28 | 0.65 | yes |
| whole | whole | −348.3297 | −332.3081 | −0.720 | O–H 0.96, O–H 0.98 | O–Li 1.92, H–Cu 2.35 | 0.82 | 1.14 | yes |
| split | split | −348.2685 | −332.3081 | −0.658 | O–H 0.96 | H–O 0.96, O–Cu 1.83 | 0.73 | 1.26 | yes |
| split | whole | −348.2564 | −332.3081 | −0.646 | O–H 0.96, O–H 0.97 | O–Li 1.95, H–Li 2.38 | 1.38 | 0.56 | yes |
| whole | whole | −348.2508 | −332.3081 | −0.641 | O–H 0.96, O–H 0.97 | O–Li 1.98, H–Li 2.35 | 1.31 | 0.60 | yes |
| split | split | −348.2294 | −332.3081 | −0.619 | O–H 0.96 | H–Ag 1.78, O–In 2.06 | 0.65 | 0.74 | yes |
| split | split | −348.0150 | −332.3081 | −0.405 | O–H 0.96 | H–S 1.35, O–Li 1.88 | 0.39 | 2.33 | yes, though still falling |
| split | split | −347.9760 | −332.3081 | −0.366 | O–H 0.97 | H–Cu 1.57, O–In 2.10 | 0.38 | 0.86 | yes |
| split | split | −347.6062 | −332.3081 | 0.004 | O–H 0.96 | H–S 1.35, O–Cu 1.82 | 0.57 | 1.59 | yes |
| split | split | −345.5738 | −332.3081 | 2.036 | O–H 0.99 | O–O 1.49, H–Cu 1.65 | 0.58 | 1.06 | yes |
| split | split | −344.3736 | −332.3081 | 3.237 | O–H 1.00 | O–O 1.48, H–Cu 1.51 | 0.82 | 0.87 | yes |

#### CO₂

| Started | Ended | Energy (eV) | E_slab (eV) | Adsorption energy (eV) | Its bonds (Å) | Closest contacts (Å) | Height (Å) | Face's largest move (Å) | Counts |
| --- | --- | --- | --- | --- | --- | --- | --- | --- | --- |
| whole | whole | −357.7049 | −332.3081 | −0.640 | C–O 1.15, C–O 1.17 | O–Li 2.08, C–O 2.76 | 2.07 | 0.19 | yes |
| whole | whole | −357.6969 | −332.3081 | −0.632 | C–O 1.15, C–O 1.17 | C–O 2.70, O–In 2.74 | 1.97 | 0.09 | yes |
| whole | whole | −357.6766 | −332.3081 | −0.611 | C–O 1.15, C–O 1.17 | O–Li 2.12, C–O 2.79 | 1.83 | 0.25 | yes |
| whole | whole | −357.6557 | −332.3081 | −0.591 | C–O 1.16, C–O 1.17 | O–Li 2.30, C–O 2.59 | 1.94 | 0.22 | yes |
| whole | whole | −357.5979 | −332.3081 | −0.533 | C–O 1.16, C–O 1.16 | O–Ag 2.63, C–Ag 3.16 | 2.09 | 0.13 | yes |
| whole | whole | −357.5950 | −332.3081 | −0.530 | C–O 1.16, C–O 1.17 | O–Li 2.11, C–O 2.71 | 2.24 | 0.13 | yes |
| whole | whole | −357.5894 | −332.3081 | −0.524 | C–O 1.16, C–O 1.17 | O–Li 2.15, C–O 2.55 | 2.37 | 0.13 | yes |
| whole | whole | −357.5851 | −332.3081 | −0.520 | C–O 1.16, C–O 1.16 | O–In 2.63, C–Ag 3.25 | 2.06 | 0.13 | yes |
| whole | whole | −357.5841 | −332.3081 | −0.519 | C–O 1.16, C–O 1.16 | O–Li 2.24, C–Li 2.84 | 1.45 | 0.19 | yes |
| whole | whole | −357.5790 | −332.3081 | −0.514 | C–O 1.15, C–O 1.17 | O–In 2.56, C–S 3.32 | 1.89 | 0.28 | yes |
| whole | whole | −357.5623 | −332.3081 | −0.497 | C–O 1.15, C–O 1.17 | O–Li 2.13, C–Cu 3.03 | 2.13 | 0.42 | yes |
| whole | whole | −357.5416 | −332.3081 | −0.476 | C–O 1.16, C–O 1.16 | O–Li 2.12, C–Li 3.04 | 1.91 | 0.32 | yes |
| whole | whole | −357.5180 | −332.3081 | −0.453 | C–O 1.16, C–O 1.16 | O–Li 2.20, C–Li 2.90 | 1.97 | 0.12 | yes |
| whole | whole | −357.4564 | −332.3081 | −0.391 | C–O 1.16, C–O 1.17 | O–Ag 2.57, C–Ag 3.16 | 2.73 | 0.05 | yes |

#### CO

| Started | Ended | Energy (eV) | E_slab (eV) | Adsorption energy (eV) | Its bonds (Å) | Closest contacts (Å) | Height (Å) | Face's largest move (Å) | Counts |
| --- | --- | --- | --- | --- | --- | --- | --- | --- | --- |
| whole | whole | −349.3665 | −332.3081 | −1.019 | O–C 1.14 | C–Cu 1.79, O–Cu 2.93 | 2.05 | 0.67 | yes |
| whole | whole | −349.3656 | −332.3081 | −1.018 | O–C 1.14 | C–Cu 1.79, O–Cu 2.92 | 1.93 | 0.65 | yes |
| whole | whole | −349.3641 | −332.3081 | −1.016 | O–C 1.14 | C–Cu 1.79, O–Cu 2.92 | 1.97 | 0.64 | yes |
| whole | whole | −349.2241 | −332.3081 | −0.877 | O–C 1.14 | C–Cu 1.80, O–Cu 2.93 | 1.71 | 0.85 | yes |
| whole | whole | −349.0575 | −332.3081 | −0.710 | O–C 1.13 | C–Ag 2.07, O–Ag 3.19 | 2.20 | 0.19 | yes |
| whole | whole | −349.0539 | −332.3081 | −0.706 | O–C 1.13 | C–Ag 2.07, O–Ag 3.17 | 2.19 | 0.19 | yes |
| whole | whole | −349.0522 | −332.3081 | −0.705 | O–C 1.13 | C–Ag 2.08, O–Ag 3.19 | 1.98 | 0.26 | yes |
| whole | whole | −349.0370 | −332.3081 | −0.689 | O–C 1.13 | C–Ag 2.07, O–Ag 3.20 | 2.45 | 0.21 | yes |
| whole | whole | −348.9986 | −332.3081 | −0.651 | O–C 1.14 | C–Ag 2.24, O–Ag 3.03 | 1.62 | 0.47 | yes |
| whole | whole | −348.9963 | −332.3081 | −0.649 | O–C 1.14 | C–Ag 2.26, O–Ag 3.01 | 1.64 | 0.38 | yes |
| whole | whole | −348.9941 | −332.3081 | −0.647 | O–C 1.14 | C–Ag 2.27, O–Ag 3.01 | 1.66 | 0.34 | yes |
| whole | whole | −348.6630 | −332.3081 | −0.315 | O–C 1.12 | C–Li 2.32, O–O 3.19 | 2.21 | 0.19 | yes |
| whole | whole | −348.5985 | −332.3081 | −0.251 | O–C 1.13 | O–Li 2.25, C–Li 3.00 | 1.72 | 0.04 | yes |
| whole | whole | −348.4856 | −332.3081 | −0.138 | O–C 1.13 | C–O 2.93, O–O 3.14 | 2.84 | 0.04 | yes |

#### NH₃

| Started | Ended | Energy (eV) | E_slab (eV) | Adsorption energy (eV) | Its bonds (Å) | Closest contacts (Å) | Height (Å) | Face's largest move (Å) | Counts |
| --- | --- | --- | --- | --- | --- | --- | --- | --- | --- |
| whole | whole | −354.5064 | −332.3081 | −1.421 | N–H 1.01, N–H 1.01, N–H 1.02 | N–In 2.27, H–S 2.46 | 1.51 | 0.42 | yes |
| whole | whole | −354.5048 | −332.3081 | −1.420 | N–H 1.01, N–H 1.02, N–H 1.02 | N–In 2.27, H–S 2.51 | 1.49 | 0.26 | yes |
| whole | whole | −354.4987 | −332.3081 | −1.414 | N–H 1.01, N–H 1.01, N–H 1.02 | N–In 2.27, H–O 2.38 | 1.54 | 0.23 | yes |
| whole | whole | −354.1598 | −332.3081 | −1.075 | N–H 1.01, N–H 1.01, N–H 1.03 | H–O 1.90, N–Ag 2.24 | 1.78 | 0.34 | yes |
| whole | whole | −354.1579 | −332.3081 | −1.073 | N–H 1.01, N–H 1.01, N–H 1.03 | H–O 1.93, N–Ag 2.24 | 1.78 | 0.34 | yes |
| whole | whole | −353.9447 | −332.3081 | −0.860 | N–H 1.01, N–H 1.01, N–H 1.02 | H–O 2.05, N–Li 2.06 | 1.63 | 0.45 | yes |
| whole | whole | −353.9223 | −332.3081 | −0.837 | N–H 1.01, N–H 1.01, N–H 1.02 | N–Li 2.03, H–O 2.09 | 1.72 | 0.60 | yes |
| whole | whole | −353.9219 | −332.3081 | −0.837 | N–H 1.01, N–H 1.01, N–H 1.02 | N–Li 2.03, H–O 2.09 | 1.71 | 0.57 | yes |
| whole | whole | −353.8904 | −332.3081 | −0.806 | N–H 1.01, N–H 1.01, N–H 1.02 | N–Li 2.09, H–O 2.42 | 1.56 | 0.61 | yes |
| whole | whole | −353.7998 | −332.3081 | −0.715 | N–H 1.01, N–H 1.01, N–H 1.02 | N–Li 2.08, H–Li 2.48 | 1.71 | 0.68 | yes |
| whole | whole | −353.7684 | −332.3081 | −0.683 | N–H 1.01, N–H 1.01, N–H 1.02 | N–Li 2.11, H–Li 2.42 | 1.67 | 0.58 | yes |
| whole | whole | −353.7377 | −332.3081 | −0.653 | N–H 1.01, N–H 1.01, N–H 1.01 | N–Cu 2.08, H–Cu 2.47 | 2.25 | 0.33 | yes |
| whole | whole | −353.7135 | −332.3081 | −0.629 | N–H 1.01, N–H 1.01, N–H 1.01 | N–Cu 2.08, H–Cu 2.50 | 2.21 | 0.47 | yes |
| whole | whole | −353.7022 | −332.3081 | −0.617 | N–H 1.01, N–H 1.01, N–H 1.01 | N–Li 2.06, H–Li 2.45 | 1.78 | 0.45 | yes |

For the most strongly bound try, H₂O, split, E = −349.7424 − (−332.3081) − (−15.3019) = −2.132 eV. The whole search took 13 minutes on a machine with 60 CPU cores.

### The check in DFT

These lowest tries are run as they are in r²SCAN+rVV10, with a dipole correction, a 600 eV cutoff and a 2×2×1 mesh. Forces remain, since DFT relaxes nothing here and the held atoms never moved. For the clean slab VASP printed:

```
       N       E                     dE             d eps       ncg     rms          rms(c)
DAV:   1    -0.701582273480E+03   -0.70158E+03   -0.11640E+01  4416   0.269E+01    0.775E+00
DAV:   2    -0.701592354664E+03   -0.10081E-01   -0.38592E+00  4336   0.230E+01    0.492E+00
DAV:   3    -0.701500247393E+03    0.92107E-01   -0.13170E+00  4312   0.104E+01    0.262E+00
DAV:   4    -0.701502047093E+03   -0.17997E-02   -0.29387E-01  4416   0.651E+00    0.192E+00
DAV:   5    -0.701521485953E+03   -0.19439E-01   -0.23995E-01  4720   0.336E+00    0.110E+00
DAV:   6    -0.701518580020E+03    0.29059E-02   -0.74238E-02  4416   0.240E+00    0.597E-01
DAV:   7    -0.701520239827E+03   -0.16598E-02   -0.28587E-02  4712   0.111E+00    0.559E-01
DAV:   8    -0.701520316170E+03   -0.76343E-04   -0.12984E-02  4000   0.869E-01    0.188E-01
DAV:   9    -0.701520913781E+03   -0.59761E-03   -0.63968E-03  4264   0.478E-01    0.193E-01
DAV:  10    -0.701521051798E+03   -0.13802E-03   -0.23286E-03  3360   0.354E-01    0.751E-02
DAV:  11    -0.701521131058E+03   -0.79260E-04   -0.88172E-04  2640   0.194E-01    0.437E-02
DAV:  12    -0.701521173133E+03   -0.42075E-04   -0.27655E-04  2336   0.123E-01
   1 F= -.70152117E+03 E0= -.70152117E+03  d E =-.540537E-31

  FREE ENERGIE OF THE ION-ELECTRON SYSTEM (eV)
  ---------------------------------------------------
  free  energy   TOTEN  =      -701.52117313 eV

  energy  without entropy=     -701.52117313  energy(sigma->0) =     -701.52117313

 dipolmoment           0.000000      0.000000      0.155086 electrons x Angstroem
```

With H₂O, split:

```
       N       E                     dE             d eps       ncg     rms          rms(c)
DAV:   1    -0.718970102668E+03   -0.71897E+03   -0.11512E+01  4400   0.267E+01    0.795E+00
DAV:   2    -0.718971418094E+03   -0.13154E-02   -0.41519E+00  4440   0.231E+01    0.483E+00
DAV:   3    -0.718869012828E+03    0.10241E+00   -0.85075E-01  4528   0.101E+01    0.249E+00
DAV:   4    -0.718887084440E+03   -0.18072E-01   -0.31474E-01  4848   0.494E+00    0.207E+00
DAV:   5    -0.718901094424E+03   -0.14010E-01   -0.18792E-01  4808   0.321E+00    0.880E-01
DAV:   6    -0.718902207806E+03   -0.11134E-02   -0.65287E-02  4536   0.216E+00    0.679E-01
DAV:   7    -0.718903393525E+03   -0.11857E-02   -0.26941E-02  4696   0.120E+00    0.482E-01
DAV:   8    -0.718903835294E+03   -0.44177E-03   -0.12464E-02  4280   0.713E-01    0.250E-01
DAV:   9    -0.718904300822E+03   -0.46553E-03   -0.66623E-03  4000   0.425E-01    0.156E-01
DAV:  10    -0.718904456543E+03   -0.15572E-03   -0.16040E-03  3048   0.320E-01    0.980E-02
DAV:  11    -0.718904522836E+03   -0.66293E-04   -0.58497E-04  2616   0.185E-01    0.636E-02
DAV:  12    -0.718904521057E+03    0.17788E-05   -0.26234E-04  2384   0.132E-01
   1 F= -.71890452E+03 E0= -.71890452E+03  d E =-.404148E-28

  FREE ENERGIE OF THE ION-ELECTRON SYSTEM (eV)
  ---------------------------------------------------
  free  energy   TOTEN  =      -718.90452106 eV

  energy  without entropy=     -718.90452106  energy(sigma->0) =     -718.90452106

 dipolmoment           0.000000      0.000000      0.107768 electrons x Angstroem

 POSITION                                       TOTAL-FORCE (eV/Angst)
 -----------------------------------------------------------------------------------
      3.98695      8.79815     17.55418         0.058583     -0.069060      0.024257
      4.37483      0.36072     17.08497         0.022365     -0.009685      0.027058
      1.06569     10.10561     11.35368        -0.356445     -0.100237     -0.038255
      0.11255      3.93970     11.82328         0.190671      0.088673      0.645694
     -1.41308      9.05982     12.01301        -0.029252     -0.061461     -0.290960
      4.57007      5.35957     15.63548         0.052664      0.034765      0.028476
     -0.88009      6.96380     15.89362        -0.026149     -0.011585      0.033784
      2.27815      1.89352     16.25089         0.010598     -0.041323      0.009776
      2.53257      2.93460      8.43483         0.078325     -0.029448      0.045843
      1.07780      8.05714      8.65722        -0.276716      0.014611     -0.100506
      0.86115      0.38890      8.96253         0.215351     -0.062584     -0.229973
     -0.37605      5.40152      8.80438        -0.036254     -0.109412     -0.049335
      3.47194      0.31693      9.67170        -0.099185      0.161572      0.125178
      2.17601      5.67402      9.88561        -0.132038     -0.045457     -0.049256
      0.47677      3.04359     10.25240         0.077955      0.138240     -0.085407
     -1.40379      8.03620     10.20266        -0.060651     -0.014478     -0.056122
      1.46472      8.09065     11.46470        -0.053178      0.117513      0.264796
      3.13858      2.79509     11.55734        -0.073088     -0.091016     -0.287574
      1.46702      0.67394     11.83882         0.193232      0.113844      0.442966
     -0.08368      5.84303     11.90677         0.142235      0.177183     -1.272084
      2.55841      5.65063     13.20929        -0.010054      0.003759      0.057053
      4.11496      0.65126     13.29861        -0.040308      0.006738     -0.005362
      0.77030      3.12821     13.46854         0.023351      0.036573      0.091164
     -0.67268      8.21880     13.50932         0.048370      0.015436      0.130338
      3.26106      3.11481     14.62108         0.047758     -0.038562      0.066180
      1.93626      8.46576     14.37082        -0.011659      0.008676      0.186029
      0.32589      5.93002     14.79285         0.012847     -0.043939      0.067136
      1.87715      0.51170     14.82968         0.081626     -0.005769      0.124029
      4.04368      0.86862     16.33350         0.068282      0.063554     -0.039536
      2.85435      5.68935     16.15306        -0.106584     -0.002529      0.052067
      1.04283      3.28763     16.46894        -0.034921     -0.063267      0.059308
      0.19405      8.36231     16.45992         0.048268      0.058736      0.054042
      3.10607      9.11017     17.31822        -0.067058      0.025149      0.002225
      5.30427      0.04751      8.55296         0.131375     -0.071870     -0.037437
      7.20774      3.61388      9.65897         0.065744     -0.057884     -0.045222
      5.30595      2.66483     12.66422        -0.033125     -0.003176     -0.042204
     -1.75217      5.97807     13.49410        -0.046876      0.053404     -0.055510
      6.69893      1.00763     10.82655         0.015229      0.002209     -0.007785
      5.68326      5.19025     11.28738         0.081409     -0.372515      0.037014
      6.48205      3.76767     15.05872         0.020882     -0.069923      0.065353
      5.67680      7.49349     15.47510         0.056126     -0.018556      0.212305
      4.72413     10.04047      9.61649        -0.170367     -0.132722      0.060993
      3.33616      8.80935     11.20025         0.012729      0.158509      0.389406
      8.51877      0.44997     12.12293        -0.024143     -0.207611     -0.179013
      8.12354      2.12435     14.11046         0.047528      0.007235      0.076864
      5.03770      2.32951     15.63139        -0.015757     -0.050357      0.019069
     -0.74281      3.36544     16.19171         0.038940      0.027789     -0.049944
      3.28657      7.78575      8.87421        -0.007189     -0.102114     -0.088909
      4.63831      7.70045     13.13036         0.063443      0.060417     -0.027647
      6.52875      0.05348     13.58420         0.031607      0.009994      0.018079
      7.09013      0.88796     16.25838        -0.062002      0.062716     -0.152198
      5.49683      7.57330     10.42336        -0.253068      0.254893     -0.262499
      3.28432      4.87168     11.41230         0.109724      0.202319      0.775335
      5.49279      9.84446     14.76010        -0.074147     -0.192302     -0.336792
      2.12176      7.55889     16.30767         0.021771      0.123282     -0.103689
      1.20453      4.26390      8.84169        -0.089503     -0.049209     -0.005388
     -1.07621      9.21668      8.34739         0.065394     -0.010878      0.249464
      2.01659      1.64305     10.05472        -0.142594     -0.146261      0.041993
      0.32957      6.90847     10.12045         0.323445      0.316515      0.275321
      1.00275      7.02910     13.16764         0.061649      0.084318     -0.234830
      2.38464      1.85597     13.26518        -0.144281     -0.107685     -0.207457
      1.72508      4.46307     14.97371        -0.017139      0.057750     -0.248188
      0.11937      9.55546     14.82937        -0.025747     -0.093495     -0.169512
 -----------------------------------------------------------------------------------
    total drift:                                0.027358     -0.045911     -0.014531
```

For H₂O alone:

```
  FREE ENERGIE OF THE ION-ELECTRON SYSTEM (eV)
  ---------------------------------------------------
  free  energy   TOTEN  =       -15.06444121 eV

  energy  without entropy=      -15.06444121  energy(sigma->0) =      -15.06444121
```

So E = −718.9045 − (−701.5212) − (−15.0644) = −2.319 eV, against PET-MAD's −2.132. The largest force on the molecule's atoms is 0.09 eV/Å.

With NH₃:

```
       N       E                     dE             d eps       ncg     rms          rms(c)
DAV:   1    -0.723149531137E+03   -0.72315E+03   -0.11862E+01  4432   0.260E+01    0.830E+00
DAV:   2    -0.723176081366E+03   -0.26550E-01   -0.45352E+00  4512   0.219E+01    0.531E+00
DAV:   3    -0.723040542488E+03    0.13554E+00   -0.10232E+00  4440   0.108E+01    0.273E+00
DAV:   4    -0.723045699410E+03   -0.51569E-02   -0.31317E-01  4728   0.535E+00    0.208E+00
DAV:   5    -0.723063603979E+03   -0.17905E-01   -0.22574E-01  4976   0.348E+00    0.106E+00
DAV:   6    -0.723062600062E+03    0.10039E-02   -0.71744E-02  4632   0.230E+00    0.632E-01
DAV:   7    -0.723063553058E+03   -0.95300E-03   -0.23679E-02  4672   0.126E+00    0.549E-01
DAV:   8    -0.723063699907E+03   -0.14685E-03   -0.12664E-02  4104   0.806E-01    0.234E-01
DAV:   9    -0.723064464473E+03   -0.76457E-03   -0.85969E-03  4248   0.449E-01    0.155E-01
DAV:  10    -0.723064576068E+03   -0.11159E-03   -0.18752E-03  3272   0.383E-01    0.974E-02
DAV:  11    -0.723064630774E+03   -0.54706E-04   -0.42925E-04  2584   0.190E-01
   1 F= -.72306463E+03 E0= -.72306463E+03  d E =-.200198E-21

  FREE ENERGIE OF THE ION-ELECTRON SYSTEM (eV)
  ---------------------------------------------------
  free  energy   TOTEN  =      -723.06463077 eV

  energy  without entropy=     -723.06463077  energy(sigma->0) =     -723.06463077

 dipolmoment           0.000000      0.000000     -0.192931 electrons x Angstroem

 POSITION                                       TOTAL-FORCE (eV/Angst)
 -----------------------------------------------------------------------------------
      3.22178      7.59595     18.71674         0.006365     -0.054033      0.078464
      4.17205      8.00768     17.42194         0.093823     -0.044050     -0.095658
      3.08318      9.09402     18.04371        -0.039351      0.077940      0.045675
      1.06569     10.10561     11.35368        -0.396478     -0.098236     -0.012321
      0.11255      3.93970     11.82328         0.230462      0.090928      0.596075
     -1.41308      9.05982     12.01301         0.159709     -0.062219      0.062397
      4.56050      5.38015     15.42011         0.032688      0.018907      0.000083
     -0.99087      7.09893     15.68855        -0.028354     -0.037176     -0.000215
      2.49213      1.83689     16.31184         0.041853     -0.021068     -0.033079
      3.24426      8.11215     17.84598        -0.076897      0.033640     -0.024949
      2.53257      2.93460      8.43483         0.075270     -0.027734     -0.001456
      1.07780      8.05714      8.65722        -0.234166      0.036078     -0.120165
      0.86115      0.38890      8.96253         0.144995     -0.114984     -0.261044
     -0.37605      5.40152      8.80438        -0.051744     -0.084007     -0.052843
      3.47194      0.31693      9.67170        -0.120456      0.110690      0.033886
      2.17601      5.67402      9.88561        -0.152943      0.003129     -0.115907
      0.47677      3.04359     10.25240         0.037845      0.145665     -0.138833
     -1.40379      8.03620     10.20266        -0.062918     -0.018938     -0.055459
      1.46472      8.09065     11.46470         0.041280      0.185868      0.208340
      3.13858      2.79509     11.55734        -0.130468     -0.097483     -0.650742
      1.46702      0.67394     11.83882        -0.049628     -0.076068      0.235473
     -0.08368      5.84303     11.90677         0.202635      0.341509     -1.064573
      2.53453      5.63949     13.19522         0.004205      0.012668      0.019557
      4.10480      0.59809     13.19829        -0.011884     -0.050990      0.001458
      0.79974      3.10411     13.43688        -0.120876     -0.048345      0.102242
     -0.63416      8.21971     13.59661        -0.009694     -0.002936      0.098939
      3.34252      3.15082     14.47248        -0.126282      0.005993      0.012711
      1.98111      8.42701     14.44207        -0.005886     -0.058855      0.190914
      0.40783      5.95026     14.85853        -0.034130     -0.067079      0.087575
      1.91315      0.53388     14.87445         0.054996      0.016373      0.092822
      4.36665      0.85476     16.17459         0.012488     -0.151173      0.107508
      2.89613      5.55533     16.12608        -0.094885     -0.009464      0.092110
      1.11456      3.17505     16.40244        -0.066989     -0.092886      0.134655
      0.11070      8.32414     16.49254         0.039115      0.040517      0.092028
      5.30427      0.04751      8.55296         0.112256     -0.056565     -0.020840
      7.20774      3.61388      9.65897         0.077262     -0.052334     -0.039156
      5.28804      2.64920     12.59552        -0.058926     -0.009927     -0.032980
     -1.76206      6.01325     13.43434        -0.046896      0.058181     -0.046039
      6.69893      1.00763     10.82655         0.066051      0.062156     -0.094915
      5.68326      5.19025     11.28738         0.049752     -0.240549     -0.054499
      6.56674      3.84135     14.97948        -0.004527     -0.117131      0.058560
      5.63299      7.57369     15.49570         0.053358     -0.081880      0.196622
      4.72413     10.04047      9.61649        -0.123428     -0.067161      0.032886
      3.33616      8.80935     11.20025        -0.008796      0.197227      0.398608
      8.51877      0.44997     12.12293         0.083415     -0.204055     -0.249675
      8.06786      2.20379     14.00231         0.100504      0.081240      0.171746
      5.01397      2.44268     15.43847         0.156226      0.099620     -0.027048
     -0.68168      3.32627     16.14350         0.029493      0.062047     -0.025800
      3.28657      7.78575      8.87421        -0.050114     -0.123583     -0.049436
      4.78582      7.95697     13.15118         0.038444     -0.018333     -0.019028
      6.54419      0.03121     13.59096        -0.046598     -0.027396      0.069086
      6.81984      0.96261     16.20382        -0.049305      0.203534     -0.236169
      5.49683      7.57330     10.42336        -0.193970      0.166264     -0.209442
      3.28432      4.87168     11.41230         0.077954      0.076701      0.901815
      5.47305     10.03006     15.08507         0.006202     -0.191889     -0.271584
      1.85128      7.27250     16.26389        -0.015699      0.088792     -0.144657
      1.20453      4.26390      8.84169        -0.072557     -0.079156      0.043263
     -1.07621      9.21668      8.34739         0.095423      0.019775      0.281469
      2.01659      1.64305     10.05472        -0.040905     -0.010835      0.200369
      0.32957      6.90847     10.12045         0.340993      0.229274      0.317055
      1.01804      7.05075     13.17193         0.043786      0.060486     -0.224081
      2.41203      1.80558     13.25313        -0.055115     -0.090432     -0.171993
      1.75315      4.38572     14.91916         0.054933      0.048865     -0.284453
      0.22282      9.62310     14.91233         0.017085      0.014884     -0.135352
 -----------------------------------------------------------------------------------
    total drift:                               -0.025826     -0.054316      0.051689
```

For NH₃ alone:

```
  FREE ENERGIE OF THE ION-ELECTRON SYSTEM (eV)
  ---------------------------------------------------
  free  energy   TOTEN  =       -20.19720939 eV

  energy  without entropy=      -20.19720939  energy(sigma->0) =      -20.19720939
```

So E = −723.0646 − (−701.5212) − (−20.1972) = −1.346 eV, against PET-MAD's −1.421. The largest force on the molecule's atoms is 0.14 eV/Å.

With H₂O:

```
       N       E                     dE             d eps       ncg     rms          rms(c)
DAV:   1    -0.717917090877E+03   -0.71792E+03   -0.11468E+01  4560   0.327E+01    0.923E+00
DAV:   2    -0.717868290661E+03    0.48800E-01   -0.58832E+00  4304   0.314E+01    0.622E+00
DAV:   3    -0.717689945449E+03    0.17835E+00   -0.13442E+00  4416   0.123E+01    0.269E+00
DAV:   4    -0.717692004696E+03   -0.20592E-02   -0.42568E-01  4664   0.638E+00    0.227E+00
DAV:   5    -0.717723431148E+03   -0.31426E-01   -0.29465E-01  5088   0.418E+00    0.181E+00
DAV:   6    -0.717722052013E+03    0.13791E-02   -0.13962E-01  4520   0.298E+00    0.837E-01
DAV:   7    -0.717723046985E+03   -0.99497E-03   -0.36400E-02  4536   0.190E+00    0.744E-01
DAV:   8    -0.717722349439E+03    0.69755E-03   -0.17669E-02  4024   0.132E+00    0.365E-01
DAV:   9    -0.717723469463E+03   -0.11200E-02   -0.11487E-02  4584   0.543E-01    0.257E-01
DAV:  10    -0.717723657481E+03   -0.18802E-03   -0.25352E-03  3440   0.351E-01    0.154E-01
DAV:  11    -0.717723772082E+03   -0.11460E-03   -0.77161E-04  3072   0.310E-01    0.115E-01
DAV:  12    -0.717723886474E+03   -0.11439E-03   -0.50824E-04  2744   0.219E-01    0.599E-02
DAV:  13    -0.717723924783E+03   -0.38309E-04   -0.18839E-04  2272   0.175E-01
   1 F= -.71772392E+03 E0= -.71772392E+03  d E =-.133671E-21

  FREE ENERGIE OF THE ION-ELECTRON SYSTEM (eV)
  ---------------------------------------------------
  free  energy   TOTEN  =      -717.72392478 eV

  energy  without entropy=     -717.72392478  energy(sigma->0) =     -717.72392478

 dipolmoment           0.000000      0.000000     -0.084927 electrons x Angstroem

 POSITION                                       TOTAL-FORCE (eV/Angst)
 -----------------------------------------------------------------------------------
      3.51845      8.18574     18.32496         0.023722     -0.010237      0.048911
      4.20832      8.09703     16.89738         0.130320     -0.074737     -0.071022
      1.06569     10.10561     11.35368        -0.391963     -0.104548     -0.028838
      0.11255      3.93970     11.82328         0.235943      0.062960      0.604793
     -1.41308      9.05982     12.01301         0.153258     -0.074305      0.056154
      4.52379      5.32266     15.40208         0.014725      0.018590     -0.002994
     -1.02220      7.06884     15.70417        -0.008075     -0.006470     -0.006356
      2.49342      1.82391     16.30488         0.058273      0.003442     -0.010056
      2.53257      2.93460      8.43483         0.071990     -0.023367      0.012946
      1.07780      8.05714      8.65722        -0.248276      0.023340     -0.106042
      0.86115      0.38890      8.96253         0.171032     -0.100298     -0.254402
     -0.37605      5.40152      8.80438        -0.040438     -0.085162     -0.040228
      3.47194      0.31693      9.67170        -0.122156      0.121168      0.041862
      2.17601      5.67402      9.88561        -0.157828     -0.008506     -0.087776
      0.47677      3.04359     10.25240         0.050784      0.153792     -0.135823
     -1.40379      8.03620     10.20266        -0.040180     -0.027467     -0.046749
      1.46472      8.09065     11.46470         0.002481      0.148265      0.256103
      3.13858      2.79509     11.55734        -0.107377     -0.082589     -0.636707
      1.46702      0.67394     11.83882        -0.024041     -0.055688      0.247669
     -0.08368      5.84303     11.90677         0.185642      0.292324     -1.095663
      2.53452      5.63291     13.20459        -0.006501      0.018754     -0.002226
      4.10200      0.58438     13.19673        -0.005915     -0.036918     -0.026960
      0.79388      3.09427     13.43932        -0.073433     -0.001298      0.064789
     -0.64805      8.20238     13.60404        -0.017802     -0.009934      0.080283
      3.33871      3.14252     14.49836        -0.128276      0.025476     -0.011149
      1.96636      8.41356     14.44861        -0.011353     -0.056505      0.156346
      0.38992      5.93261     14.85473        -0.010962     -0.045040      0.064878
      1.91203      0.52579     14.85827         0.028760     -0.007666      0.111533
      4.32815      0.82729     16.17934        -0.019441     -0.155893      0.052456
      2.86843      5.55276     16.14735        -0.078405     -0.010991      0.082758
      1.09135      3.14414     16.40266        -0.067566     -0.080712      0.124767
      0.08570      8.29706     16.50334         0.027538      0.065833      0.090520
      3.38355      8.40797     17.39694        -0.105788      0.080973      0.036183
      5.30427      0.04751      8.55296         0.117651     -0.061974     -0.027031
      7.20774      3.61388      9.65897         0.073453     -0.054615     -0.042653
      5.28679      2.64813     12.59544        -0.051580      0.002256     -0.046281
     -1.76918      5.99138     13.42786        -0.039329      0.063979     -0.042290
      6.69893      1.00763     10.82655         0.079842      0.032110     -0.053471
      5.68326      5.19025     11.28738         0.034529     -0.284410     -0.076805
      6.55806      3.81081     14.96254         0.014810     -0.090824      0.064573
      5.60726      7.57623     15.50668         0.046771     -0.023027      0.207614
      4.72413     10.04047      9.61649        -0.135711     -0.092993      0.034401
      3.33616      8.80935     11.20025        -0.015402      0.203932      0.374465
      8.51877      0.44997     12.12293         0.029622     -0.228946     -0.219505
      8.04383      2.19393     13.99327         0.088572      0.013407      0.173266
      5.06142      2.36689     15.44400         0.180656      0.085537      0.056086
     -0.71235      3.25441     16.14949         0.031952      0.064001     -0.014278
      3.28657      7.78575      8.87421        -0.041540     -0.127497     -0.051113
      4.75685      7.93529     13.14999         0.021014     -0.027460     -0.041849
      6.52428      0.04312     13.59835        -0.066329     -0.026809      0.063698
      6.78301      0.78538     16.29367        -0.047669      0.180887     -0.207191
      5.49683      7.57330     10.42336        -0.225101      0.188211     -0.203966
      3.28432      4.87168     11.41230         0.079111      0.110896      0.923008
      5.46744     10.04947     14.99527         0.033095     -0.156461     -0.363690
      1.79056      7.23505     16.25041        -0.029372      0.059282     -0.120346
      1.20453      4.26390      8.84169        -0.079544     -0.082894      0.024704
     -1.07621      9.21668      8.34739         0.083927      0.017111      0.266821
      2.01659      1.64305     10.05472        -0.067730     -0.045962      0.180109
      0.32957      6.90847     10.12045         0.335793      0.247933      0.255754
      1.01508      7.04264     13.16795         0.055407      0.067234     -0.204141
      2.41952      1.80759     13.25222        -0.074681     -0.085519     -0.125520
      1.72837      4.36027     14.92689         0.040141      0.027626     -0.253896
      0.20718      9.60521     14.91086         0.038951      0.068398     -0.100435
 -----------------------------------------------------------------------------------
    total drift:                               -0.065416     -0.004671      0.088687
```

So E = −717.7239 − (−701.5212) − (−15.0644) = −1.138 eV, against PET-MAD's −1.143. The largest force on the molecule's atoms is 0.17 eV/Å.

With CO₂:

```
       N       E                     dE             d eps       ncg     rms          rms(c)
DAV:   1    -0.727466205080E+03   -0.72747E+03   -0.12291E+01  4592   0.335E+01    0.899E+00
DAV:   2    -0.727368912615E+03    0.97292E-01   -0.59104E+00  4320   0.321E+01    0.602E+00
DAV:   3    -0.727235527619E+03    0.13338E+00   -0.20063E+00  4528   0.120E+01    0.265E+00
DAV:   4    -0.727244807599E+03   -0.92800E-02   -0.46055E-01  4696   0.700E+00    0.234E+00
DAV:   5    -0.727277967897E+03   -0.33160E-01   -0.34409E-01  5112   0.425E+00    0.167E+00
DAV:   6    -0.727274039586E+03    0.39283E-02   -0.15342E-01  4616   0.307E+00    0.862E-01
DAV:   7    -0.727275967184E+03   -0.19276E-02   -0.35852E-02  4792   0.169E+00    0.746E-01
DAV:   8    -0.727275256606E+03    0.71058E-03   -0.20185E-02  3928   0.137E+00    0.306E-01
DAV:   9    -0.727276435513E+03   -0.11789E-02   -0.12830E-02  4648   0.603E-01    0.224E-01
DAV:  10    -0.727276628365E+03   -0.19285E-03   -0.27799E-03  3808   0.394E-01    0.995E-02
DAV:  11    -0.727276733973E+03   -0.10561E-03   -0.68176E-04  2880   0.244E-01    0.816E-02
DAV:  12    -0.727276809943E+03   -0.75969E-04   -0.42657E-04  2592   0.171E-01    0.461E-02
DAV:  13    -0.727276866112E+03   -0.56169E-04   -0.18438E-04  2288   0.126E-01
   1 F= -.72727687E+03 E0= -.72727687E+03  d E =-.285570E-11

  FREE ENERGIE OF THE ION-ELECTRON SYSTEM (eV)
  ---------------------------------------------------
  free  energy   TOTEN  =      -727.27686611 eV

  energy  without entropy=     -727.27686611  energy(sigma->0) =     -727.27686611

 dipolmoment           0.000000      0.000000      0.128400 electrons x Angstroem

 POSITION                                       TOTAL-FORCE (eV/Angst)
 -----------------------------------------------------------------------------------
      1.06569     10.10561     11.35368        -0.365321     -0.056287     -0.064633
      0.11255      3.93970     11.82328         0.236369      0.048400      0.598319
     -1.41308      9.05982     12.01301         0.138336     -0.074976      0.091445
      4.68787      5.46052     15.82089         0.006942      0.004812      0.002949
     -1.01729      7.19168     15.58377         0.017294      0.000441      0.030477
      2.35483      1.76128     16.42559         0.050517     -0.005256     -0.017007
     -0.38060     10.13027     18.56074         0.136098     -0.113725     -0.061365
      2.53257      2.93460      8.43483         0.067828     -0.017133      0.002308
      1.07780      8.05714      8.65722        -0.256801      0.013733     -0.083428
      0.86115      0.38890      8.96253         0.181906     -0.099066     -0.246582
     -0.37605      5.40152      8.80438        -0.043698     -0.075040     -0.027978
      3.47194      0.31693      9.67170        -0.123355      0.103862      0.048217
      2.17601      5.67402      9.88561        -0.168781      0.007750     -0.064717
      0.47677      3.04359     10.25240         0.036408      0.158579     -0.120344
     -1.40379      8.03620     10.20266        -0.010064     -0.031977     -0.013501
      1.46472      8.09065     11.46470        -0.049722      0.208970      0.206544
      3.13858      2.79509     11.55734        -0.173530     -0.094783     -0.677126
      1.46702      0.67394     11.83882        -0.058543     -0.091243      0.274816
     -0.08368      5.84303     11.90677         0.120367      0.346737     -0.999393
      2.51894      5.64035     13.19582         0.005134      0.009516     -0.013026
      4.10458      0.59882     13.18189        -0.007638     -0.037174      0.012893
      0.79459      3.11254     13.44764        -0.112836     -0.034667      0.086676
     -0.63509      8.21492     13.63937        -0.038240     -0.016918      0.059751
      3.37076      3.16570     14.42988        -0.103318     -0.021056      0.009104
      1.97300      8.42343     14.44235         0.010811     -0.032412      0.201729
      0.43155      5.95914     14.87205        -0.000765     -0.016776      0.126777
      1.92704      0.53988     14.87403         0.012953     -0.004017      0.079643
      4.40387      0.84379     16.18258         0.014899     -0.105144      0.086247
      2.90762      5.59966     16.17322        -0.058641     -0.033619      0.108084
      1.13316      3.22364     16.38977        -0.052867     -0.064954      0.113148
      0.13421      8.35448     16.51378        -0.008946      0.011689      0.129627
      0.46640      9.64848     19.17877         0.151450     -0.034469      0.106003
      2.19642      0.42489     18.01740        -0.272199      0.122342     -0.083499
      5.30427      0.04751      8.55296         0.123210     -0.058510     -0.025670
      7.20774      3.61388      9.65897         0.062344     -0.062125     -0.041758
      5.28376      2.66235     12.65291        -0.036986      0.007323     -0.031198
     -1.78572      5.96602     13.43010        -0.042581      0.068982     -0.043432
      6.69893      1.00763     10.82655         0.042497      0.060320     -0.025199
      5.68326      5.19025     11.28738         0.027723     -0.300278     -0.080625
      6.54223      3.89369     15.07644         0.005543     -0.124151      0.066920
      5.61302      7.60479     15.48211         0.061670     -0.030026      0.226502
      4.72413     10.04047      9.61649        -0.144237     -0.089204      0.024012
      3.33616      8.80935     11.20025         0.049830      0.191653      0.375362
      8.51877      0.44997     12.12293         0.114848     -0.170783     -0.265794
      8.10162      2.17639     14.08622         0.096888      0.093182      0.142239
      4.98460      2.48477     15.49677         0.156976      0.098576     -0.007189
     -0.66725      3.39806     16.16452         0.032875      0.007053     -0.030663
      3.28657      7.78575      8.87421        -0.018310     -0.121604     -0.075362
      4.78560      7.92611     13.13985         0.051360     -0.029048     -0.028402
      6.55829      0.01205     13.57893        -0.048089      0.002635      0.066518
      6.82204      0.98374     16.17052        -0.033086      0.160509     -0.138493
      5.49683      7.57330     10.42336        -0.256250      0.194140     -0.242135
      3.28432      4.87168     11.41230         0.145514      0.043573      0.915841
      5.47699     10.02118     15.05962         0.016261     -0.155167     -0.219717
      1.76697      7.21513     16.22018        -0.049326      0.062666     -0.190874
      1.20453      4.26390      8.84169        -0.064877     -0.098441      0.007729
     -1.07621      9.21668      8.34739         0.078886      0.025168      0.252390
      2.01659      1.64305     10.05472        -0.022418     -0.010674      0.155481
      0.32957      6.90847     10.12045         0.313389      0.232466      0.123584
      1.01191      7.05356     13.15911         0.061508      0.053850     -0.216537
      2.40453      1.80968     13.25241        -0.039332     -0.058731     -0.207082
      1.80329      4.38920     14.89809         0.019839      0.048652     -0.268117
      0.25287      9.66156     14.89319         0.012287     -0.018146     -0.120487
 -----------------------------------------------------------------------------------
    total drift:                               -0.068813     -0.009650      0.143670
```

For CO₂ alone:

```
  FREE ENERGIE OF THE ION-ELECTRON SYSTEM (eV)
  ---------------------------------------------------
  free  energy   TOTEN  =       -25.19075556 eV

  energy  without entropy=      -25.19075556  energy(sigma->0) =      -25.19075556
```

So E = −727.2769 − (−701.5212) − (−25.1908) = −0.565 eV, against PET-MAD's −0.640. The largest force on the molecule's atoms is 0.31 eV/Å.

### Result

| Molecule | PET-MAD (eV) | DFT at that geometry, where checked (eV) | Closest contacts (Å) |
| --- | --- | --- | --- |
| H₂O, split | −2.13 | −2.32 | H–O 0.97, O–In 2.10 |
| NH₃ | −1.42 | −1.35 | N–In 2.27, H–S 2.46 |
| H₂O | −1.14 | −1.14 | H–S 2.04, O–In 2.29 |
| CO | −1.02 |  | C–Cu 1.79, O–Cu 2.93 |
| CO₂ | −0.64 | −0.56 | O–Li 2.08, C–O 2.76 |

DFT differs from PET-MAD by −0.19, +0.08, 0.00 and +0.07 eV. The largest in size, 0.19 eV, is taken as PET-MAD's error bar for the molecules that were checked.

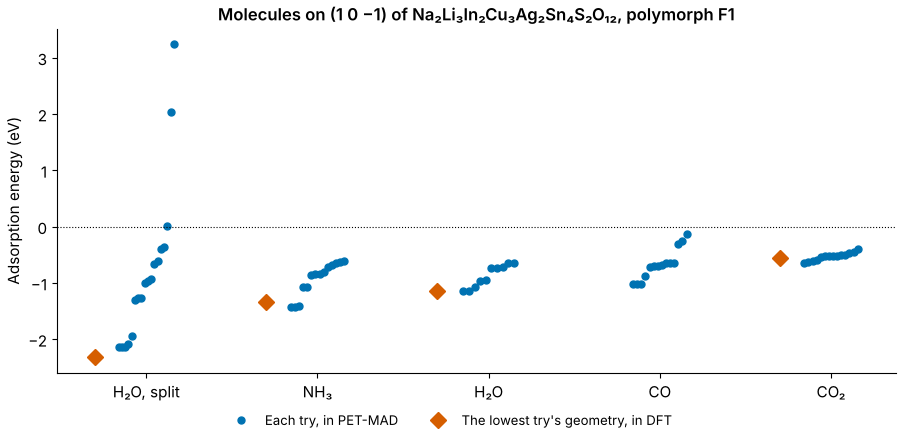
The adsorption energy at the end of each try that counts. Below zero the molecule is bound.

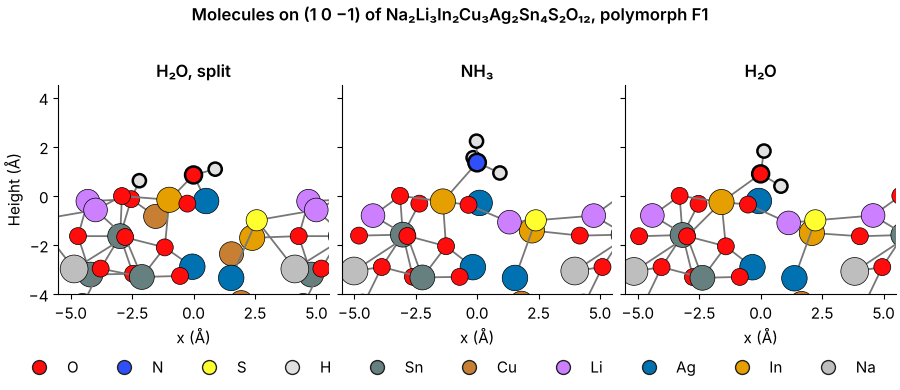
The geometries of the most strongly bound molecules in PET-MAD, seen along y, with a slice of the slab 7.2 Å deep. The molecule's atoms have heavy outlines and are drawn in front, and heights are from the face's outermost atom, which can lie outside the slice.

### Limits

These are static energies at 0 K for one molecule in each cell, with no zero-point energy or entropy. No barrier to splitting was calculated, and a search from random starts can miss the lowest site. Molecules with a spin, such as O₂, were left out, as PET-MAD has none. CO₂ was only started straight, and its lowest try stayed nearly so. Bent and bonded to the face, it might bind far more strongly.
